# Simulated properties of K2TlAgHg2Sb6O18, polymorph F1 (part 3 of 5)

The nominal charges in K2TlAgHg2Sb6O18 are K +1, Tl +1, Ag +1, Hg +1, Sb +5 and O -2. A structure search gave the polymorphs and their orderings their names. “The learned potential” is the interatomic potential of that search. PET-MAD and PET-OMat are open learned potentials, and are named wherever they're used. Our DFT code, like VASP, is a plane-wave DFT code. These logs supplement a report on the compound, whose other calculations supply the inputs that aren't derived here.

F1-1, one ordering of polymorph F1, as relaxed in r²SCAN+rVV10 with no U, in fractional coordinates:
P1; a 7.378, b 10.383, c 12.744, α 114.0, β 106.7, γ 90.1
K 0.238 0.381 0.475
K 0.373 0.520 0.327
K 0.764 0.911 0.531
K 0.050 0.195 0.673
Tl 0.817 0.595 0.321
Tl 0.497 0.280 0.684
Ag 0.578 0.722 0.161
Ag 0.281 0.869 0.006
Hg 0.425 0.608 0.903
Hg 0.675 0.844 0.011
Hg 0.067 0.097 0.116
Hg 0.946 0.970 0.883
Sb 0.928 0.546 0.834
Sb 0.097 0.709 0.165
Sb 0.772 0.371 0.000
Sb 0.266 0.374 0.001
Sb 0.598 0.212 0.166
Sb 0.761 0.377 0.500
Sb 0.431 0.044 0.334
Sb 0.926 0.041 0.335
Sb 0.261 0.877 0.500
Sb 0.431 0.045 0.833
Sb 0.098 0.710 0.665
Sb 0.590 0.706 0.666
O 0.019 0.305 0.999
O 0.015 0.703 0.000
O 0.282 0.570 0.130
O 0.761 0.437 0.873
O 0.157 0.445 0.872
O 0.886 0.565 0.127
O 0.519 0.442 0.000
O 0.522 0.057 0.000
O 0.255 0.186 0.870
O 0.784 0.320 0.136
O 0.385 0.315 0.130
O 0.646 0.185 0.864
O 0.678 0.968 0.334
O 0.679 0.362 0.333
O 0.937 0.232 0.464
O 0.423 0.101 0.202
O 0.802 0.095 0.200
O 0.545 0.235 0.462
O 0.170 0.110 0.319
O 0.168 0.723 0.332
O 0.917 0.852 0.202
O 0.432 0.990 0.465
O 0.050 0.985 0.464
O 0.310 0.854 0.204
O 0.342 0.634 0.665
O 0.343 0.029 0.666
O 0.603 0.897 0.796
O 0.081 0.773 0.537
O 0.473 0.767 0.535
O 0.220 0.899 0.798
O 0.852 0.790 0.681
O 0.836 0.389 0.667
O 0.585 0.520 0.535
O 0.106 0.648 0.794
O 0.715 0.650 0.797
O 0.966 0.524 0.534
K has 6 O at 2.57–2.79 Å; Tl has 5 or 6 O at 2.52–3.00 Å (uncounted ones from 3.08); Ag has 6 O at 2.47–2.83 Å; Hg has 3 or 6 O at 2.38–2.91 Å (uncounted ones from 2.96); Sb has 6 O at 1.95–2.04 Å.
By those neighbours, the K polyhedra share corners with one another and form chains; no two Tl share an anion; the Ag polyhedra share corners with one another and form isolated groups; the Hg polyhedra share corners with one another and form isolated groups; the Sb polyhedra share corners with one another and form a three-dimensional network. All the bonds between cations and anions together form a three-dimensional network.

F1-26, an ordering of polymorph F1, as relaxed in r²SCAN+rVV10 with no U, in fractional coordinates:
P1; a 7.363, b 10.400, c 12.742, α 65.9, β 73.3, γ 90.0
K 0.753 0.621 0.489
K 0.619 0.481 0.328
K 0.119 0.441 0.328
K 0.253 0.139 0.489
Tl 0.040 0.826 0.695
Tl 0.541 0.727 0.696
Ag 0.240 0.127 0.001
Ag 0.736 0.121 0.001
Hg 0.432 0.242 0.119
Hg 0.552 0.365 0.881
Hg 0.933 0.889 0.119
Hg 0.051 0.004 0.881
Sb 0.068 0.457 0.836
Sb 0.903 0.292 0.167
Sb 0.232 0.625 0.002
Sb 0.732 0.622 0.002
Sb 0.403 0.790 0.167
Sb 0.239 0.625 0.501
Sb 0.571 0.955 0.337
Sb 0.071 0.957 0.337
Sb 0.739 0.123 0.501
Sb 0.568 0.956 0.836
Sb 0.906 0.291 0.667
Sb 0.406 0.292 0.667
O 0.983 0.692 0.000
O 0.983 0.299 0.001
O 0.718 0.430 0.131
O 0.245 0.564 0.871
O 0.855 0.568 0.865
O 0.119 0.432 0.129
O 0.484 0.558 0.998
O 0.482 0.949 0.001
O 0.745 0.815 0.872
O 0.219 0.688 0.132
O 0.618 0.687 0.129
O 0.355 0.815 0.866
O 0.328 0.038 0.325
O 0.325 0.638 0.335
O 0.064 0.769 0.468
O 0.581 0.898 0.205
O 0.191 0.898 0.206
O 0.454 0.767 0.466
O 0.828 0.887 0.325
O 0.826 0.276 0.334
O 0.081 0.146 0.204
O 0.564 0.012 0.468
O 0.954 0.017 0.466
O 0.692 0.145 0.206
O 0.651 0.363 0.676
O 0.658 0.973 0.669
O 0.395 0.103 0.798
O 0.915 0.233 0.537
O 0.532 0.236 0.536
O 0.782 0.102 0.799
O 0.151 0.210 0.677
O 0.158 0.608 0.669
O 0.415 0.479 0.537
O 0.895 0.350 0.797
O 0.283 0.349 0.799
O 0.032 0.477 0.536
K has 6 O at 2.56–2.73 Å; Tl has 4 O at 2.55–3.05 Å; Ag has 6 O at 2.57–2.66 Å; Hg has 4 or 5 O at 2.48–2.98 Å (uncounted ones from 2.99); Sb has 6 O at 1.96–2.01 Å.
By those neighbours, the K polyhedra share corners with one another and form chains; no two Tl share an anion; the Ag polyhedra share corners with one another and form chains; the Hg polyhedra share corners with one another and form isolated groups; the Sb polyhedra share corners with one another and form a three-dimensional network. All the bonds between cations and anions together form a three-dimensional network.

A calculation below may use another cell or other axes, or relax the structure again.

## Thermal expansion and heat capacity of polymorph F1

The phonons here are calculated in the learned interatomic potential that was used for the structure search.

A harmonic crystal doesn't expand. A real one does because its frequencies change with strain, so that straining it can lower the phonons' free energy at the cost of some elastic energy. Two routes are taken. The first expands to first order about the static structure, which gives every direction. The second finds the least of the free energy over several volumes, which also gives the bulk modulus against temperature, but it keeps the static shape of the cell at each volume. Neither includes the change of frequency that the phonons' own amplitudes bring.

Polymorph F1 is an ensemble of orderings. The values are for ordering F1-1 (P1, 60 atoms) and ordering F1-26 (P1, 60 atoms), which stand for 70% and 29% of its weight at 300 K, each for itself and for any uncalculated orderings that are assigned to it. Its values are their averages with those weights, scaled to add up to one, at every temperature, and a spread is their weighted standard deviation. Each is a periodic ordering, so disorder within a crystal isn't included.

### Ordering F1-1

The ordering (P1, 60 atoms) was taken from DFT and relaxed again in the learned potential, since phonons need a structure at rest in the forces that are used. Its volume went from 14.102 to 13.847 Å³ per atom, a change of −1.8%, and the furthest that an atom moved within the cell was 0.090 Å. The conventional cell is then a = 7.334, b = 10.321 and c = 12.669 Å, with α = 114.0°, β = 106.7° and γ = 90.1°.

The force constants come from moving each of the 60 atoms of the primitive cell by ±0.02 Å along three axes, in a supercell of 2880 atoms whose shortest repeat is 36.6 Å. On a mesh of 8×6×6 wave vectors, which avoids Γ, the frequencies reach 26.08 THz and average 10.36 THz. The lowest is 0.28 THz, so none is imaginary.

The mesh's modes are spread as follows, per atom of the crystal. Each mode is divided among the elements by their shares of its kinetic energy.

| Frequency (THz) | All | O | K | Ag | Sb | Hg | Tl |
| --- | --- | --- | --- | --- | --- | --- | --- |
| 0.00 to 0.87 | 0.0377 | 0.0007 | 0.0012 | 0.0076 | 0.0015 | 0.0229 | 0.0038 |
| 0.87 to 1.74 | 0.1966 | 0.0040 | 0.0122 | 0.0176 | 0.0083 | 0.0873 | 0.0673 |
| 1.74 to 2.61 | 0.1506 | 0.0144 | 0.0157 | 0.0365 | 0.0269 | 0.0396 | 0.0175 |
| 2.61 to 3.48 | 0.1345 | 0.0261 | 0.0185 | 0.0299 | 0.0406 | 0.0127 | 0.0068 |
| 3.48 to 4.35 | 0.1456 | 0.0397 | 0.0367 | 0.0036 | 0.0593 | 0.0038 | 0.0026 |
| 4.35 to 5.22 | 0.1648 | 0.0475 | 0.0288 | 0.0029 | 0.0684 | 0.0166 | 0.0006 |
| 5.22 to 6.08 | 0.1997 | 0.0735 | 0.0388 | 0.0008 | 0.0735 | 0.0125 | 0.0005 |
| 6.08 to 6.95 | 0.1788 | 0.0818 | 0.0241 | 0.0006 | 0.0698 | 0.0023 | 0.0003 |
| 6.95 to 7.82 | 0.1330 | 0.0771 | 0.0127 | 0.0002 | 0.0420 | 0.0008 | 0.0001 |
| 7.82 to 8.69 | 0.1686 | 0.1257 | 0.0067 | 0.0001 | 0.0355 | 0.0005 | 0.0001 |
| 8.69 to 9.56 | 0.1428 | 0.0992 | 0.0022 | 0.0001 | 0.0410 | 0.0003 | 0.0001 |
| 9.56 to 10.43 | 0.1036 | 0.0716 | 0.0007 | 0.0000 | 0.0310 | 0.0002 | 0.0001 |
| 10.43 to 11.30 | 0.0490 | 0.0397 | 0.0002 | 0.0000 | 0.0089 | 0.0001 | 0.0000 |
| 11.30 to 12.17 | 0.0838 | 0.0736 | 0.0002 | 0.0000 | 0.0100 | 0.0000 | 0.0000 |
| 12.17 to 13.04 | 0.1889 | 0.1653 | 0.0005 | 0.0000 | 0.0230 | 0.0001 | 0.0000 |
| 13.04 to 13.91 | 0.1288 | 0.1088 | 0.0004 | 0.0000 | 0.0196 | 0.0001 | 0.0000 |
| 13.91 to 14.78 | 0.0473 | 0.0379 | 0.0001 | 0.0000 | 0.0093 | 0.0001 | 0.0000 |
| 14.78 to 15.65 | 0.1399 | 0.1290 | 0.0004 | 0.0000 | 0.0103 | 0.0001 | 0.0000 |
| 15.65 to 16.52 | 0.0059 | 0.0054 | 0.0000 | 0.0000 | 0.0005 | 0.0000 | 0.0000 |
| 17.39 to 18.25 | 0.0475 | 0.0467 | 0.0000 | 0.0000 | 0.0008 | 0.0000 | 0.0000 |
| 18.25 to 19.12 | 0.0521 | 0.0512 | 0.0000 | 0.0000 | 0.0009 | 0.0000 | 0.0000 |
| 19.12 to 19.99 | 0.0523 | 0.0509 | 0.0000 | 0.0000 | 0.0014 | 0.0000 | 0.0000 |
| 19.99 to 20.86 | 0.0708 | 0.0685 | 0.0000 | 0.0000 | 0.0023 | 0.0000 | 0.0000 |
| 20.86 to 21.73 | 0.0678 | 0.0652 | 0.0000 | 0.0000 | 0.0026 | 0.0000 | 0.0000 |
| 21.73 to 22.60 | 0.0699 | 0.0669 | 0.0000 | 0.0000 | 0.0030 | 0.0000 | 0.0000 |
| 22.60 to 23.47 | 0.0470 | 0.0446 | 0.0000 | 0.0000 | 0.0024 | 0.0000 | 0.0000 |
| 23.47 to 24.34 | 0.0419 | 0.0392 | 0.0000 | 0.0000 | 0.0026 | 0.0000 | 0.0000 |
| 24.34 to 25.21 | 0.0684 | 0.0663 | 0.0000 | 0.0000 | 0.0021 | 0.0000 | 0.0000 |
| 25.21 to 26.08 | 0.0823 | 0.0797 | 0.0000 | 0.0000 | 0.0026 | 0.0000 | 0.0000 |

#### Heat capacity and entropy

With x = hν/kT, a mode adds k·x²eˣ/(eˣ − 1)² to the heat capacity, k[x/(eˣ − 1) − ln(1 − e⁻ˣ)] to the entropy, and hν/2 + kT ln(1 − e⁻ˣ) to the free energy. These are averaged over the mesh, and given per atom. The mean square frequency is 156.81 THz², which corresponds to a Debye temperature of (h/k)·√(5⟨ν²⟩/3) = 776 K.

| T (K) | Free energy (meV) | Energy (meV) | Entropy (k) | Cv (k) | Cv (J/(g K)) |
| --- | --- | --- | --- | --- | --- |
| 0 | 64.27 | 64.27 | 0.0000 | 0.0000 | 0.0000 |
| 30 | 64.13 | 64.54 | 0.1572 | 0.2767 | 0.0381 |
| 40 | 63.96 | 64.83 | 0.2535 | 0.3992 | 0.0550 |
| 50 | 63.69 | 65.23 | 0.3559 | 0.5229 | 0.0721 |
| 75 | 62.64 | 66.69 | 0.6259 | 0.8265 | 0.1139 |
| 100 | 60.99 | 68.77 | 0.9023 | 1.1025 | 0.1519 |
| 125 | 58.76 | 71.41 | 1.1749 | 1.3439 | 0.1852 |
| 150 | 55.94 | 74.54 | 1.4388 | 1.5525 | 0.2139 |
| 200 | 48.66 | 81.98 | 1.9336 | 1.8869 | 0.2600 |
| 250 | 39.34 | 90.67 | 2.3826 | 2.1341 | 0.2941 |
| 300 | 28.19 | 100.28 | 2.7887 | 2.3167 | 0.3192 |
| 350 | 15.37 | 110.57 | 3.1565 | 2.4523 | 0.3379 |
| 400 | 1.03 | 121.36 | 3.4909 | 2.5541 | 0.3519 |
| 450 | −14.68 | 132.54 | 3.7964 | 2.6316 | 0.3626 |
| 500 | −31.65 | 144.02 | 4.0769 | 2.6915 | 0.3709 |
| 600 | −68.98 | 167.60 | 4.5757 | 2.7758 | 0.3825 |
| 700 | −110.32 | 191.77 | 5.0080 | 2.8305 | 0.3900 |
| 800 | −155.14 | 216.33 | 5.3885 | 2.8678 | 0.3952 |
| 900 | −203.07 | 241.17 | 5.7279 | 2.8941 | 0.3988 |
| 1000 | −253.77 | 266.19 | 6.0339 | 2.9134 | 0.4015 |

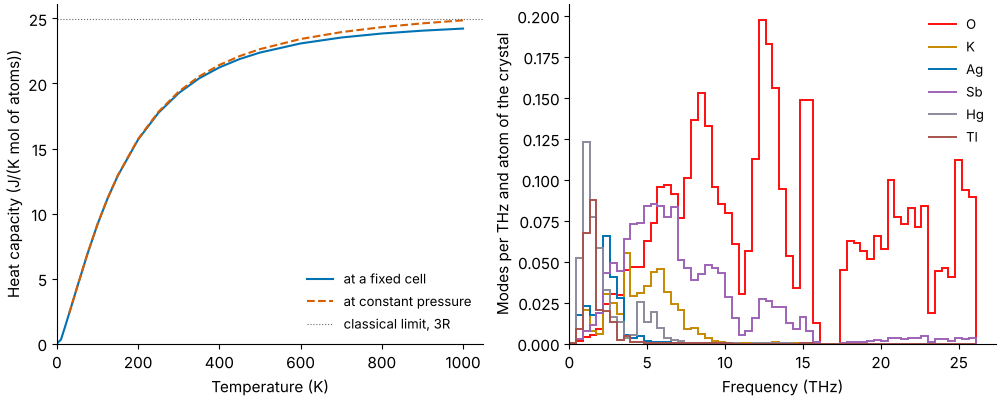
The lattice's heat capacity in ordering F1-1 (left), and the density of the phonons from which it comes, divided among the elements by their shares of each mode's kinetic energy (right).

#### Stiffness

The cell was strained by ±0.6% in each of the six Voigt directions, with shears as engineering strains, and its atoms were relaxed each time. x, y and z are the Cartesian axes in which the conventional cell's unit vectors are a = (−1.000, 0.000, 0.000), b = (0.002, −1.000, 0.000), c = (0.288, 0.408, 0.866). Stresses are in GPa, and positive in tension.

| Strain | xx | yy | zz | yz | xz | xy | Energy (meV/atom) | Largest shift (Å) |
| --- | --- | --- | --- | --- | --- | --- | --- | --- |
| +xx | 1.364 | 0.536 | 0.447 | −0.011 | −0.009 | −0.004 | 0.357 | 0.027 |
| −xx | −1.431 | −0.563 | −0.467 | 0.012 | 0.009 | 0.001 | 0.369 | 0.023 |
| +yy | 0.533 | 1.318 | 0.563 | −0.015 | 0.005 | −0.005 | 0.343 | 0.031 |
| −yy | −0.564 | −1.359 | −0.592 | 0.014 | −0.007 | 0.006 | 0.351 | 0.031 |
| +zz | 0.449 | 0.565 | 1.511 | −0.003 | −0.012 | −0.004 | 0.395 | 0.023 |
| −zz | −0.467 | −0.591 | −1.570 | 0.002 | 0.011 | 0.002 | 0.404 | 0.024 |
| +yz | −0.015 | −0.019 | −0.003 | 0.517 | −0.004 | 0.003 | 0.134 | 0.011 |
| −yz | 0.008 | 0.010 | 0.002 | −0.517 | 0.005 | −0.003 | 0.134 | 0.011 |
| +xz | −0.009 | 0.001 | −0.011 | −0.006 | 0.398 | −0.011 | 0.103 | 0.022 |
| −xz | 0.009 | −0.012 | 0.012 | 0.004 | −0.395 | 0.014 | 0.103 | 0.026 |
| +xy | −0.003 | −0.009 | −0.006 | 0.003 | −0.012 | 0.518 | 0.134 | 0.011 |
| −xy | 0.000 | −0.001 | −0.001 | −0.003 | 0.013 | −0.518 | 0.135 | 0.011 |

Each column of the stiffness is the difference between two such stresses over 0.012. So C₁₁ = (1.364 − (−1.431))/0.012 = 232.9 GPa. Making the matrix symmetric and giving it the relaxed structure's symmetry changes no entry by more than 0.1 GPa.

| C (GPa) | xx | yy | zz | yz | xz | xy |
| --- | --- | --- | --- | --- | --- | --- |
| xx | 232.9 | 91.5 | 76.2 | −1.9 | −1.5 | −0.3 |
| yy | 91.5 | 223.1 | 96.3 | −2.4 | 1.1 | −0.8 |
| zz | 76.2 | 96.3 | 256.7 | −0.4 | −1.9 | −0.5 |
| yz | −1.9 | −2.4 | −0.4 | 86.2 | −0.8 | 0.5 |
| xz | −1.5 | 1.1 | −1.9 | −0.8 | 66.1 | −2.1 |
| xy | −0.3 | −0.8 | −0.5 | 0.5 | −2.1 | 86.3 |

Its least eigenvalue is 65.8 GPa, so it resists every strain. Its inverse is the compliance S, and one over the sum of S's upper left nine entries is the static bulk modulus under even pressure, 137.5 GPa.

#### Grüneisen parameters

The force constants were calculated again in each of the twelve strained cells. A mode with eigenvector e and angular frequency ω then has γᵢ = −⟨e|∂D/∂εᵢ|e⟩/(2ω²) = −∂ln ω/∂εᵢ, where D is the dynamical matrix, and its volume parameter is the mean of γ along x, y and z. The optical modes at Γ are these. Modes within 0.005 THz share their mean. No separate long-range electric term is added to the phonons, so the splitting of longitudinal from transverse optical modes is missing at Γ and rough near it.

| Mode | THz | Mostly | γ xx | γ yy | γ zz | γ volume |
| --- | --- | --- | --- | --- | --- | --- |
| 4 | 0.60 | Hg 62% | 10.22 | 27.48 | 16.21 | 17.97 |
| 5 | 0.86 | Hg 66% | 9.33 | 10.58 | 13.28 | 11.06 |
| 6 | 0.94 | Tl 35% | −0.44 | −0.85 | 3.59 | 0.77 |
| 7 | 1.05 | Hg 46% | −2.00 | −0.14 | 2.46 | 0.11 |
| 8 | 1.16 | Hg 35% | −0.75 | 0.68 | 1.32 | 0.42 |
| 9 | 1.20 | Tl 41% | −1.24 | −0.28 | 0.67 | −0.29 |
| 10 | 1.27 | Hg 76% | −2.05 | 1.17 | 1.29 | 0.14 |
| 11 | 1.29 | Hg 69% | −0.19 | 1.25 | 1.88 | 0.98 |
| 12 | 1.38 | Tl 47% | 0.90 | 1.25 | 2.93 | 1.69 |
| 13 | 1.45 | Hg 51% | 2.52 | 3.55 | 2.88 | 2.99 |
| 14 | 1.46 | Tl 64% | 1.55 | 2.24 | 3.05 | 2.28 |
| 15 | 1.58 | Tl 43% | 1.40 | 1.08 | 2.44 | 1.64 |
| 16 | 1.66 | Hg 53% | 0.39 | 0.99 | 1.39 | 0.92 |
| 17 | 1.82 | Hg 59% | 0.61 | 0.71 | 1.13 | 0.81 |
| 18 | 1.87 | Tl 42% | 0.40 | 0.82 | 1.65 | 0.96 |
| 19 | 2.11 | Hg 30% | −0.89 | 0.36 | 1.76 | 0.41 |
| 20 | 2.17 | Hg 47% | −1.76 | −0.39 | 0.36 | −0.60 |
| 21 | 2.27 | Ag 43% | 1.40 | 0.81 | 2.34 | 1.52 |
| 22 | 2.36 | K 53% | 2.27 | 0.67 | 1.64 | 1.53 |
| 23 | 2.48 | Ag 62% | 1.74 | 1.74 | 1.66 | 1.71 |
| 24 | 2.51 | Ag 44% | 1.90 | 2.43 | 1.53 | 1.95 |
| 25 | 2.58 | Ag 55% | 2.07 | 1.74 | 2.09 | 1.97 |
| 26 | 2.84 | K 55% | 0.51 | 0.14 | 0.79 | 0.48 |
| 27 | 2.99 | Ag 57% | 0.50 | 0.78 | 1.35 | 0.87 |
| 28 | 3.07 | Sb 39% | 0.65 | −0.34 | 0.30 | 0.20 |
| 29 | 3.22 | Ag 49% | −0.15 | 0.84 | −0.06 | 0.21 |
| 30 | 3.28 | Sb 43% | 0.39 | −0.23 | 0.14 | 0.10 |
| 31 | 3.39 | K 59% | 0.79 | 0.57 | 1.75 | 1.04 |
| 32 | 3.58 | Sb 36% | 0.24 | 0.68 | 0.07 | 0.33 |
| 33 | 3.62 | Sb 35% | 0.68 | 0.32 | 0.43 | 0.48 |
| 34 | 3.80 | K 41% | 1.01 | 1.34 | 0.67 | 1.01 |
| 35 | 3.94 | Sb 39% | 1.33 | 1.13 | 0.97 | 1.14 |
| 36 | 3.97 | Sb 41% | 0.23 | 0.28 | −0.01 | 0.17 |
| 37 | 3.98 | Sb 41% | 0.05 | 1.24 | 0.72 | 0.67 |
| 38 | 4.22 | Sb 46% | 0.42 | 0.19 | 1.15 | 0.59 |
| 39 | 4.26 | Sb 52% | 0.16 | 0.37 | −0.18 | 0.12 |
| 40 | 4.30 | Sb 50% | 0.75 | 1.09 | 0.90 | 0.91 |
| 41 | 4.37 | Sb 58% | 0.49 | 0.82 | 0.61 | 0.64 |
| 42 | 4.38 | Sb 62% | 0.77 | 0.82 | 0.91 | 0.84 |
| 43 | 4.47 | Sb 57% | 0.43 | 0.53 | 0.15 | 0.37 |
| 44 | 4.56 | Hg 43% | −0.10 | 0.35 | 0.25 | 0.17 |
| 45 | 4.63 | O 42% | −0.28 | 0.02 | −0.10 | −0.12 |
| 46 | 4.73 | Sb 72% | 0.15 | 0.23 | 1.02 | 0.47 |
| 47 | 4.92 | Sb 57% | 0.28 | 0.34 | 0.68 | 0.43 |
| 48 | 4.94 | Sb 54% | −0.05 | 0.57 | 0.03 | 0.18 |
| 49 | 5.09 | Sb 41% | 0.98 | 0.20 | −0.78 | 0.13 |
| 50 | 5.20 | Sb 37% | 0.62 | 1.38 | 0.63 | 0.88 |
| 51 | 5.27 | K 40% | 1.04 | 0.70 | 0.57 | 0.77 |
| 52 | 5.38 | Hg 63% | 0.43 | 0.47 | 1.56 | 0.82 |
| 53 | 5.45 | Sb 36% | 0.59 | 0.58 | 0.30 | 0.49 |
| 54 | 5.62 | K 47% | 1.01 | 0.94 | 0.81 | 0.92 |
| 55 | 5.68 | O 53% | 0.43 | 0.30 | −0.02 | 0.24 |
| 56 | 5.70 | O 40% | 0.42 | 0.52 | 0.36 | 0.44 |
| 57 | 5.78 | O 58% | 0.38 | 0.36 | 0.82 | 0.52 |
| 58 | 5.80 | O 42% | −0.07 | 0.44 | 0.62 | 0.33 |
| 59 | 5.86 | O 45% | 0.51 | 0.95 | 0.67 | 0.71 |
| 60 | 5.93 | Sb 49% | 0.37 | 0.68 | 0.79 | 0.62 |
| 61 | 6.00 | O 48% | 0.23 | 0.49 | 0.54 | 0.42 |
| 62 | 6.09 | Sb 44% | 0.08 | 0.81 | 0.91 | 0.60 |
| 63 | 6.11 | Sb 50% | 0.79 | 0.44 | 0.87 | 0.70 |
| 64 | 6.17 | O 50% | 0.39 | 0.80 | 1.09 | 0.76 |
| 65 | 6.34 | O 47% | 0.76 | 0.61 | 0.56 | 0.64 |
| 66 | 6.41 | Sb 46% | 0.95 | 0.70 | 0.51 | 0.72 |
| 67 | 6.54 | O 51% | 0.77 | 0.49 | 0.59 | 0.61 |
| 68 | 6.59 | O 50% | 0.61 | 0.38 | 0.74 | 0.58 |
| 69 | 6.61 | Sb 54% | 1.17 | 0.30 | 0.58 | 0.68 |
| 70 | 6.64 | O 55% | 0.84 | 0.40 | 0.49 | 0.58 |
| 71 | 6.76 | O 61% | 0.28 | 0.62 | 0.60 | 0.50 |
| 72 | 6.82 | O 55% | 0.77 | 0.18 | 0.71 | 0.55 |
| 73 | 6.88 | O 49% | 1.07 | 0.59 | 0.58 | 0.75 |
| 74 | 7.04 | O 50% | 0.69 | 0.98 | 0.69 | 0.79 |
| 75 | 7.15 | O 40% | 1.11 | 0.81 | 0.83 | 0.92 |
| 76 | 7.32 | O 47% | 0.89 | 0.68 | 1.12 | 0.90 |
| 77 | 7.44 | O 71% | 0.60 | 0.69 | 0.78 | 0.69 |
| 78 | 7.45 | O 75% | 0.84 | 0.35 | 0.66 | 0.62 |
| 79 | 7.53 | O 65% | 0.81 | 0.52 | 0.84 | 0.72 |
| 80 | 7.65 | O 62% | 0.85 | 0.36 | 0.71 | 0.64 |
| 81 | 7.73 | O 57% | 0.90 | 0.95 | 0.95 | 0.94 |
| 82 | 7.76 | O 73% | 1.32 | 0.29 | 0.59 | 0.73 |
| 83 | 7.78 | O 57% | 1.21 | 0.88 | 0.88 | 0.99 |
| 84 | 8.12 | O 65% | 0.69 | 0.87 | 0.89 | 0.81 |
| 85 | 8.23 | O 90% | 0.79 | 0.89 | 0.98 | 0.89 |
| 86 | 8.27 | O 73% | 0.72 | 0.51 | 1.31 | 0.84 |
| 87 | 8.33 | O 71% | 1.06 | 0.83 | 1.15 | 1.01 |
| 88 | 8.43 | O 66% | 1.01 | 0.70 | 1.06 | 0.93 |
| 89 | 8.50 | O 81% | 0.86 | 0.67 | 1.17 | 0.90 |
| 90 | 8.59 | O 86% | 0.66 | 0.93 | 0.83 | 0.81 |
| 91 | 8.64 | O 88% | 0.83 | 0.80 | 0.86 | 0.83 |
| 92 | 8.72 | Sb 61% | 0.92 | 0.35 | 0.86 | 0.71 |
| 93 | 8.81 | O 78% | 0.77 | 0.72 | 0.71 | 0.73 |
| 94 | 8.84 | O 86% | 0.43 | 0.46 | 0.94 | 0.61 |
| 95 | 8.85 | O 75% | 1.22 | 0.92 | 0.69 | 0.94 |
| 96 | 9.14 | O 83% | 0.94 | 0.93 | 1.11 | 0.99 |
| 97 | 9.24 | O 76% | 0.81 | 1.07 | 0.37 | 0.75 |
| 98 | 9.42 | O 72% | 0.52 | 1.05 | 0.26 | 0.61 |
| 99 | 9.56 | O 72% | 0.63 | 1.03 | 0.14 | 0.60 |
| 100 | 9.66 | O 76% | 0.44 | 0.90 | 0.86 | 0.73 |
| 101 | 9.79 | O 72% | 0.29 | 0.64 | 0.86 | 0.60 |
| 102 | 9.99 | Sb 51% | 0.68 | 0.71 | 0.87 | 0.75 |
| 103 | 10.17 | O 58% | 0.44 | 0.47 | 1.00 | 0.64 |
| 104 | 10.33 | O 69% | 0.23 | 0.24 | 0.97 | 0.48 |
| 105 | 10.48 | O 73% | −0.08 | 0.14 | 0.09 | 0.05 |
| 106 | 10.58 | O 87% | 0.80 | 0.58 | 1.31 | 0.89 |
| 107 | 10.73 | O 93% | 0.78 | 1.17 | 0.58 | 0.84 |
| 108 | 10.90 | O 79% | 0.23 | 0.37 | 0.65 | 0.42 |
| 109 | 11.03 | O 81% | −0.51 | 0.83 | 1.32 | 0.55 |
| 110 | 11.13 | O 83% | −0.32 | 0.50 | 0.81 | 0.33 |
| 111 | 11.79 | O 88% | 0.82 | 1.21 | 0.52 | 0.85 |
| 112 | 11.94 | O 82% | 0.97 | 1.39 | 0.87 | 1.08 |
| 113 | 12.13 | O 86% | 1.17 | 1.03 | 0.83 | 1.01 |
| 114 | 12.17 | O 83% | 1.35 | 0.96 | 1.08 | 1.13 |
| 115 | 12.23 | O 92% | 0.95 | 1.01 | 0.98 | 0.98 |
| 116 | 12.30 | O 82% | 1.08 | 1.00 | 1.18 | 1.09 |
| 117 | 12.40 | O 85% | 0.94 | 1.19 | 0.85 | 0.99 |
| 118 | 12.52 | O 87% | 0.65 | 1.05 | 1.08 | 0.93 |
| 119 | 12.56 | O 85% | 0.73 | 1.06 | 1.21 | 1.00 |
| 120 | 12.60 | O 89% | 0.79 | 0.99 | 1.14 | 0.97 |
| 121 | 12.69 | O 89% | 0.82 | 0.75 | 1.20 | 0.92 |
| 122 | 12.71 | O 78% | 1.32 | 1.41 | 0.81 | 1.18 |
| 123 | 12.83 | O 84% | 1.26 | 0.79 | 1.15 | 1.07 |
| 124 | 12.86 | O 81% | 0.84 | 1.11 | 1.26 | 1.07 |
| 125 | 12.93 | O 86% | 0.85 | 0.84 | 1.09 | 0.93 |
| 126 | 12.97 | O 80% | 0.66 | 1.06 | 1.19 | 0.97 |
| 127 | 13.18 | O 89% | 1.13 | 0.81 | 1.17 | 1.04 |
| 128 | 13.25 | O 91% | 1.03 | 0.89 | 1.00 | 0.97 |
| 129 | 13.31 | O 87% | 1.04 | 0.68 | 1.26 | 0.99 |
| 130 | 13.50 | O 92% | 0.71 | 1.20 | 0.84 | 0.92 |
| 131 | 13.54 | O 91% | 1.01 | 0.92 | 0.58 | 0.84 |
| 132 | 13.67 | O 75% | 0.71 | 1.54 | 0.97 | 1.07 |
| 133 | 13.74 | O 72% | 1.30 | 0.47 | 1.50 | 1.09 |
| 134 | 13.89 | O 68% | 0.87 | 1.64 | 0.78 | 1.10 |
| 135 | 14.34 | O 83% | 1.43 | 0.43 | 0.72 | 0.86 |
| 136 | 14.37 | O 81% | 1.69 | 0.56 | 0.64 | 0.96 |
| 137 | 14.94 | O 95% | 0.49 | 0.77 | 0.87 | 0.71 |
| 138 | 14.98 | O 89% | 0.67 | 0.61 | 0.92 | 0.73 |
| 139 | 15.04 | O 80% | 0.70 | 0.85 | 1.31 | 0.95 |
| 140 | 15.17 | O 98% | 0.74 | 0.68 | 0.81 | 0.74 |
| 141 | 15.20 | O 98% | 0.69 | 0.74 | 0.85 | 0.76 |
| 142 | 15.33 | O 95% | 0.61 | 0.88 | 0.78 | 0.76 |
| 143 | 15.42 | O 99% | 0.88 | 0.63 | 0.73 | 0.75 |
| 144 | 15.68 | O 96% | 0.83 | 0.75 | 0.79 | 0.79 |
| 145 | 17.44 | O 99% | 3.55 | 2.01 | 1.32 | 2.29 |
| 146 | 17.71 | O 99% | 2.42 | 2.34 | 1.85 | 2.20 |
| 147 | 17.96 | O 99% | 2.96 | 1.48 | 1.55 | 2.00 |
| 148 | 18.13 | O 98% | 2.35 | 2.01 | 2.07 | 2.14 |
| 149 | 18.27 | O 99% | 2.27 | 2.03 | 2.02 | 2.11 |
| 150 | 18.97 | O 97% | 1.79 | 2.38 | 1.79 | 1.99 |
| 151 | 19.27 | O 98% | 2.23 | 2.17 | 1.40 | 1.93 |
| 152 | 19.62 | O 95% | 1.47 | 2.04 | 1.88 | 1.80 |
| 153 | 19.75 | O 95% | 1.59 | 1.52 | 2.19 | 1.77 |
| 154 | 20.44 | O 98% | 0.84 | 1.22 | 3.11 | 1.72 |
| 155 | 20.69 | O 96% | 1.91 | 1.52 | 1.76 | 1.73 |
| 156 | 20.73 | O 97% | 1.91 | 1.22 | 2.10 | 1.74 |
| 157 | 20.88 | O 96% | 1.46 | 1.37 | 2.22 | 1.68 |
| 158 | 20.96 | O 96% | 1.43 | 1.47 | 2.02 | 1.64 |
| 159 | 21.08 | O 96% | 1.44 | 1.75 | 1.90 | 1.70 |
| 160 | 21.18 | O 96% | 1.15 | 1.80 | 2.21 | 1.72 |
| 161 | 21.30 | O 95% | 1.60 | 1.28 | 2.19 | 1.69 |
| 162 | 21.39 | O 97% | 1.25 | 1.90 | 2.05 | 1.73 |
| 163 | 21.69 | O 96% | 1.78 | 1.53 | 1.75 | 1.68 |
| 164 | 21.73 | O 96% | 1.92 | 2.09 | 1.33 | 1.78 |
| 165 | 22.08 | O 96% | 1.72 | 1.86 | 1.39 | 1.66 |
| 166 | 22.43 | O 95% | 1.96 | 1.85 | 1.22 | 1.68 |
| 167 | 22.68 | O 95% | 3.11 | 1.32 | 0.90 | 1.78 |
| 168 | 22.95 | O 95% | 1.10 | 1.59 | 2.17 | 1.62 |
| 169 | 23.09 | O 95% | 1.17 | 2.33 | 1.64 | 1.71 |
| 170 | 24.11 | O 94% | 1.15 | 1.75 | 1.26 | 1.39 |
| 171 | 24.14 | O 94% | 1.12 | 1.87 | 1.26 | 1.42 |
| 172 | 24.60 | O 96% | 1.24 | 1.29 | 1.68 | 1.40 |
| 173 | 24.83 | O 98% | 1.07 | 1.35 | 1.64 | 1.35 |
| 174 | 24.89 | O 98% | 1.44 | 1.29 | 1.27 | 1.33 |
| 175 | 25.08 | O 99% | 1.03 | 1.73 | 1.14 | 1.30 |
| 176 | 25.18 | O 97% | 1.22 | 1.39 | 1.35 | 1.32 |
| 177 | 25.28 | O 97% | 1.34 | 1.29 | 1.38 | 1.34 |
| 178 | 25.59 | O 97% | 0.90 | 1.41 | 1.80 | 1.37 |
| 179 | 25.78 | O 97% | 1.35 | 1.29 | 1.43 | 1.36 |
| 180 | 25.86 | O 97% | 1.51 | 1.20 | 1.29 | 1.33 |

Over the whole mesh, with the branches numbered by frequency at each wave vector:

| Branch | Range (THz) | Mean γ | Its standard deviation | Heat capacity at 300 K (k) | Mostly |
| --- | --- | --- | --- | --- | --- |
| 1 | 0.28 to 0.64 | 17.22 | 4.34 | 0.999 | Hg 70% |
| 2 | 0.40 to 0.85 | 8.12 | 2.52 | 0.999 | Hg 56% |
| 3 | 0.61 to 0.97 | 2.23 | 2.83 | 0.998 | Hg 40% |
| 4 | 0.65 to 1.01 | 1.64 | 1.86 | 0.998 | Hg 55% |
| 5 | 0.88 to 1.11 | 0.90 | 1.41 | 0.998 | Hg 47% |
| 6 | 0.95 to 1.20 | 0.67 | 0.71 | 0.997 | Tl 39% |
| 7 | 1.07 to 1.23 | 1.29 | 0.90 | 0.997 | Hg 52% |
| 8 | 1.16 to 1.27 | 0.25 | 0.64 | 0.997 | Hg 63% |
| 9 | 1.21 to 1.37 | 1.36 | 0.72 | 0.996 | Hg 58% |
| 10 | 1.27 to 1.43 | 1.97 | 0.71 | 0.996 | Hg 45% |
| 11 | 1.29 to 1.49 | 2.11 | 0.33 | 0.996 | Tl 46% |
| 12 | 1.39 to 1.57 | 1.73 | 0.41 | 0.995 | Tl 41% |
| 13 | 1.47 to 1.67 | 1.57 | 0.40 | 0.995 | Tl 49% |
| 14 | 1.51 to 1.83 | 1.25 | 0.42 | 0.994 | Tl 46% |
| 15 | 1.60 to 1.90 | 1.13 | 0.27 | 0.993 | Hg 52% |
| 16 | 1.68 to 2.01 | 0.78 | 0.26 | 0.992 | Hg 64% |
| 17 | 1.81 to 2.21 | 1.11 | 0.41 | 0.991 | Ag 28% |
| 18 | 1.93 to 2.32 | 1.12 | 0.40 | 0.990 | Ag 29% |
| 19 | 2.12 to 2.41 | 1.24 | 0.41 | 0.989 | Ag 36% |
| 20 | 2.19 to 2.46 | 1.16 | 0.45 | 0.988 | Ag 30% |
| 21 | 2.25 to 2.53 | 1.10 | 0.45 | 0.988 | Ag 29% |
| 22 | 2.32 to 2.62 | 1.09 | 0.49 | 0.987 | Ag 28% |
| 23 | 2.39 to 2.70 | 1.11 | 0.37 | 0.986 | Ag 28% |
| 24 | 2.52 to 2.81 | 0.78 | 0.45 | 0.985 | Sb 26% |
| 25 | 2.57 to 2.86 | 0.74 | 0.43 | 0.984 | Sb 26% |
| 26 | 2.65 to 2.94 | 0.72 | 0.35 | 0.983 | Sb 25% |
| 27 | 2.74 to 3.05 | 0.60 | 0.40 | 0.982 | Sb 31% |
| 28 | 2.88 to 3.20 | 0.44 | 0.43 | 0.981 | Sb 34% |
| 29 | 2.99 to 3.39 | 0.41 | 0.35 | 0.979 | Sb 32% |
| 30 | 3.18 to 3.45 | 0.45 | 0.23 | 0.977 | Sb 30% |
| 31 | 3.28 to 3.55 | 0.62 | 0.36 | 0.976 | Sb 33% |
| 32 | 3.38 to 3.61 | 0.71 | 0.43 | 0.974 | K 34% |
| 33 | 3.47 to 3.74 | 0.72 | 0.33 | 0.973 | Sb 35% |
| 34 | 3.58 to 3.82 | 0.75 | 0.30 | 0.971 | Sb 36% |
| 35 | 3.69 to 3.96 | 0.76 | 0.33 | 0.970 | Sb 37% |
| 36 | 3.73 to 4.02 | 0.63 | 0.26 | 0.969 | Sb 42% |
| 37 | 3.84 to 4.15 | 0.56 | 0.20 | 0.967 | Sb 45% |
| 38 | 3.91 to 4.28 | 0.48 | 0.20 | 0.965 | Sb 47% |
| 39 | 4.00 to 4.36 | 0.53 | 0.15 | 0.963 | Sb 47% |
| 40 | 4.16 to 4.45 | 0.52 | 0.16 | 0.961 | Sb 44% |
| 41 | 4.25 to 4.56 | 0.52 | 0.13 | 0.960 | Sb 42% |
| 42 | 4.36 to 4.64 | 0.48 | 0.14 | 0.958 | Sb 40% |
| 43 | 4.48 to 4.74 | 0.43 | 0.15 | 0.956 | Sb 39% |
| 44 | 4.57 to 4.80 | 0.45 | 0.16 | 0.954 | Sb 41% |
| 45 | 4.63 to 4.86 | 0.40 | 0.18 | 0.953 | Sb 41% |
| 46 | 4.74 to 4.95 | 0.47 | 0.15 | 0.951 | Sb 44% |
| 47 | 4.80 to 5.06 | 0.49 | 0.16 | 0.949 | Sb 44% |
| 48 | 4.90 to 5.18 | 0.44 | 0.16 | 0.948 | Sb 42% |
| 49 | 5.01 to 5.22 | 0.43 | 0.14 | 0.946 | Sb 41% |
| 50 | 5.06 to 5.29 | 0.43 | 0.18 | 0.944 | Sb 41% |
| 51 | 5.11 to 5.36 | 0.49 | 0.16 | 0.943 | Sb 40% |
| 52 | 5.29 to 5.43 | 0.53 | 0.14 | 0.941 | Sb 38% |
| 53 | 5.35 to 5.49 | 0.53 | 0.16 | 0.940 | Sb 39% |
| 54 | 5.42 to 5.62 | 0.56 | 0.17 | 0.938 | Sb 38% |
| 55 | 5.48 to 5.69 | 0.55 | 0.14 | 0.936 | Sb 36% |
| 56 | 5.54 to 5.72 | 0.54 | 0.15 | 0.935 | Sb 37% |
| 57 | 5.59 to 5.79 | 0.56 | 0.16 | 0.933 | O 37% |
| 58 | 5.64 to 5.85 | 0.55 | 0.16 | 0.932 | O 38% |
| 59 | 5.70 to 5.91 | 0.52 | 0.15 | 0.930 | O 41% |
| 60 | 5.78 to 5.96 | 0.54 | 0.18 | 0.929 | O 41% |
| 61 | 5.92 to 6.06 | 0.49 | 0.17 | 0.927 | O 46% |
| 62 | 5.98 to 6.16 | 0.55 | 0.19 | 0.925 | O 46% |
| 63 | 6.06 to 6.26 | 0.55 | 0.17 | 0.923 | O 48% |
| 64 | 6.11 to 6.34 | 0.65 | 0.14 | 0.922 | O 44% |
| 65 | 6.21 to 6.40 | 0.61 | 0.11 | 0.919 | O 47% |
| 66 | 6.31 to 6.49 | 0.64 | 0.12 | 0.917 | O 44% |
| 67 | 6.38 to 6.55 | 0.60 | 0.12 | 0.915 | O 45% |
| 68 | 6.46 to 6.62 | 0.57 | 0.10 | 0.914 | O 47% |
| 69 | 6.52 to 6.68 | 0.64 | 0.11 | 0.912 | O 44% |
| 70 | 6.57 to 6.76 | 0.63 | 0.11 | 0.910 | O 44% |
| 71 | 6.64 to 6.88 | 0.66 | 0.13 | 0.908 | O 45% |
| 72 | 6.75 to 6.93 | 0.68 | 0.09 | 0.906 | O 46% |
| 73 | 6.85 to 7.06 | 0.74 | 0.10 | 0.903 | O 46% |
| 74 | 6.93 to 7.17 | 0.87 | 0.10 | 0.900 | O 44% |
| 75 | 7.05 to 7.29 | 0.86 | 0.09 | 0.898 | O 52% |
| 76 | 7.17 to 7.42 | 0.78 | 0.09 | 0.894 | O 55% |
| 77 | 7.27 to 7.48 | 0.78 | 0.06 | 0.891 | O 61% |
| 78 | 7.33 to 7.62 | 0.76 | 0.06 | 0.888 | O 66% |
| 79 | 7.48 to 7.71 | 0.77 | 0.08 | 0.885 | O 65% |
| 80 | 7.63 to 7.79 | 0.82 | 0.10 | 0.882 | O 64% |
| 81 | 7.72 to 7.90 | 0.79 | 0.09 | 0.879 | O 70% |
| 82 | 7.78 to 7.99 | 0.86 | 0.09 | 0.877 | O 71% |
| 83 | 7.85 to 8.11 | 0.82 | 0.09 | 0.874 | O 72% |
| 84 | 8.01 to 8.20 | 0.81 | 0.08 | 0.871 | O 75% |
| 85 | 8.10 to 8.28 | 0.83 | 0.09 | 0.868 | O 75% |
| 86 | 8.20 to 8.37 | 0.85 | 0.08 | 0.866 | O 76% |
| 87 | 8.28 to 8.46 | 0.82 | 0.08 | 0.863 | O 76% |
| 88 | 8.38 to 8.57 | 0.80 | 0.07 | 0.860 | O 73% |
| 89 | 8.47 to 8.61 | 0.77 | 0.08 | 0.858 | O 79% |
| 90 | 8.53 to 8.69 | 0.81 | 0.06 | 0.856 | O 76% |
| 91 | 8.60 to 8.76 | 0.81 | 0.06 | 0.854 | O 73% |
| 92 | 8.67 to 8.85 | 0.82 | 0.06 | 0.851 | O 70% |
| 93 | 8.79 to 8.94 | 0.83 | 0.07 | 0.848 | O 75% |
| 94 | 8.85 to 9.04 | 0.84 | 0.07 | 0.845 | O 73% |
| 95 | 8.89 to 9.12 | 0.86 | 0.08 | 0.842 | O 72% |
| 96 | 9.07 to 9.22 | 0.87 | 0.06 | 0.840 | O 66% |
| 97 | 9.13 to 9.32 | 0.79 | 0.06 | 0.837 | O 68% |
| 98 | 9.25 to 9.51 | 0.72 | 0.04 | 0.832 | O 66% |
| 99 | 9.33 to 9.64 | 0.68 | 0.05 | 0.828 | O 65% |
| 100 | 9.43 to 9.74 | 0.69 | 0.04 | 0.824 | O 67% |
| 101 | 9.56 to 9.90 | 0.68 | 0.06 | 0.820 | O 63% |
| 102 | 9.68 to 10.00 | 0.64 | 0.07 | 0.816 | O 66% |
| 103 | 9.85 to 10.15 | 0.58 | 0.09 | 0.812 | O 70% |
| 104 | 10.04 to 10.33 | 0.55 | 0.08 | 0.807 | O 72% |
| 105 | 10.12 to 10.46 | 0.48 | 0.11 | 0.802 | O 75% |
| 106 | 10.25 to 10.67 | 0.47 | 0.11 | 0.796 | O 78% |
| 107 | 10.40 to 11.08 | 0.52 | 0.13 | 0.788 | O 80% |
| 108 | 10.63 to 11.13 | 0.45 | 0.06 | 0.783 | O 81% |
| 109 | 10.98 to 11.75 | 0.83 | 0.14 | 0.763 | O 87% |
| 110 | 11.20 to 11.85 | 0.84 | 0.16 | 0.756 | O 88% |
| 111 | 11.53 to 11.96 | 0.93 | 0.09 | 0.749 | O 88% |
| 112 | 11.62 to 12.10 | 0.94 | 0.07 | 0.745 | O 88% |
| 113 | 11.78 to 12.18 | 0.98 | 0.07 | 0.740 | O 88% |
| 114 | 11.88 to 12.26 | 0.98 | 0.08 | 0.737 | O 87% |
| 115 | 12.20 to 12.33 | 0.97 | 0.06 | 0.732 | O 90% |
| 116 | 12.30 to 12.40 | 0.97 | 0.06 | 0.730 | O 89% |
| 117 | 12.36 to 12.48 | 0.98 | 0.06 | 0.727 | O 87% |
| 118 | 12.42 to 12.55 | 1.00 | 0.06 | 0.725 | O 87% |
| 119 | 12.51 to 12.62 | 1.00 | 0.07 | 0.722 | O 87% |
| 120 | 12.57 to 12.68 | 0.99 | 0.06 | 0.720 | O 86% |
| 121 | 12.64 to 12.80 | 0.97 | 0.06 | 0.716 | O 86% |
| 122 | 12.69 to 12.91 | 0.98 | 0.04 | 0.714 | O 87% |
| 123 | 12.79 to 12.96 | 0.97 | 0.04 | 0.711 | O 88% |
| 124 | 12.84 to 13.07 | 0.98 | 0.04 | 0.709 | O 87% |
| 125 | 12.91 to 13.10 | 0.92 | 0.04 | 0.705 | O 88% |
| 126 | 13.02 to 13.22 | 0.98 | 0.04 | 0.702 | O 88% |
| 127 | 13.13 to 13.29 | 0.99 | 0.04 | 0.699 | O 88% |
| 128 | 13.18 to 13.38 | 0.97 | 0.03 | 0.695 | O 86% |
| 129 | 13.23 to 13.51 | 0.94 | 0.04 | 0.692 | O 87% |
| 130 | 13.36 to 13.60 | 0.96 | 0.05 | 0.688 | O 86% |
| 131 | 13.50 to 13.75 | 1.02 | 0.05 | 0.684 | O 81% |
| 132 | 13.57 to 13.82 | 1.04 | 0.04 | 0.680 | O 78% |
| 133 | 13.70 to 14.17 | 1.00 | 0.04 | 0.672 | O 79% |
| 134 | 13.87 to 14.52 | 0.94 | 0.06 | 0.660 | O 82% |
| 135 | 14.16 to 14.65 | 0.95 | 0.04 | 0.654 | O 78% |
| 136 | 14.39 to 14.94 | 0.91 | 0.06 | 0.639 | O 85% |
| 137 | 14.88 to 15.03 | 0.79 | 0.12 | 0.633 | O 89% |
| 138 | 14.95 to 15.12 | 0.78 | 0.08 | 0.630 | O 91% |
| 139 | 15.04 to 15.21 | 0.82 | 0.07 | 0.627 | O 91% |
| 140 | 15.13 to 15.29 | 0.81 | 0.07 | 0.624 | O 92% |
| 141 | 15.18 to 15.36 | 0.78 | 0.05 | 0.622 | O 94% |
| 142 | 15.29 to 15.46 | 0.79 | 0.05 | 0.619 | O 95% |
| 143 | 15.37 to 15.74 | 0.80 | 0.04 | 0.615 | O 96% |
| 144 | 15.41 to 15.82 | 0.81 | 0.05 | 0.611 | O 93% |
| 145 | 17.46 to 17.94 | 2.26 | 0.03 | 0.534 | O 98% |
| 146 | 17.63 to 18.10 | 2.11 | 0.07 | 0.527 | O 98% |
| 147 | 17.75 to 18.50 | 2.03 | 0.06 | 0.518 | O 98% |
| 148 | 18.10 to 18.73 | 2.06 | 0.07 | 0.508 | O 98% |
| 149 | 18.27 to 18.98 | 2.03 | 0.04 | 0.499 | O 99% |
| 150 | 18.75 to 19.23 | 1.97 | 0.03 | 0.487 | O 98% |
| 151 | 19.03 to 19.59 | 1.90 | 0.03 | 0.478 | O 98% |
| 152 | 19.13 to 19.95 | 1.85 | 0.05 | 0.467 | O 97% |
| 153 | 19.57 to 20.07 | 1.82 | 0.04 | 0.459 | O 97% |
| 154 | 19.83 to 20.54 | 1.80 | 0.04 | 0.449 | O 97% |
| 155 | 20.04 to 20.67 | 1.76 | 0.03 | 0.441 | O 97% |
| 156 | 20.34 to 20.84 | 1.72 | 0.03 | 0.434 | O 97% |
| 157 | 20.48 to 20.94 | 1.70 | 0.03 | 0.430 | O 96% |
| 158 | 20.64 to 21.09 | 1.70 | 0.04 | 0.425 | O 96% |
| 159 | 20.83 to 21.19 | 1.69 | 0.03 | 0.419 | O 96% |
| 160 | 21.13 to 21.69 | 1.68 | 0.03 | 0.410 | O 96% |
| 161 | 21.31 to 21.86 | 1.70 | 0.03 | 0.404 | O 96% |
| 162 | 21.48 to 21.96 | 1.69 | 0.03 | 0.398 | O 96% |
| 163 | 21.68 to 22.23 | 1.70 | 0.02 | 0.392 | O 96% |
| 164 | 21.79 to 22.35 | 1.68 | 0.03 | 0.386 | O 96% |
| 165 | 22.00 to 22.53 | 1.68 | 0.03 | 0.380 | O 95% |
| 166 | 22.37 to 22.75 | 1.69 | 0.02 | 0.373 | O 95% |
| 167 | 22.66 to 22.89 | 1.67 | 0.05 | 0.366 | O 95% |
| 168 | 22.82 to 23.08 | 1.68 | 0.03 | 0.362 | O 95% |
| 169 | 23.02 to 23.76 | 1.46 | 0.07 | 0.346 | O 93% |
| 170 | 23.35 to 24.21 | 1.42 | 0.04 | 0.335 | O 94% |
| 171 | 23.79 to 24.39 | 1.41 | 0.03 | 0.328 | O 94% |
| 172 | 24.42 to 24.82 | 1.37 | 0.02 | 0.313 | O 96% |
| 173 | 24.63 to 25.00 | 1.38 | 0.02 | 0.308 | O 97% |
| 174 | 24.83 to 25.08 | 1.35 | 0.02 | 0.304 | O 97% |
| 175 | 25.06 to 25.23 | 1.34 | 0.03 | 0.300 | O 97% |
| 176 | 25.17 to 25.34 | 1.34 | 0.02 | 0.297 | O 97% |
| 177 | 25.29 to 25.41 | 1.32 | 0.01 | 0.295 | O 97% |
| 178 | 25.55 to 25.69 | 1.37 | 0.01 | 0.288 | O 97% |
| 179 | 25.66 to 25.78 | 1.35 | 0.02 | 0.286 | O 97% |
| 180 | 25.85 to 26.08 | 1.30 | 0.01 | 0.279 | O 96% |

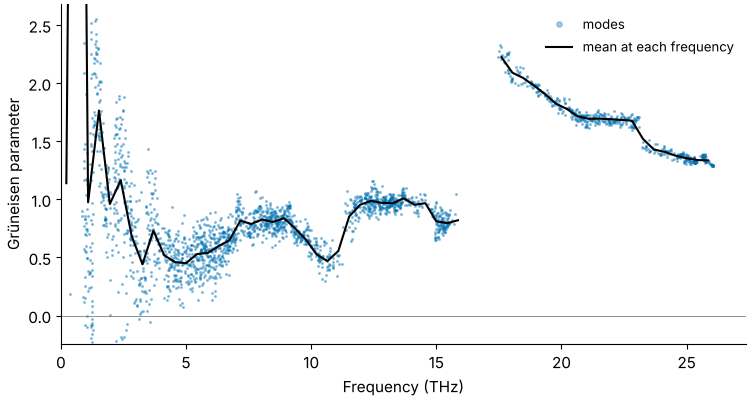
The volume Grüneisen parameters of 2,500 modes of ordering F1-1 picked at random from the mesh, of which 25 lie outside the plot. A positive one softens as the crystal swells. Modes with a negative one hold 1.2% of the heat capacity at 300 K.

#### Expansion to first order

Warming at a fixed cell builds up a thermal pressure, positive in compression, whose slope with temperature is Σ c·γᵢ/V over the modes, where c is a mode's heat capacity. Letting the cell yield turns that into α = S·Σ c·γ/V. At 300 K, Cv = 2.3167 k per atom and V = 13.847 Å³ per atom, so Cv/V = 2.3099 MPa/K.

| Direction | γ, weighted by heat capacity | Thermal pressure's slope (MPa/K) | α (10⁻⁶/K) |
| --- | --- | --- | --- |
| xx | 0.911 | 2.104 | 4.16 |
| yy | 1.072 | 2.477 | 6.21 |
| zz | 1.221 | 2.821 | 7.41 |
| yz | −0.010 | −0.023 | 0.01 |
| xz | −0.063 | −0.145 | −1.94 |
| xy | 0.053 | 0.122 | 1.48 |

The first three add up to a volume coefficient of 17.8×10⁻⁶/K, and the shears are engineering strains. The tensor's principal values are 3.7, 6.4, 7.7×10⁻⁶/K. Zero-point motion alone swells the static cell by 0.63% in volume. The heat capacity at constant pressure adds T·V·α·C·α, which is 0.0137 k per atom at 300 K.

| T (K) | γ = αBV/Cv | α along a (10⁻⁶/K) | along b | along c | α volume | Volume over the static one (%) | Cp (J/(K mol of atoms)) |
| --- | --- | --- | --- | --- | --- | --- | --- |
| 30 | 2.410 | 0.31 | 2.00 | 2.23 | 4.83 | 0.633 | 2.301 |
| 40 | 1.963 | 0.44 | 2.27 | 2.63 | 5.68 | 0.639 | 3.321 |
| 50 | 1.686 | 0.59 | 2.51 | 2.91 | 6.39 | 0.645 | 4.351 |
| 75 | 1.327 | 1.00 | 3.01 | 3.44 | 7.95 | 0.663 | 6.878 |
| 100 | 1.175 | 1.43 | 3.48 | 3.91 | 9.39 | 0.684 | 9.178 |
| 125 | 1.104 | 1.84 | 3.93 | 4.34 | 10.75 | 0.710 | 11.192 |
| 150 | 1.070 | 2.25 | 4.34 | 4.76 | 12.04 | 0.738 | 12.935 |
| 200 | 1.050 | 3.01 | 5.09 | 5.51 | 14.36 | 0.804 | 15.739 |
| 250 | 1.052 | 3.65 | 5.71 | 6.14 | 16.27 | 0.881 | 17.824 |
| 300 | 1.059 | 4.16 | 6.21 | 6.64 | 17.78 | 0.966 | 19.376 |
| 350 | 1.066 | 4.55 | 6.60 | 7.02 | 18.95 | 1.058 | 20.540 |
| 400 | 1.072 | 4.85 | 6.89 | 7.32 | 19.85 | 1.155 | 21.424 |
| 450 | 1.077 | 5.08 | 7.13 | 7.55 | 20.55 | 1.256 | 22.106 |
| 500 | 1.081 | 5.26 | 7.31 | 7.73 | 21.09 | 1.361 | 22.642 |
| 600 | 1.087 | 5.52 | 7.57 | 7.99 | 21.87 | 1.576 | 23.419 |
| 700 | 1.091 | 5.69 | 7.74 | 8.15 | 22.38 | 1.797 | 23.949 |
| 800 | 1.093 | 5.80 | 7.85 | 8.27 | 22.72 | 2.023 | 24.333 |
| 900 | 1.095 | 5.88 | 7.94 | 8.35 | 22.97 | 2.251 | 24.625 |
| 1000 | 1.096 | 5.94 | 8.00 | 8.41 | 23.15 | 2.482 | 24.857 |

Under 30 K the mesh is too coarse for the few modes that count.

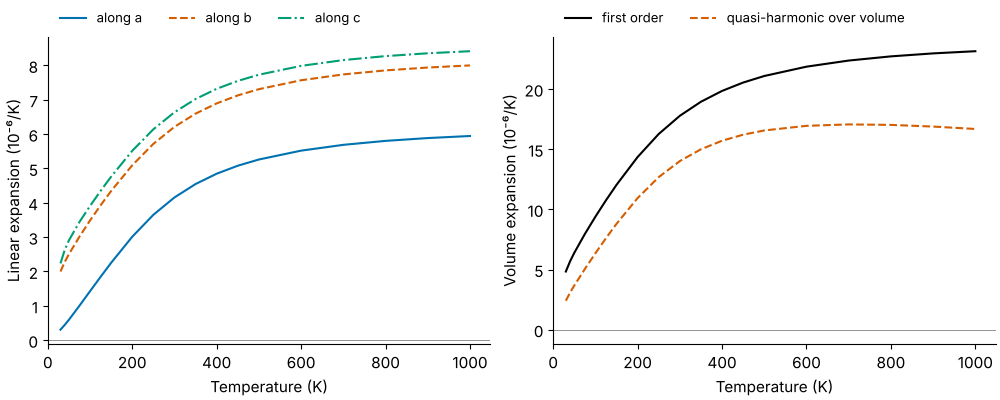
The coefficients of thermal expansion of ordering F1-1, along the conventional cell's axes to first order (left) and of its volume (right). The quasi-harmonic curve ends where its least free energy leaves the volumes in the fit, or at 1,000 K.

#### The quasi-harmonic approximation over volume

At each of these volumes the cell's shape and the atoms were relaxed in the static potential, and the phonons were calculated again. Energies are in meV per atom, the static one being measured from the static minimum.

| Change (%) | Volume (Å³/atom) | Static energy | Static pressure (GPa) | Lowest mode (THz) | Mean (THz) | Phonons' free energy at 0 K | 300 K | 600 K | 900 K | In the fit |
| --- | --- | --- | --- | --- | --- | --- | --- | --- | --- | --- |
| −3.5 | 13.363 | 7.79 | 5.323 | 0.28 | 10.790 | 66.94 | 32.12 | −62.66 | −194.08 | yes |
| −2.0 | 13.570 | 2.47 | 2.916 | 0.28 | 10.602 | 65.77 | 30.39 | −65.44 | −198.03 | yes |
| −1.0 | 13.709 | 0.61 | 1.419 | 0.28 | 10.479 | 65.00 | 29.25 | −67.29 | −200.67 | yes |
| 0.0 | 13.847 | 0.00 | 0.000 | 0.28 | 10.360 | 64.27 | 28.19 | −68.98 | −203.07 | yes |
| 1.0 | 13.986 | 0.58 | −1.330 | 0.28 | 10.242 | 63.53 | 27.06 | −70.82 | −205.69 | yes |
| 2.0 | 14.124 | 2.27 | −2.566 | 0.28 | 10.131 | 62.85 | 26.10 | −72.34 | −207.84 | yes |
| 3.5 | 14.332 | 6.71 | −4.225 | 0.27 | 9.971 | 61.86 | 24.77 | −74.43 | −210.80 | yes |
| 5.0 | 14.540 | 13.15 | −5.703 | 0.27 | 9.823 | 60.94 | 23.78 | −75.89 | −212.83 | yes |
| 7.0 | 14.817 | 24.66 | −7.578 | 0.28 | 9.610 | 59.61 | 21.95 | −78.81 | −216.99 | no |
| 9.5 | 15.163 | 43.32 | −9.643 | 0.28 | 9.343 | 57.96 | 19.55 | −82.72 | −222.58 | no |

Modes that are imaginary or under 0.1 THz are left out of the sums, and take their entropy with them. So the fit uses the longest run of volumes round the static one in which a real lowest mode keeps a third of its frequency, the share that is left out changes by under 0.05%, the cell relaxed, and the results lie on smooth curves.

The static energy is fitted by a third-order Birch–Murnaghan curve, which gives the calculated pressures within 0.06 GPa, and the phonons' free energy by a parabola, which misses it at 300 K by at most 0.082 meV per atom. Their sum F is least at the equilibrium volume. There B = V·∂²F/∂V², α = (∂s/∂V)/B with s the entropy, and Cp = Cv + T·V·B·α².

| T (K) | Volume (Å³/atom) | B (GPa) | α volume (10⁻⁶/K) | The same to first order | Cp (J/(K mol of atoms)) |
| --- | --- | --- | --- | --- | --- |
| 0 | 13.9319 | 133.8 | 0.0 | 0.0 | 0.000 |
| 50 | 13.9331 | 134.2 | 3.7 | 6.4 | 4.373 |
| 75 | 13.9348 | 134.5 | 5.0 | 8.0 | 6.906 |
| 100 | 13.9366 | 134.8 | 6.4 | 9.4 | 9.212 |
| 125 | 13.9392 | 135.1 | 7.6 | 10.8 | 11.232 |
| 150 | 13.9419 | 135.4 | 8.8 | 12.0 | 12.979 |
| 200 | 13.9489 | 135.9 | 10.9 | 14.4 | 15.786 |
| 250 | 13.9572 | 136.3 | 12.7 | 16.3 | 17.866 |
| 300 | 13.9666 | 136.7 | 14.0 | 17.8 | 19.407 |
| 350 | 13.9766 | 137.1 | 15.0 | 19.0 | 20.555 |
| 400 | 13.9875 | 137.5 | 15.7 | 19.9 | 21.422 |
| 450 | 13.9987 | 137.9 | 16.2 | 20.5 | 22.085 |
| 500 | 14.0101 | 138.3 | 16.6 | 21.1 | 22.601 |
| 600 | 14.0337 | 139.1 | 16.9 | 21.9 | 23.337 |
| 700 | 14.0575 | 139.9 | 17.1 | 22.4 | 23.825 |
| 800 | 14.0814 | 140.8 | 17.0 | 22.7 | 24.164 |
| 900 | 14.1055 | 141.6 | 16.9 | 23.0 | 24.410 |
| 1000 | 14.1290 | 142.5 | 16.7 | 23.2 | 24.596 |

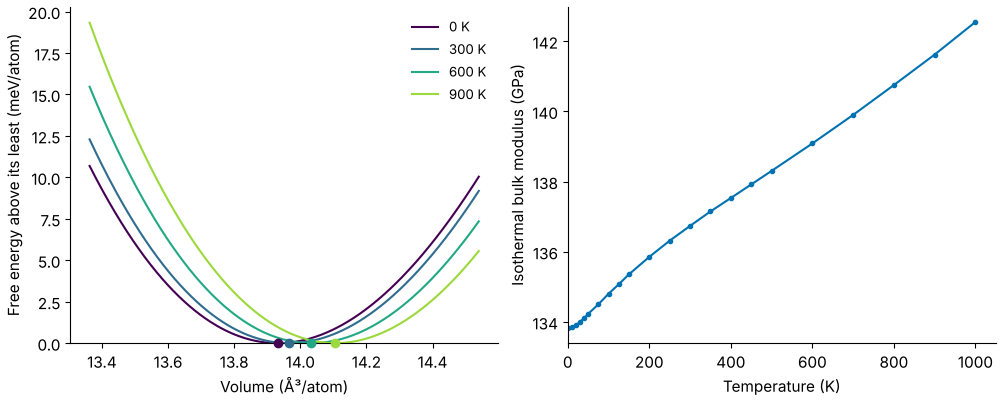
The fitted quasi-harmonic free energy of ordering F1-1 against volume, each curve measured from its own lowest value, with a dot on each minimum that lies inside the range (left). The bulk modulus is the curvature at the minimum (right).

#### Error bars

The first-order calculation was repeated with a supercell of 1380 atoms, a mesh of 6×4×4 and strains of ±1.0%. Its lowest mode is 0.46 THz. At 300 K the two runs give the following.

| Run | α along a (10⁻⁶/K) | along b | along c | α volume | γ = αBV/Cv | Static B (GPa) | Cp (J/(K mol of atoms)) | Entropy (J/(K mol of atoms)) |
| --- | --- | --- | --- | --- | --- | --- | --- | --- |
| Main | 4.16 | 6.21 | 6.64 | 17.78 | 1.06 | 137.55 | 19.38 | 23.19 |
| Repeated | 3.65 | 6.24 | 6.04 | 16.70 | 0.99 | 137.34 | 19.36 | 23.19 |

The fit over volume was repeated without an outer volume.

| Fit | B (GPa) | α volume (10⁻⁶/K) |
| --- | --- | --- |
| All volumes | 136.74 | 14.02 |
| Without the smallest | 139.17 | 14.22 |
| Without the largest | 135.61 | 14.81 |

The potential was tested against r²SCAN+rVV10 in a cell of 60 atoms of ordering F1-1, at rest and with every atom moved at random by about 0.06 Å along each axis, one way and then the opposite way. The part of the forces that changes sign is harmonic, and the part that keeps its sign is anharmonic.

| Part | DFT's rms force (eV/Å) | The potential's over DFT's, by least squares | Rms miss |
| --- | --- | --- | --- |
| Harmonic | 1.3715 | 0.99 | 3% |
| Anharmonic | 0.3044 | 0.99 | 3% |

Scaling each set of constants to match DFT gives a further row. The expansion goes as the cubic constants over the square of the harmonic ones, γ as their plain ratio, B as the harmonic ones, and the entropy as −1.5R times their logarithm.

| Value | Source | Arithmetic | Change |
| --- | --- | --- | --- |
| Volume expansion, first order (10⁻⁶/K) | supercell, mesh and strain | 16.70 − 17.78 | −1.08 |
| Volume expansion, first order (10⁻⁶/K) | the two theories | 14.02 − 17.78 | −3.76 |
| Volume expansion, first order (10⁻⁶/K) | the overall force ratio to DFT | 17.78 × (0.99²/0.99 − 1) | −0.18 |
| Volume expansion, quasi-harmonic over volume (10⁻⁶/K) | the two theories | 17.78 − 14.02 | 3.76 |
| Volume expansion, quasi-harmonic over volume (10⁻⁶/K) | the fit's range | 14.81 − 14.02 | 0.79 |
| Volume expansion, quasi-harmonic over volume (10⁻⁶/K) | the overall force ratio to DFT | 14.02 × (0.99²/0.99 − 1) | −0.14 |
| Grüneisen parameter, αBV/Cv | supercell, mesh and strain | 0.99 − 1.06 | −0.07 |
| Grüneisen parameter, αBV/Cv | the two theories | −3.76 × 0.0595, which is BV/Cv in 10⁶ K | −0.22 |
| Grüneisen parameter, αBV/Cv | the overall force ratio to DFT | 1.06 × (0.99/0.99 − 1) | 0.00 |
| Cp (J/(K mol of atoms)) | supercell, mesh and strain | 19.36 − 19.38 | −0.02 |
| Cp (J/(K mol of atoms)) | the expansion's bar | 2 × 3.92/17.78 × 0.11, which is Cp − Cv | 0.05 |
| Vibrational entropy (J/(K mol of atoms)) | supercell, mesh and strain | 23.19 − 23.19 | 0.00 |
| Vibrational entropy (J/(K mol of atoms)) | the overall force ratio to DFT | 1.5R × ln 0.99 | −0.13 |
| Static bulk modulus (GPa) | supercell, mesh and strain | 137.34 − 137.55 | −0.21 |
| Static bulk modulus (GPa) | the overall force ratio to DFT | 137.55 × (1/0.99 − 1) | 1.39 |
| Bulk modulus, quasi-harmonic over volume (GPa) | the fit's range | 139.17 − 136.74 | 2.43 |
| Bulk modulus, quasi-harmonic over volume (GPa) | the overall force ratio to DFT | 136.74 × (1/0.99 − 1) | 1.38 |

A value's bar is the root of the sum of the squares of its changes, and at least one in the last place that is printed.

### Ordering F1-26

The ordering (P1, 60 atoms) was taken from DFT and relaxed again in the learned potential, since phonons need a structure at rest in the forces that are used. Its volume went from 14.092 to 13.843 Å³ per atom, a change of −1.8%, and the furthest that an atom moved within the cell was 0.066 Å. The conventional cell is then a = 7.318, b = 10.345 and c = 12.662 Å, with α = 65.9°, β = 73.3° and γ = 90.0°.

The force constants come from moving each of the 60 atoms of the primitive cell by ±0.02 Å along three axes, in a supercell of 3120 atoms whose shortest repeat is 38.0 Å. On a mesh of 8×6×6 wave vectors, which avoids Γ, the frequencies reach 25.84 THz and average 10.34 THz. The lowest is 0.31 THz, so none is imaginary.

The mesh's modes are spread as follows, per atom of the crystal. Each mode is divided among the elements by their shares of its kinetic energy.

| Frequency (THz) | All | Hg | Ag | Sb | O | K | Tl |
| --- | --- | --- | --- | --- | --- | --- | --- |
| 0.00 to 0.86 | 0.0656 | 0.0251 | 0.0110 | 0.0015 | 0.0007 | 0.0031 | 0.0242 |
| 0.86 to 1.72 | 0.1875 | 0.0864 | 0.0217 | 0.0094 | 0.0047 | 0.0196 | 0.0456 |
| 1.72 to 2.58 | 0.1278 | 0.0356 | 0.0184 | 0.0248 | 0.0140 | 0.0161 | 0.0189 |
| 2.58 to 3.45 | 0.1316 | 0.0155 | 0.0420 | 0.0393 | 0.0251 | 0.0071 | 0.0025 |
| 3.45 to 4.31 | 0.1449 | 0.0028 | 0.0025 | 0.0578 | 0.0397 | 0.0359 | 0.0062 |
| 4.31 to 5.17 | 0.1692 | 0.0260 | 0.0025 | 0.0665 | 0.0447 | 0.0285 | 0.0009 |
| 5.17 to 6.03 | 0.1902 | 0.0055 | 0.0008 | 0.0749 | 0.0715 | 0.0367 | 0.0007 |
| 6.03 to 6.89 | 0.1741 | 0.0013 | 0.0005 | 0.0683 | 0.0798 | 0.0239 | 0.0004 |
| 6.89 to 7.75 | 0.1375 | 0.0006 | 0.0002 | 0.0452 | 0.0750 | 0.0162 | 0.0002 |
| 7.75 to 8.62 | 0.1608 | 0.0004 | 0.0001 | 0.0334 | 0.1197 | 0.0070 | 0.0001 |
| 8.62 to 9.48 | 0.1598 | 0.0003 | 0.0001 | 0.0411 | 0.1151 | 0.0032 | 0.0001 |
| 9.48 to 10.34 | 0.1084 | 0.0002 | 0.0000 | 0.0349 | 0.0727 | 0.0006 | 0.0001 |
| 10.34 to 11.20 | 0.0469 | 0.0001 | 0.0000 | 0.0090 | 0.0375 | 0.0003 | 0.0000 |
| 11.20 to 12.06 | 0.0769 | 0.0000 | 0.0000 | 0.0088 | 0.0678 | 0.0002 | 0.0000 |
| 12.06 to 12.92 | 0.1744 | 0.0001 | 0.0000 | 0.0215 | 0.1524 | 0.0004 | 0.0000 |
| 12.92 to 13.78 | 0.1451 | 0.0001 | 0.0000 | 0.0213 | 0.1233 | 0.0004 | 0.0000 |
| 13.78 to 14.65 | 0.0472 | 0.0000 | 0.0000 | 0.0093 | 0.0378 | 0.0000 | 0.0000 |
| 14.65 to 15.51 | 0.1280 | 0.0001 | 0.0000 | 0.0113 | 0.1162 | 0.0004 | 0.0000 |
| 15.51 to 16.37 | 0.0241 | 0.0000 | 0.0000 | 0.0009 | 0.0230 | 0.0001 | 0.0000 |
| 17.23 to 18.09 | 0.0109 | 0.0000 | 0.0000 | 0.0000 | 0.0108 | 0.0000 | 0.0000 |
| 18.09 to 18.95 | 0.0671 | 0.0000 | 0.0000 | 0.0011 | 0.0660 | 0.0000 | 0.0000 |
| 18.95 to 19.82 | 0.0672 | 0.0000 | 0.0000 | 0.0020 | 0.0652 | 0.0000 | 0.0000 |
| 19.82 to 20.68 | 0.0653 | 0.0000 | 0.0000 | 0.0019 | 0.0633 | 0.0000 | 0.0000 |
| 20.68 to 21.54 | 0.0639 | 0.0000 | 0.0000 | 0.0023 | 0.0615 | 0.0000 | 0.0000 |
| 21.54 to 22.40 | 0.0730 | 0.0000 | 0.0000 | 0.0030 | 0.0700 | 0.0000 | 0.0000 |
| 22.40 to 23.26 | 0.0587 | 0.0000 | 0.0000 | 0.0030 | 0.0557 | 0.0000 | 0.0000 |
| 23.26 to 24.12 | 0.0345 | 0.0000 | 0.0000 | 0.0022 | 0.0322 | 0.0000 | 0.0000 |
| 24.12 to 24.99 | 0.0594 | 0.0000 | 0.0000 | 0.0021 | 0.0572 | 0.0000 | 0.0000 |
| 24.99 to 25.85 | 0.1000 | 0.0000 | 0.0000 | 0.0029 | 0.0970 | 0.0000 | 0.0000 |

#### Heat capacity and entropy

With x = hν/kT, a mode adds k·x²eˣ/(eˣ − 1)² to the heat capacity, k[x/(eˣ − 1) − ln(1 − e⁻ˣ)] to the entropy, and hν/2 + kT ln(1 − e⁻ˣ) to the free energy. These are averaged over the mesh, and given per atom. The mean square frequency is 156.51 THz², which corresponds to a Debye temperature of (h/k)·√(5⟨ν²⟩/3) = 775 K.

| T (K) | Free energy (meV) | Energy (meV) | Entropy (k) | Cv (k) | Cv (J/(g K)) |
| --- | --- | --- | --- | --- | --- |
| 0 | 64.13 | 64.13 | 0.0000 | 0.0000 | 0.0000 |
| 30 | 63.96 | 64.43 | 0.1818 | 0.2909 | 0.0401 |
| 40 | 63.76 | 64.74 | 0.2818 | 0.4103 | 0.0565 |
| 50 | 63.48 | 65.14 | 0.3864 | 0.5315 | 0.0732 |
| 75 | 62.35 | 66.61 | 0.6591 | 0.8313 | 0.1145 |
| 100 | 60.63 | 68.70 | 0.9366 | 1.1058 | 0.1524 |
| 125 | 58.32 | 71.35 | 1.2098 | 1.3464 | 0.1855 |
| 150 | 55.43 | 74.48 | 1.4742 | 1.5545 | 0.2142 |
| 200 | 47.99 | 81.94 | 1.9695 | 1.8882 | 0.2602 |
| 250 | 38.52 | 90.63 | 2.4187 | 2.1351 | 0.2942 |
| 300 | 27.21 | 100.24 | 2.8250 | 2.3176 | 0.3193 |
| 350 | 14.23 | 110.53 | 3.1929 | 2.4530 | 0.3380 |
| 400 | −0.26 | 121.33 | 3.5274 | 2.5547 | 0.3520 |
| 450 | −16.12 | 132.51 | 3.8330 | 2.6321 | 0.3627 |
| 500 | −33.25 | 143.99 | 4.1136 | 2.6919 | 0.3709 |
| 600 | −70.90 | 167.58 | 4.6124 | 2.7762 | 0.3825 |
| 700 | −112.55 | 191.75 | 5.0447 | 2.8308 | 0.3901 |
| 800 | −157.70 | 216.32 | 5.4253 | 2.8680 | 0.3952 |
| 900 | −205.94 | 241.15 | 5.7647 | 2.8943 | 0.3988 |
| 1000 | −256.95 | 266.18 | 6.0707 | 2.9136 | 0.4015 |

#### Stiffness

The cell was strained by ±0.6% in each of the six Voigt directions, with shears as engineering strains, and its atoms were relaxed each time. x, y and z are the Cartesian axes in which the conventional cell's unit vectors are a = (−1.000, 0.000, 0.000), b = (0.000, 1.000, 0.000), c = (−0.287, 0.409, −0.866). Stresses are in GPa, and positive in tension.

| Strain | xx | yy | zz | yz | xz | xy | Energy (meV/atom) | Largest shift (Å) |
| --- | --- | --- | --- | --- | --- | --- | --- | --- |
| +xx | 1.376 | 0.561 | 0.451 | 0.000 | 0.020 | 0.001 | 0.360 | 0.022 |
| −xx | −1.443 | −0.583 | −0.465 | 0.000 | −0.020 | 0.000 | 0.371 | 0.021 |
| +yy | 0.555 | 1.325 | 0.534 | 0.000 | 0.012 | 0.000 | 0.346 | 0.026 |
| −yy | −0.587 | −1.375 | −0.560 | 0.000 | −0.013 | 0.001 | 0.354 | 0.024 |
| +zz | 0.451 | 0.535 | 1.506 | −0.002 | 0.028 | 0.000 | 0.393 | 0.086 |
| −zz | −0.465 | −0.560 | −1.555 | −0.001 | −0.025 | 0.001 | 0.400 | 0.070 |
| +yz | −0.005 | −0.007 | 0.001 | 0.519 | −0.001 | 0.005 | 0.134 | 0.025 |
| −yz | −0.005 | −0.007 | 0.001 | −0.519 | −0.001 | −0.004 | 0.134 | 0.021 |
| +xz | 0.019 | 0.009 | 0.027 | 0.001 | 0.421 | 0.000 | 0.109 | 0.024 |
| −xz | −0.019 | −0.016 | −0.027 | 0.000 | −0.420 | 0.000 | 0.109 | 0.032 |
| +xy | 0.001 | −0.003 | −0.001 | 0.003 | 0.000 | 0.506 | 0.131 | 0.009 |
| −xy | −0.001 | −0.005 | −0.001 | −0.006 | −0.001 | −0.505 | 0.131 | 0.019 |

Each column of the stiffness is the difference between two such stresses over 0.012. So C₁₁ = (1.376 − (−1.443))/0.012 = 234.9 GPa. Making the matrix symmetric and giving it the relaxed structure's symmetry changes no entry by more than 0.2 GPa.

| C (GPa) | xx | yy | zz | yz | xz | xy |
| --- | --- | --- | --- | --- | --- | --- |
| xx | 234.9 | 95.2 | 76.3 | 0.0 | 3.3 | 0.1 |
| yy | 95.2 | 225.0 | 91.2 | 0.0 | 2.1 | 0.0 |
| zz | 76.3 | 91.2 | 255.1 | 0.0 | 4.4 | 0.0 |
| yz | 0.0 | 0.0 | 0.0 | 86.5 | 0.1 | 0.7 |
| xz | 3.3 | 2.1 | 4.4 | 0.1 | 70.1 | 0.0 |
| xy | 0.1 | 0.0 | 0.0 | 0.7 | 0.0 | 84.3 |

Its least eigenvalue is 69.9 GPa, so it resists every strain. Its inverse is the compliance S, and one over the sum of S's upper left nine entries is the static bulk modulus under even pressure, 137.6 GPa.

#### Grüneisen parameters

The force constants were calculated again in each of the twelve strained cells. A mode with eigenvector e and angular frequency ω then has γᵢ = −⟨e|∂D/∂εᵢ|e⟩/(2ω²) = −∂ln ω/∂εᵢ, where D is the dynamical matrix, and its volume parameter is the mean of γ along x, y and z. The optical modes at Γ are these. Modes within 0.005 THz share their mean. No separate long-range electric term is added to the phonons, so the splitting of longitudinal from transverse optical modes is missing at Γ and rough near it.

| Mode | THz | Mostly | γ xx | γ yy | γ zz | γ volume |
| --- | --- | --- | --- | --- | --- | --- |
| 4 | 0.39 | Hg 40% | −12.90 | 23.13 | 1.22 | 3.81 |
| 5 | 0.50 | Tl 87% | −4.54 | 4.92 | −11.49 | −3.70 |
| 6 | 0.78 | Hg 47% | 8.20 | 11.57 | 24.58 | 14.78 |
| 7 | 0.80 | K 37% | 9.03 | 10.66 | 24.27 | 14.65 |
| 8 | 0.89 | Tl 79% | −1.23 | 0.70 | −1.38 | −0.63 |
| 9 | 0.92 | Hg 51% | 4.78 | 2.92 | 8.53 | 5.41 |
| 10 | 1.00 | Hg 67% | 9.92 | 10.29 | 12.31 | 10.84 |
| 11 | 1.22 | Hg 93% | 6.36 | 5.64 | 7.60 | 6.53 |
| 12 | 1.35 | Hg 75% | 2.11 | 3.86 | 1.00 | 2.32 |
| 13 | 1.48 | Tl 53% | 0.92 | 3.27 | 1.57 | 1.92 |
| 14 | 1.52 | Tl 52% | −1.68 | −2.20 | 3.49 | −0.13 |
| 15 | 1.63 | Ag 74% | 1.37 | 6.62 | 3.22 | 3.73 |
| 16 | 1.68 | Hg 68% | −0.48 | 1.07 | 0.14 | 0.25 |
| 17 | 1.72 | Hg 56% | 2.01 | 3.21 | 2.33 | 2.51 |
| 18 | 1.78 | Tl 41% | 0.82 | 2.49 | 5.40 | 2.90 |
| 19 | 1.84 | Tl 50% | 0.53 | 0.74 | 0.49 | 0.59 |
| 20 | 1.88 | Hg 83% | 2.32 | 2.20 | 1.38 | 1.96 |
| 21 | 1.95 | Sb 31% | −2.57 | −1.17 | 0.83 | −0.97 |
| 22 | 2.10 | Hg 57% | −1.79 | 0.85 | 1.66 | 0.24 |
| 23 | 2.19 | Ag 64% | 1.21 | 4.26 | 3.38 | 2.95 |
| 24 | 2.55 | K 51% | 1.41 | 0.23 | 3.17 | 1.60 |
| 25 | 2.78 | Ag 59% | 1.30 | 1.27 | 1.23 | 1.27 |
| 26 | 2.83 | Ag 73% | −0.27 | 1.65 | 1.27 | 0.88 |
| 27 | 2.96 | Ag 71% | 0.23 | 1.57 | 2.02 | 1.27 |
| 28 | 3.04 | Ag 57% | 0.95 | 1.35 | −0.18 | 0.70 |
| 29 | 3.19 | Sb 61% | 0.45 | −0.62 | 0.88 | 0.24 |
| 30 | 3.27 | O 48% | 0.15 | −0.96 | −0.23 | −0.35 |
| 31 | 3.45 | Sb 43% | 0.18 | 0.37 | −0.61 | −0.02 |
| 32 | 3.52 | K 67% | −0.44 | 1.25 | 2.61 | 1.14 |
| 33 | 3.67 | Sb 46% | 0.35 | 0.56 | 0.00 | 0.30 |
| 34 | 3.72 | K 48% | 0.32 | 0.77 | 1.20 | 0.76 |
| 35 | 3.91 | K 40% | 0.03 | 1.26 | 1.08 | 0.79 |
| 36 | 3.95 | Sb 49% | 0.19 | 0.87 | 1.55 | 0.87 |
| 37 | 4.04 | O 44% | 0.46 | 0.44 | −0.53 | 0.12 |
| 38 | 4.18 | Sb 49% | 0.10 | 0.39 | 0.34 | 0.28 |
| 39 | 4.21 | Sb 55% | 0.49 | 0.60 | 0.71 | 0.60 |
| 40 | 4.22 | Sb 40% | 0.27 | −0.18 | 0.91 | 0.33 |
| 41 | 4.35 | Sb 63% | 0.71 | 0.82 | 0.28 | 0.61 |
| 42 | 4.45 | Sb 66% | 0.60 | 0.55 | 0.50 | 0.55 |
| 43 | 4.51 | Sb 65% | 0.43 | 0.63 | 0.83 | 0.63 |
| 44 | 4.52 | Sb 48% | −0.58 | −0.62 | −0.48 | −0.56 |
| 45 | 4.76 | Sb 73% | 0.22 | 0.26 | 0.77 | 0.42 |
| 46 | 4.86 | Hg 73% | 0.38 | 0.56 | 1.79 | 0.91 |
| 47 | 4.92 | Sb 42% | 0.28 | 0.35 | 0.15 | 0.26 |
| 48 | 4.95 | Hg 53% | 0.40 | 0.70 | 1.09 | 0.73 |
| 49 | 5.06 | Sb 34% | 0.40 | 0.81 | 1.16 | 0.79 |
| 50 | 5.13 | O 38% | 0.59 | 0.73 | −0.03 | 0.43 |
| 51 | 5.14 | Sb 48% | 1.06 | 0.29 | −1.17 | 0.06 |
| 52 | 5.28 | K 35% | 0.18 | 0.75 | −1.11 | −0.06 |
| 53 | 5.49 | Sb 42% | 0.14 | 0.02 | −0.99 | −0.28 |
| 54 | 5.56 | K 66% | 1.51 | 1.38 | 1.46 | 1.45 |
| 55 | 5.58 | O 43% | 0.29 | 0.36 | −0.06 | 0.20 |
| 56 | 5.70 | K 37% | 0.17 | 0.68 | 1.10 | 0.65 |
| 57 | 5.77 | O 37% | 0.30 | 0.56 | 1.08 | 0.65 |
| 58 | 5.90 | O 44% | 0.32 | 0.49 | 0.12 | 0.31 |
| 59 | 5.96 | Sb 43% | 0.49 | 0.51 | 0.40 | 0.47 |
| 60 | 5.99 | O 67% | 0.27 | 0.35 | −0.46 | 0.05 |
| 61 | 6.05 | O 66% | 0.36 | −0.23 | 0.08 | 0.07 |
| 62 | 6.09 | O 52% | 0.42 | 0.26 | 0.06 | 0.24 |
| 63 | 6.17 | Sb 55% | 0.46 | 0.74 | 0.64 | 0.61 |
| 64 | 6.20 | O 72% | 0.03 | 0.71 | 0.64 | 0.46 |
| 65 | 6.35 | Sb 52% | 1.10 | 0.63 | 0.83 | 0.85 |
| 66 | 6.43 | Sb 60% | 0.87 | 0.63 | 0.35 | 0.62 |
| 67 | 6.49 | Sb 55% | 0.52 | 0.66 | 0.69 | 0.62 |
| 68 | 6.49 | O 63% | 0.52 | 0.66 | 0.69 | 0.62 |
| 69 | 6.60 | O 52% | 0.92 | 0.14 | −0.34 | 0.24 |
| 70 | 6.74 | O 59% | 1.06 | 0.30 | 0.13 | 0.50 |
| 71 | 6.84 | O 49% | 0.79 | 1.07 | 0.33 | 0.73 |
| 72 | 6.89 | O 59% | 1.08 | 0.50 | 0.17 | 0.58 |
| 73 | 7.07 | K 35% | 1.06 | 0.91 | 0.57 | 0.85 |
| 74 | 7.08 | O 65% | 0.31 | 0.79 | 0.56 | 0.56 |
| 75 | 7.17 | O 42% | 0.58 | 0.61 | 0.53 | 0.57 |
| 76 | 7.25 | O 71% | 1.20 | 0.23 | 0.58 | 0.67 |
| 77 | 7.29 | Sb 45% | 1.37 | 0.52 | 1.04 | 0.98 |
| 78 | 7.51 | O 70% | 0.40 | 0.29 | 0.72 | 0.47 |
| 79 | 7.61 | O 60% | 1.77 | 0.02 | 0.32 | 0.70 |
| 80 | 7.72 | O 46% | 1.40 | 0.66 | 0.66 | 0.91 |
| 81 | 7.84 | O 68% | 1.33 | 0.37 | 0.59 | 0.76 |
| 82 | 7.90 | O 85% | 0.67 | 0.72 | 0.78 | 0.72 |
| 83 | 7.97 | O 84% | 0.65 | 0.71 | 0.54 | 0.63 |
| 84 | 8.06 | O 50% | 0.73 | 0.58 | 0.40 | 0.57 |
| 85 | 8.10 | O 84% | 1.49 | 0.76 | 0.52 | 0.92 |
| 86 | 8.18 | O 61% | 0.78 | 0.76 | 1.14 | 0.90 |
| 87 | 8.35 | O 63% | 0.89 | 0.90 | 0.73 | 0.84 |
| 88 | 8.43 | O 86% | 1.27 | 0.13 | 0.31 | 0.57 |
| 89 | 8.47 | O 84% | 1.08 | 0.52 | 0.86 | 0.82 |
| 90 | 8.49 | O 85% | 0.57 | 0.62 | 0.83 | 0.67 |
| 91 | 8.65 | O 87% | 0.69 | 0.89 | 0.94 | 0.84 |
| 92 | 8.70 | O 51% | 0.81 | 0.40 | 1.17 | 0.79 |
| 93 | 8.79 | O 88% | 0.86 | 0.77 | 0.99 | 0.87 |
| 94 | 8.88 | O 71% | 1.11 | 1.01 | 0.47 | 0.86 |
| 95 | 8.98 | O 78% | 0.87 | 1.19 | 0.93 | 1.00 |
| 96 | 9.17 | O 93% | 0.95 | 0.98 | 0.93 | 0.95 |
| 97 | 9.30 | O 77% | 0.94 | 1.07 | 0.32 | 0.78 |
| 98 | 9.33 | O 75% | 0.48 | 0.90 | −0.02 | 0.46 |
| 99 | 9.38 | O 68% | 0.05 | 0.97 | 0.93 | 0.65 |
| 100 | 9.71 | O 70% | 0.37 | 0.58 | 1.20 | 0.72 |
| 101 | 9.72 | O 78% | 0.43 | 1.11 | −0.33 | 0.40 |
| 102 | 9.92 | O 76% | 0.19 | 0.38 | 0.80 | 0.46 |
| 103 | 10.02 | Sb 67% | 0.75 | 0.69 | 0.96 | 0.80 |
| 104 | 10.34 | Sb 54% | 0.56 | 0.99 | 1.09 | 0.88 |
| 105 | 10.51 | O 94% | 0.86 | 0.37 | 1.01 | 0.75 |
| 106 | 10.53 | O 76% | 0.31 | −0.05 | 0.32 | 0.19 |
| 107 | 10.55 | O 79% | 0.47 | 0.52 | 0.22 | 0.40 |
| 108 | 10.83 | O 93% | 0.74 | 1.13 | 0.44 | 0.77 |
| 109 | 10.84 | O 86% | −0.04 | 0.80 | 1.10 | 0.62 |
| 110 | 11.00 | O 81% | 0.07 | 0.69 | 0.80 | 0.52 |
| 111 | 11.86 | O 88% | 0.92 | 1.24 | 0.48 | 0.88 |
| 112 | 11.98 | O 76% | 1.15 | 1.78 | 0.57 | 1.17 |
| 113 | 12.03 | O 89% | 0.91 | 0.94 | 1.11 | 0.99 |
| 114 | 12.22 | O 78% | 2.18 | 0.58 | 1.25 | 1.34 |
| 115 | 12.26 | O 94% | 1.57 | 0.90 | 0.69 | 1.06 |
| 116 | 12.31 | O 91% | 1.07 | 0.58 | 1.50 | 1.05 |
| 117 | 12.33 | O 95% | 1.02 | 1.06 | 0.51 | 0.87 |
| 118 | 12.49 | O 84% | 1.29 | 0.93 | 1.13 | 1.12 |
| 119 | 12.61 | O 79% | 0.98 | 1.47 | 0.73 | 1.06 |
| 120 | 12.66 | O 82% | 0.55 | 1.37 | 0.96 | 0.96 |
| 121 | 12.74 | O 73% | 1.08 | 1.38 | 0.86 | 1.11 |
| 122 | 12.74 | O 85% | 1.08 | 1.38 | 0.86 | 1.11 |
| 123 | 12.79 | O 86% | 1.13 | 0.81 | 1.25 | 1.06 |
| 124 | 12.89 | O 77% | 0.78 | 1.37 | 1.37 | 1.17 |
| 125 | 12.97 | O 89% | 0.68 | 1.10 | 0.89 | 0.89 |
| 126 | 13.00 | O 90% | 1.00 | 0.59 | 1.37 | 0.99 |
| 127 | 13.08 | O 86% | 0.94 | 0.86 | 1.15 | 0.98 |
| 128 | 13.14 | O 83% | 1.00 | 1.12 | 0.83 | 0.98 |
| 129 | 13.18 | O 86% | 0.86 | 0.70 | 1.52 | 1.03 |
| 130 | 13.32 | O 91% | 0.93 | 1.08 | 0.71 | 0.91 |
| 131 | 13.39 | O 98% | 1.13 | 0.61 | 1.18 | 0.98 |
| 132 | 13.62 | O 71% | 1.16 | 0.77 | 1.38 | 1.10 |
| 133 | 13.75 | O 70% | 0.72 | 1.41 | 1.08 | 1.07 |
| 134 | 13.97 | O 77% | 0.94 | 1.40 | 0.75 | 1.03 |
| 135 | 14.26 | O 83% | 1.77 | 0.83 | 0.74 | 1.11 |
| 136 | 14.45 | O 83% | 1.62 | 0.46 | 0.85 | 0.98 |
| 137 | 14.72 | O 83% | 0.84 | 0.88 | 1.22 | 0.98 |
| 138 | 14.84 | O 99% | 0.44 | 0.85 | 0.86 | 0.72 |
| 139 | 15.09 | O 93% | 0.54 | 0.92 | 0.90 | 0.79 |
| 140 | 15.14 | O 98% | 0.75 | 0.69 | 0.69 | 0.71 |
| 141 | 15.27 | O 83% | 0.70 | 0.93 | 1.24 | 0.96 |
| 142 | 15.32 | O 99% | 0.75 | 0.66 | 0.80 | 0.74 |
| 143 | 15.44 | O 98% | 0.89 | 0.65 | 0.77 | 0.77 |
| 144 | 15.73 | O 98% | 0.87 | 0.73 | 0.84 | 0.81 |
| 145 | 17.85 | O 100% | 3.43 | 1.71 | 1.17 | 2.10 |
| 146 | 18.04 | O 99% | 1.82 | 2.71 | 1.83 | 2.12 |
| 147 | 18.08 | O 100% | 1.46 | 1.91 | 3.10 | 2.15 |
| 148 | 18.52 | O 100% | 3.03 | 1.51 | 1.16 | 1.90 |
| 149 | 18.64 | O 97% | 1.68 | 2.41 | 1.72 | 1.94 |
| 150 | 18.98 | O 96% | 1.96 | 2.10 | 1.83 | 1.96 |
| 151 | 19.17 | O 99% | 3.04 | 1.86 | 1.09 | 1.99 |
| 152 | 19.66 | O 94% | 1.50 | 2.16 | 1.66 | 1.77 |
| 153 | 19.89 | O 95% | 1.69 | 1.90 | 1.82 | 1.81 |
| 154 | 20.30 | O 97% | 2.13 | 1.53 | 1.50 | 1.72 |
| 155 | 20.51 | O 96% | 2.37 | 1.05 | 1.52 | 1.65 |
| 156 | 20.57 | O 97% | 2.01 | 1.29 | 1.91 | 1.74 |
| 157 | 20.71 | O 98% | 1.17 | 1.30 | 3.17 | 1.88 |
| 158 | 20.99 | O 96% | 0.98 | 1.53 | 2.57 | 1.69 |
| 159 | 21.18 | O 96% | 1.52 | 2.26 | 1.29 | 1.69 |
| 160 | 21.19 | O 95% | 1.27 | 1.78 | 1.97 | 1.67 |
| 161 | 21.25 | O 94% | 1.27 | 1.46 | 2.25 | 1.66 |
| 162 | 21.38 | O 97% | 1.03 | 1.30 | 2.99 | 1.77 |
| 163 | 21.74 | O 97% | 1.25 | 2.09 | 1.72 | 1.69 |
| 164 | 21.89 | O 97% | 1.41 | 2.57 | 1.52 | 1.83 |
| 165 | 21.98 | O 96% | 2.34 | 1.38 | 1.30 | 1.67 |
| 166 | 22.32 | O 95% | 2.33 | 1.61 | 1.17 | 1.70 |
| 167 | 22.93 | O 94% | 4.05 | 0.81 | 0.61 | 1.83 |
| 168 | 22.94 | O 95% | 1.22 | 2.64 | 1.30 | 1.72 |
| 169 | 22.98 | O 95% | 0.92 | 1.32 | 3.04 | 1.76 |
| 170 | 23.99 | O 94% | 1.13 | 2.01 | 1.23 | 1.46 |
| 171 | 24.17 | O 94% | 1.23 | 1.87 | 1.24 | 1.45 |
| 172 | 24.52 | O 98% | 1.70 | 1.19 | 1.22 | 1.37 |
| 173 | 24.72 | O 97% | 1.04 | 1.41 | 1.74 | 1.40 |
| 174 | 24.80 | O 97% | 1.05 | 1.34 | 1.68 | 1.36 |
| 175 | 24.94 | O 97% | 1.30 | 1.71 | 1.15 | 1.39 |
| 176 | 24.94 | O 100% | 1.30 | 1.71 | 1.15 | 1.39 |
| 177 | 25.37 | O 97% | 1.06 | 1.11 | 2.00 | 1.39 |
| 178 | 25.41 | O 97% | 0.73 | 1.53 | 1.88 | 1.38 |
| 179 | 25.50 | O 97% | 1.90 | 1.26 | 1.13 | 1.43 |
| 180 | 25.84 | O 96% | 0.90 | 1.28 | 1.95 | 1.38 |

Over the whole mesh, with the branches numbered by frequency at each wave vector:

| Branch | Range (THz) | Mean γ | Its standard deviation | Heat capacity at 300 K (k) | Mostly |
| --- | --- | --- | --- | --- | --- |
| 1 | 0.31 to 0.59 | 1.06 | 3.21 | 1.000 | Hg 50% |
| 2 | 0.36 to 0.71 | 1.35 | 1.47 | 0.999 | Tl 64% |
| 3 | 0.44 to 0.88 | 4.31 | 3.57 | 0.999 | Hg 42% |
| 4 | 0.53 to 0.92 | 5.30 | 2.90 | 0.999 | Hg 49% |
| 5 | 0.71 to 0.95 | 6.71 | 2.73 | 0.998 | Hg 50% |
| 6 | 0.78 to 0.99 | 7.12 | 2.32 | 0.998 | Hg 54% |
| 7 | 0.86 to 1.27 | 4.54 | 2.67 | 0.997 | Hg 36% |
| 8 | 0.90 to 1.30 | 3.92 | 2.03 | 0.997 | Hg 48% |
| 9 | 0.96 to 1.33 | 2.55 | 1.71 | 0.997 | Hg 40% |
| 10 | 1.09 to 1.38 | 2.53 | 1.16 | 0.996 | Hg 60% |
| 11 | 1.22 to 1.51 | 1.37 | 1.07 | 0.996 | Tl 40% |
| 12 | 1.35 to 1.55 | 1.18 | 0.58 | 0.995 | Tl 42% |
| 13 | 1.47 to 1.65 | 2.20 | 0.95 | 0.995 | Hg 46% |
| 14 | 1.53 to 1.70 | 2.34 | 0.82 | 0.994 | Hg 44% |
| 15 | 1.61 to 1.73 | 1.87 | 0.87 | 0.994 | Hg 55% |
| 16 | 1.68 to 1.78 | 1.93 | 0.78 | 0.994 | Hg 50% |
| 17 | 1.74 to 1.92 | 1.85 | 0.51 | 0.993 | Hg 48% |
| 18 | 1.78 to 1.98 | 2.09 | 0.41 | 0.993 | Hg 45% |
| 19 | 1.83 to 2.11 | 2.03 | 0.47 | 0.992 | Hg 38% |
| 20 | 1.87 to 2.36 | 1.66 | 0.49 | 0.990 | K 23% |
| 21 | 2.01 to 2.52 | 0.74 | 0.85 | 0.989 | Sb 37% |
| 22 | 2.13 to 2.59 | 0.78 | 0.75 | 0.987 | Sb 34% |
| 23 | 2.24 to 2.73 | 0.43 | 0.67 | 0.986 | Sb 39% |
| 24 | 2.49 to 2.83 | 0.54 | 0.54 | 0.985 | Sb 37% |
| 25 | 2.55 to 2.87 | 0.73 | 0.44 | 0.984 | Ag 34% |
| 26 | 2.69 to 2.90 | 0.86 | 0.27 | 0.983 | Ag 48% |
| 27 | 2.78 to 2.97 | 0.89 | 0.26 | 0.982 | Ag 50% |
| 28 | 2.84 to 3.08 | 0.73 | 0.38 | 0.982 | Ag 42% |
| 29 | 2.89 to 3.34 | 0.58 | 0.34 | 0.980 | Sb 33% |
| 30 | 3.04 to 3.41 | 0.60 | 0.39 | 0.978 | Sb 39% |
| 31 | 3.20 to 3.55 | 0.60 | 0.40 | 0.976 | Sb 39% |
| 32 | 3.36 to 3.59 | 0.63 | 0.41 | 0.974 | Sb 33% |
| 33 | 3.49 to 3.73 | 0.76 | 0.31 | 0.973 | Sb 33% |
| 34 | 3.57 to 3.83 | 0.70 | 0.32 | 0.972 | Sb 35% |
| 35 | 3.63 to 3.90 | 0.77 | 0.35 | 0.970 | K 35% |
| 36 | 3.75 to 3.99 | 0.61 | 0.28 | 0.969 | Sb 40% |
| 37 | 3.84 to 4.13 | 0.39 | 0.24 | 0.967 | Sb 48% |
| 38 | 3.92 to 4.22 | 0.43 | 0.21 | 0.965 | Sb 48% |
| 39 | 4.02 to 4.41 | 0.41 | 0.19 | 0.963 | Sb 49% |
| 40 | 4.13 to 4.46 | 0.42 | 0.16 | 0.961 | Sb 46% |
| 41 | 4.27 to 4.57 | 0.39 | 0.16 | 0.959 | Sb 46% |
| 42 | 4.44 to 4.67 | 0.38 | 0.23 | 0.957 | Sb 45% |
| 43 | 4.51 to 4.73 | 0.39 | 0.22 | 0.956 | Sb 43% |
| 44 | 4.56 to 4.79 | 0.45 | 0.23 | 0.954 | Sb 38% |
| 45 | 4.65 to 4.85 | 0.48 | 0.19 | 0.953 | Sb 38% |
| 46 | 4.70 to 4.93 | 0.56 | 0.26 | 0.952 | Hg 32% |
| 47 | 4.79 to 5.03 | 0.42 | 0.19 | 0.950 | Sb 37% |
| 48 | 4.90 to 5.10 | 0.41 | 0.18 | 0.948 | Sb 37% |
| 49 | 4.97 to 5.15 | 0.41 | 0.18 | 0.947 | Sb 36% |
| 50 | 5.10 to 5.25 | 0.40 | 0.17 | 0.945 | Sb 38% |
| 51 | 5.16 to 5.28 | 0.35 | 0.21 | 0.944 | Sb 39% |
| 52 | 5.24 to 5.41 | 0.32 | 0.16 | 0.942 | Sb 40% |
| 53 | 5.28 to 5.50 | 0.41 | 0.20 | 0.941 | Sb 40% |
| 54 | 5.37 to 5.55 | 0.49 | 0.24 | 0.939 | Sb 41% |
| 55 | 5.46 to 5.65 | 0.39 | 0.18 | 0.937 | Sb 41% |
| 56 | 5.54 to 5.72 | 0.43 | 0.14 | 0.935 | Sb 41% |
| 57 | 5.59 to 5.79 | 0.42 | 0.13 | 0.933 | Sb 40% |
| 58 | 5.65 to 5.88 | 0.44 | 0.15 | 0.932 | Sb 40% |
| 59 | 5.80 to 5.94 | 0.37 | 0.17 | 0.930 | O 43% |
| 60 | 5.85 to 5.98 | 0.41 | 0.16 | 0.928 | O 42% |
| 61 | 5.93 to 6.08 | 0.41 | 0.17 | 0.927 | O 44% |
| 62 | 5.97 to 6.20 | 0.36 | 0.18 | 0.925 | O 49% |
| 63 | 6.07 to 6.25 | 0.39 | 0.18 | 0.923 | O 48% |
| 64 | 6.12 to 6.32 | 0.43 | 0.13 | 0.922 | O 46% |
| 65 | 6.17 to 6.40 | 0.41 | 0.12 | 0.920 | O 50% |
| 66 | 6.31 to 6.46 | 0.46 | 0.14 | 0.917 | Sb 45% |
| 67 | 6.40 to 6.56 | 0.48 | 0.15 | 0.915 | Sb 45% |
| 68 | 6.46 to 6.61 | 0.45 | 0.15 | 0.913 | Sb 45% |
| 69 | 6.52 to 6.70 | 0.61 | 0.21 | 0.911 | O 45% |
| 70 | 6.60 to 6.81 | 0.56 | 0.12 | 0.909 | O 46% |
| 71 | 6.75 to 6.87 | 0.68 | 0.15 | 0.907 | O 45% |
| 72 | 6.81 to 6.98 | 0.67 | 0.11 | 0.904 | O 44% |
| 73 | 6.92 to 7.07 | 0.73 | 0.12 | 0.902 | O 45% |
| 74 | 6.97 to 7.14 | 0.74 | 0.15 | 0.900 | O 45% |
| 75 | 7.07 to 7.30 | 0.72 | 0.11 | 0.896 | O 45% |
| 76 | 7.19 to 7.45 | 0.68 | 0.10 | 0.893 | O 54% |
| 77 | 7.30 to 7.54 | 0.70 | 0.09 | 0.890 | O 59% |
| 78 | 7.35 to 7.62 | 0.72 | 0.08 | 0.888 | O 65% |
| 79 | 7.51 to 7.75 | 0.79 | 0.09 | 0.884 | O 68% |
| 80 | 7.54 to 7.84 | 0.82 | 0.11 | 0.882 | O 65% |
| 81 | 7.74 to 7.93 | 0.80 | 0.10 | 0.879 | O 66% |
| 82 | 7.86 to 7.98 | 0.73 | 0.10 | 0.876 | O 76% |
| 83 | 7.95 to 8.11 | 0.69 | 0.08 | 0.873 | O 75% |
| 84 | 8.04 to 8.28 | 0.66 | 0.09 | 0.871 | O 76% |
| 85 | 8.08 to 8.38 | 0.71 | 0.11 | 0.868 | O 74% |
| 86 | 8.16 to 8.43 | 0.68 | 0.07 | 0.865 | O 76% |
| 87 | 8.29 to 8.52 | 0.68 | 0.06 | 0.863 | O 78% |
| 88 | 8.37 to 8.57 | 0.71 | 0.08 | 0.860 | O 77% |
| 89 | 8.47 to 8.64 | 0.71 | 0.07 | 0.858 | O 74% |
| 90 | 8.50 to 8.72 | 0.76 | 0.09 | 0.855 | O 73% |
| 91 | 8.59 to 8.80 | 0.77 | 0.08 | 0.853 | O 75% |
| 92 | 8.68 to 8.87 | 0.77 | 0.06 | 0.851 | O 78% |
| 93 | 8.79 to 9.01 | 0.81 | 0.07 | 0.848 | O 74% |
| 94 | 8.84 to 9.04 | 0.83 | 0.06 | 0.846 | O 72% |
| 95 | 8.96 to 9.09 | 0.82 | 0.10 | 0.843 | O 70% |
| 96 | 9.05 to 9.19 | 0.81 | 0.08 | 0.840 | O 78% |
| 97 | 9.13 to 9.37 | 0.77 | 0.08 | 0.837 | O 71% |
| 98 | 9.23 to 9.45 | 0.72 | 0.08 | 0.833 | O 64% |
| 99 | 9.30 to 9.55 | 0.66 | 0.06 | 0.830 | O 67% |
| 100 | 9.41 to 9.66 | 0.72 | 0.08 | 0.826 | O 62% |
| 101 | 9.54 to 9.88 | 0.67 | 0.12 | 0.821 | O 67% |
| 102 | 9.61 to 10.02 | 0.70 | 0.11 | 0.818 | O 59% |
| 103 | 9.69 to 10.08 | 0.66 | 0.11 | 0.814 | O 65% |
| 104 | 9.92 to 10.29 | 0.52 | 0.10 | 0.809 | O 74% |
| 105 | 10.09 to 10.33 | 0.57 | 0.14 | 0.804 | O 72% |
| 106 | 10.22 to 10.60 | 0.49 | 0.13 | 0.799 | O 75% |
| 107 | 10.35 to 10.95 | 0.54 | 0.11 | 0.791 | O 78% |
| 108 | 10.44 to 10.99 | 0.43 | 0.15 | 0.788 | O 82% |
| 109 | 10.82 to 11.73 | 0.89 | 0.15 | 0.765 | O 88% |
| 110 | 11.13 to 11.89 | 0.94 | 0.15 | 0.755 | O 88% |
| 111 | 11.54 to 12.03 | 0.95 | 0.09 | 0.748 | O 89% |
| 112 | 11.67 to 12.05 | 0.99 | 0.10 | 0.745 | O 88% |
| 113 | 11.78 to 12.16 | 1.04 | 0.14 | 0.742 | O 87% |
| 114 | 11.82 to 12.25 | 1.03 | 0.09 | 0.739 | O 88% |
| 115 | 12.11 to 12.31 | 1.01 | 0.08 | 0.733 | O 88% |
| 116 | 12.22 to 12.41 | 1.01 | 0.06 | 0.731 | O 89% |
| 117 | 12.31 to 12.44 | 1.04 | 0.06 | 0.728 | O 88% |
| 118 | 12.36 to 12.58 | 1.02 | 0.06 | 0.725 | O 88% |
| 119 | 12.46 to 12.66 | 1.04 | 0.09 | 0.722 | O 86% |
| 120 | 12.54 to 12.73 | 1.03 | 0.07 | 0.719 | O 85% |
| 121 | 12.62 to 12.83 | 1.01 | 0.05 | 0.716 | O 87% |
| 122 | 12.72 to 12.86 | 1.00 | 0.04 | 0.714 | O 88% |
| 123 | 12.79 to 12.92 | 1.02 | 0.04 | 0.711 | O 87% |
| 124 | 12.85 to 13.05 | 0.99 | 0.05 | 0.708 | O 88% |
| 125 | 12.93 to 13.09 | 0.97 | 0.03 | 0.706 | O 88% |
| 126 | 13.01 to 13.16 | 1.00 | 0.04 | 0.703 | O 86% |
| 127 | 13.05 to 13.25 | 1.03 | 0.03 | 0.701 | O 85% |
| 128 | 13.12 to 13.31 | 1.02 | 0.04 | 0.698 | O 85% |
| 129 | 13.22 to 13.38 | 0.96 | 0.07 | 0.695 | O 90% |
| 130 | 13.31 to 13.45 | 0.96 | 0.05 | 0.692 | O 88% |
| 131 | 13.39 to 13.64 | 1.08 | 0.04 | 0.687 | O 79% |
| 132 | 13.44 to 13.77 | 1.08 | 0.04 | 0.683 | O 77% |
| 133 | 13.74 to 14.18 | 1.00 | 0.03 | 0.671 | O 81% |
| 134 | 13.95 to 14.51 | 1.03 | 0.03 | 0.661 | O 79% |
| 135 | 14.23 to 14.75 | 1.01 | 0.03 | 0.651 | O 79% |
| 136 | 14.43 to 14.84 | 0.91 | 0.08 | 0.641 | O 86% |
| 137 | 14.72 to 14.92 | 0.81 | 0.07 | 0.638 | O 93% |
| 138 | 14.84 to 15.06 | 0.86 | 0.05 | 0.634 | O 89% |
| 139 | 14.98 to 15.19 | 0.85 | 0.08 | 0.629 | O 90% |
| 140 | 15.09 to 15.25 | 0.85 | 0.08 | 0.626 | O 92% |
| 141 | 15.23 to 15.38 | 0.86 | 0.05 | 0.621 | O 91% |
| 142 | 15.31 to 15.49 | 0.84 | 0.05 | 0.617 | O 94% |
| 143 | 15.43 to 15.75 | 0.85 | 0.07 | 0.613 | O 95% |
| 144 | 15.51 to 15.87 | 0.82 | 0.03 | 0.609 | O 97% |
| 145 | 17.83 to 18.45 | 2.06 | 0.06 | 0.519 | O 99% |
| 146 | 18.02 to 18.57 | 2.02 | 0.04 | 0.513 | O 99% |
| 147 | 18.11 to 18.89 | 2.00 | 0.08 | 0.505 | O 99% |
| 148 | 18.32 to 18.99 | 1.98 | 0.07 | 0.499 | O 98% |
| 149 | 18.51 to 19.14 | 1.96 | 0.06 | 0.492 | O 98% |
| 150 | 18.91 to 19.37 | 1.92 | 0.05 | 0.484 | O 97% |
| 151 | 19.11 to 19.55 | 1.87 | 0.06 | 0.476 | O 97% |
| 152 | 19.22 to 19.83 | 1.84 | 0.04 | 0.468 | O 97% |
| 153 | 19.53 to 19.98 | 1.84 | 0.04 | 0.461 | O 97% |
| 154 | 19.78 to 20.27 | 1.79 | 0.04 | 0.452 | O 97% |
| 155 | 20.01 to 20.60 | 1.78 | 0.05 | 0.444 | O 97% |
| 156 | 20.28 to 20.85 | 1.76 | 0.05 | 0.437 | O 97% |
| 157 | 20.40 to 20.96 | 1.74 | 0.04 | 0.432 | O 97% |
| 158 | 20.61 to 21.06 | 1.72 | 0.04 | 0.426 | O 96% |
| 159 | 20.78 to 21.21 | 1.71 | 0.04 | 0.420 | O 96% |
| 160 | 21.13 to 21.75 | 1.70 | 0.03 | 0.410 | O 96% |
| 161 | 21.25 to 21.86 | 1.70 | 0.03 | 0.403 | O 96% |
| 162 | 21.45 to 22.05 | 1.68 | 0.03 | 0.397 | O 96% |
| 163 | 21.65 to 22.30 | 1.69 | 0.04 | 0.391 | O 96% |
| 164 | 21.85 to 22.43 | 1.70 | 0.04 | 0.385 | O 95% |
| 165 | 22.04 to 22.53 | 1.73 | 0.03 | 0.380 | O 95% |
| 166 | 22.18 to 22.75 | 1.74 | 0.03 | 0.374 | O 95% |
| 167 | 22.55 to 22.88 | 1.76 | 0.02 | 0.368 | O 95% |
| 168 | 22.71 to 22.98 | 1.76 | 0.02 | 0.364 | O 95% |
| 169 | 22.90 to 23.80 | 1.52 | 0.08 | 0.350 | O 93% |
| 170 | 23.39 to 24.18 | 1.47 | 0.04 | 0.336 | O 94% |
| 171 | 23.77 to 24.45 | 1.43 | 0.03 | 0.328 | O 94% |
| 172 | 24.36 to 24.77 | 1.38 | 0.02 | 0.315 | O 96% |
| 173 | 24.60 to 24.99 | 1.41 | 0.03 | 0.310 | O 96% |
| 174 | 24.80 to 25.11 | 1.41 | 0.02 | 0.306 | O 97% |
| 175 | 24.92 to 25.22 | 1.39 | 0.01 | 0.302 | O 98% |
| 176 | 24.95 to 25.28 | 1.39 | 0.02 | 0.300 | O 98% |
| 177 | 25.18 to 25.41 | 1.38 | 0.01 | 0.296 | O 97% |
| 178 | 25.40 to 25.49 | 1.40 | 0.01 | 0.292 | O 97% |
| 179 | 25.50 to 25.67 | 1.39 | 0.02 | 0.289 | O 97% |
| 180 | 25.62 to 25.84 | 1.38 | 0.00 | 0.285 | O 96% |

#### Expansion to first order

Warming at a fixed cell builds up a thermal pressure, positive in compression, whose slope with temperature is Σ c·γᵢ/V over the modes, where c is a mode's heat capacity. Letting the cell yield turns that into α = S·Σ c·γ/V. At 300 K, Cv = 2.3176 k per atom and V = 13.843 Å³ per atom, so Cv/V = 2.3115 MPa/K.

| Direction | γ, weighted by heat capacity | Thermal pressure's slope (MPa/K) | α (10⁻⁶/K) |
| --- | --- | --- | --- |
| xx | 0.872 | 2.015 | 2.80 |
| yy | 1.224 | 2.828 | 8.49 |
| zz | 1.215 | 2.807 | 7.09 |
| yz | 0.002 | 0.004 | 0.06 |
| xz | 0.092 | 0.213 | 2.21 |
| xy | −0.027 | −0.062 | −0.74 |

The first three add up to a volume coefficient of 18.4×10⁻⁶/K, and the shears are engineering strains. The tensor's principal values are 2.5, 7.4, 8.5×10⁻⁶/K. Zero-point motion alone swells the static cell by 0.63% in volume. The heat capacity at constant pressure adds T·V·α·C·α, which is 0.0151 k per atom at 300 K.

| T (K) | γ = αBV/Cv | α along a (10⁻⁶/K) | along b | along c | α volume | Volume over the static one (%) | Cp (J/(K mol of atoms)) |
| --- | --- | --- | --- | --- | --- | --- | --- |
| 30 | 2.529 | −0.72 | 3.53 | 2.74 | 5.33 | 0.639 | 2.420 |
| 40 | 2.140 | −0.73 | 4.02 | 3.21 | 6.36 | 0.645 | 3.414 |
| 50 | 1.854 | −0.69 | 4.37 | 3.55 | 7.14 | 0.652 | 4.423 |
| 75 | 1.443 | −0.42 | 5.05 | 4.21 | 8.70 | 0.672 | 6.920 |
| 100 | 1.257 | −0.02 | 5.59 | 4.75 | 10.08 | 0.695 | 9.209 |
| 125 | 1.168 | 0.40 | 6.08 | 5.23 | 11.40 | 0.722 | 11.217 |
| 150 | 1.123 | 0.83 | 6.53 | 5.67 | 12.65 | 0.752 | 12.957 |
| 200 | 1.092 | 1.62 | 7.32 | 6.45 | 14.95 | 0.821 | 15.757 |
| 250 | 1.090 | 2.28 | 7.97 | 7.09 | 16.86 | 0.901 | 17.841 |
| 300 | 1.094 | 2.80 | 8.49 | 7.59 | 18.38 | 0.989 | 19.394 |
| 350 | 1.100 | 3.20 | 8.88 | 7.98 | 19.56 | 1.084 | 20.560 |
| 400 | 1.105 | 3.51 | 9.19 | 8.28 | 20.47 | 1.184 | 21.446 |
| 450 | 1.110 | 3.75 | 9.43 | 8.51 | 21.17 | 1.289 | 22.130 |
| 500 | 1.113 | 3.93 | 9.62 | 8.69 | 21.72 | 1.396 | 22.668 |
| 600 | 1.118 | 4.19 | 9.88 | 8.95 | 22.51 | 1.617 | 23.450 |
| 700 | 1.122 | 4.36 | 10.06 | 9.12 | 23.02 | 1.845 | 23.984 |
| 800 | 1.124 | 4.48 | 10.17 | 9.23 | 23.37 | 2.077 | 24.372 |
| 900 | 1.126 | 4.56 | 10.26 | 9.32 | 23.62 | 2.312 | 24.669 |
| 1000 | 1.127 | 4.62 | 10.32 | 9.38 | 23.81 | 2.549 | 24.907 |

Under 30 K the mesh is too coarse for the few modes that count.

#### The quasi-harmonic approximation over volume

At each of these volumes the cell's shape and the atoms were relaxed in the static potential, and the phonons were calculated again. Energies are in meV per atom, the static one being measured from the static minimum.

| Change (%) | Volume (Å³/atom) | Static energy | Static pressure (GPa) | Lowest mode (THz) | Mean (THz) | Phonons' free energy at 0 K | 300 K | 600 K | 900 K | In the fit |
| --- | --- | --- | --- | --- | --- | --- | --- | --- | --- | --- |
| −3.5 | 13.358 | 7.78 | 5.320 | 0.33 | 10.760 | 66.75 | 31.03 | −64.80 | −197.28 | no |
| −2.0 | 13.566 | 2.47 | 2.913 | 0.33 | 10.580 | 65.64 | 29.57 | −67.06 | −200.45 | yes |
| −1.0 | 13.705 | 0.61 | 1.415 | 0.28 | 10.457 | 64.87 | 28.28 | −69.19 | −203.50 | yes |
| 0.0 | 13.843 | 0.00 | −0.001 | 0.30 | 10.338 | 64.13 | 27.23 | −70.87 | −205.88 | yes |
| 1.0 | 13.981 | 0.58 | −1.329 | 0.29 | 10.216 | 63.37 | 25.92 | −73.05 | −209.03 | yes |
| 2.0 | 14.120 | 2.27 | −2.585 | 0.31 | 10.105 | 62.69 | 25.06 | −74.37 | −210.88 | yes |
| 3.5 | 14.327 | 6.80 | −4.367 | 0.33i | 9.922 | 61.56 | 23.58 | −76.43 | −213.51 | no |
| 5.0 | 14.535 | 13.28 | −5.919 | 0.24 | 9.762 | 60.56 | 22.27 | −78.75 | −217.08 | no |
| 7.0 | 14.812 | 22.28 | −6.768 | 0.32 | 9.699 | 60.17 | 22.26 | −78.43 | −216.49 | no |
| 9.5 | 15.158 | 39.11 | −8.777 | 0.32 | 9.439 | 58.55 | 20.00 | −82.09 | −221.70 | no |

Modes that are imaginary or under 0.1 THz are left out of the sums, and take their entropy with them. So the fit uses the longest run of volumes round the static one in which a real lowest mode keeps a third of its frequency, the share that is left out changes by under 0.05%, the cell relaxed, and the results lie on smooth curves.

The static energy is fitted by a third-order Birch–Murnaghan curve, which gives the calculated pressures within 0.01 GPa, and the phonons' free energy by a parabola, which misses it at 300 K by at most 0.110 meV per atom. Their sum F is least at the equilibrium volume. There B = V·∂²F/∂V², α = (∂s/∂V)/B with s the entropy, and Cp = Cv + T·V·B·α².

| T (K) | Volume (Å³/atom) | B (GPa) | α volume (10⁻⁶/K) | The same to first order | Cp (J/(K mol of atoms)) |
| --- | --- | --- | --- | --- | --- |
| 0 | 13.9296 | 135.0 | 0.0 | 0.0 | 0.000 |
| 50 | 13.9318 | 135.6 | 5.6 | 7.1 | 4.446 |
| 75 | 13.9339 | 136.1 | 6.8 | 8.7 | 6.948 |
| 100 | 13.9365 | 136.7 | 8.0 | 10.1 | 9.243 |
| 125 | 13.9396 | 137.2 | 9.2 | 11.4 | 11.259 |
| 150 | 13.9429 | 137.7 | 10.3 | 12.7 | 13.004 |
| 200 | 13.9509 | 138.7 | 12.3 | 14.9 | 15.811 |
| 250 | 13.9601 | 139.6 | 14.0 | 16.9 | 17.892 |
| 300 | 13.9703 | 140.5 | 15.2 | 18.4 | 19.435 |
| 350 | 13.9812 | 141.4 | 16.1 | 19.6 | 20.585 |
| 400 | 13.9927 | 142.3 | 16.7 | 20.5 | 21.452 |
| 450 | 14.0045 | 143.2 | 17.0 | 21.2 | 22.116 |
| 500 | 14.0165 | 144.0 | 17.3 | 21.7 | 22.632 |
| 600 | 14.0409 | 145.8 | 17.4 | 22.5 | 23.367 |
| 700 | 14.0654 | 147.6 | 17.3 | 23.0 | 23.852 |
| 800 | 14.0896 | 149.5 | 17.1 | 23.4 | 24.189 |
| 900 | 14.1134 | 151.4 | 16.7 | 23.6 | 24.431 |

By 1000 K the least free energy has left the volumes in the fit, and no value is given.

#### Error bars

The first-order calculation was repeated with a supercell of 1380 atoms, a mesh of 6×4×4 and strains of ±1.0%. Its lowest mode is 0.33 THz. At 300 K the two runs give the following.

| Run | α along a (10⁻⁶/K) | along b | along c | α volume | γ = αBV/Cv | Static B (GPa) | Cp (J/(K mol of atoms)) | Entropy (J/(K mol of atoms)) |
| --- | --- | --- | --- | --- | --- | --- | --- | --- |
| Main | 2.80 | 8.49 | 7.59 | 18.38 | 1.09 | 137.59 | 19.39 | 23.49 |
| Repeated | 3.33 | 6.82 | 8.46 | 19.11 | 1.14 | 137.40 | 19.40 | 23.49 |

The fit over volume was repeated without an outer volume.

| Fit | B (GPa) | α volume (10⁻⁶/K) |
| --- | --- | --- |
| All volumes | 140.53 | 15.20 |
| Without the smallest | 141.63 | 15.03 |

The potential was tested against r²SCAN+rVV10 in a cell of 60 atoms of ordering F1-26, at rest and with every atom moved at random by about 0.06 Å along each axis, one way and then the opposite way. The part of the forces that changes sign is harmonic, and the part that keeps its sign is anharmonic.

| Part | DFT's rms force (eV/Å) | The potential's over DFT's, by least squares | Rms miss |
| --- | --- | --- | --- |
| Harmonic | 1.3397 | 0.99 | 3% |
| Anharmonic | 0.3099 | 0.99 | 2% |

Scaling each set of constants to match DFT gives a further row. The expansion goes as the cubic constants over the square of the harmonic ones, γ as their plain ratio, B as the harmonic ones, and the entropy as −1.5R times their logarithm.

| Value | Source | Arithmetic | Change |
| --- | --- | --- | --- |
| Volume expansion, first order (10⁻⁶/K) | supercell, mesh and strain | 19.11 − 18.38 | 0.73 |
| Volume expansion, first order (10⁻⁶/K) | the two theories | 15.20 − 18.38 | −3.18 |
| Volume expansion, first order (10⁻⁶/K) | the overall force ratio to DFT | 18.38 × (0.99²/0.99 − 1) | −0.18 |
| Volume expansion, quasi-harmonic over volume (10⁻⁶/K) | the two theories | 18.38 − 15.20 | 3.18 |
| Volume expansion, quasi-harmonic over volume (10⁻⁶/K) | the fit's range | 15.03 − 15.20 | −0.17 |
| Volume expansion, quasi-harmonic over volume (10⁻⁶/K) | the overall force ratio to DFT | 15.20 × (0.99²/0.99 − 1) | −0.15 |
| Grüneisen parameter, αBV/Cv | supercell, mesh and strain | 1.14 − 1.09 | 0.05 |
| Grüneisen parameter, αBV/Cv | the two theories | −3.18 × 0.0595, which is BV/Cv in 10⁶ K | −0.19 |
| Grüneisen parameter, αBV/Cv | the overall force ratio to DFT | 1.09 × (0.99/0.99 − 1) | 0.00 |
| Cp (J/(K mol of atoms)) | supercell, mesh and strain | 19.40 − 19.39 | 0.01 |
| Cp (J/(K mol of atoms)) | the expansion's bar | 2 × 3.27/18.38 × 0.13, which is Cp − Cv | 0.05 |
| Vibrational entropy (J/(K mol of atoms)) | supercell, mesh and strain | 23.49 − 23.49 | 0.00 |
| Vibrational entropy (J/(K mol of atoms)) | the overall force ratio to DFT | 1.5R × ln 0.99 | −0.13 |
| Static bulk modulus (GPa) | supercell, mesh and strain | 137.40 − 137.59 | −0.19 |
| Static bulk modulus (GPa) | the overall force ratio to DFT | 137.59 × (1/0.99 − 1) | 1.39 |
| Bulk modulus, quasi-harmonic over volume (GPa) | the fit's range | 141.63 − 140.53 | 1.10 |
| Bulk modulus, quasi-harmonic over volume (GPa) | the overall force ratio to DFT | 140.53 × (1/0.99 − 1) | 1.42 |

A value's bar is the root of the sum of the squares of its changes, and at least one in the last place that is printed.

### The polymorph's values

| At 300 K | Value | Error bar | The bar covers | Spread among orderings |
| --- | --- | --- | --- | --- |
| Volume expansion, first order (10⁻⁶/K) | 18.0 | ±3.7 | supercell, mesh and strain; the two theories; the overall force ratio to DFT | 0.3 |
| Volume expansion, quasi-harmonic over volume (10⁻⁶/K) | 14.4 | ±3.7 | the two theories; the fit's range; the overall force ratio to DFT | 0.5 |
| Grüneisen parameter, αBV/Cv | 1.07 | ±0.22 | supercell, mesh and strain; the two theories; the overall force ratio to DFT | 0.02 |
| Cp (J/(K mol of atoms)) | 19.38 | ±0.05 | supercell, mesh and strain; the expansion's bar | 0.01 |
| Vibrational entropy (J/(K mol of atoms)) | 23.27 | ±0.13 | supercell, mesh and strain; the overall force ratio to DFT | 0.14 |
| Static bulk modulus (GPa) | 137.6 | ±1.4 | supercell, mesh and strain; the overall force ratio to DFT | 0.0 |
| Bulk modulus, quasi-harmonic over volume (GPa) | 137.8 | ±2.5 | the fit's range; the overall force ratio to DFT | 1.7 |
| Cp (J/(g K)) | 0.321 | ±0.001 | supercell, mesh and strain; the expansion's bar | 0.000 |
| Debye temperature of the hot limit, from the mean square frequency (K) | 776 | not calculated | nothing | 0 |

The linear expansion of ordering F1-1 at 300 K, to first order and in 10⁻⁶/K, is:

| Run | Along a | Along b | Along c | Least principal value | Middle | Greatest |
| --- | --- | --- | --- | --- | --- | --- |
| Main | 4.2 | 6.2 | 6.6 | 3.7 | 6.4 | 7.7 |
| Repeated with other settings | 3.7 | 6.2 | 6.0 | 3.2 | 6.3 | 7.2 |

As a test, six supercells were drawn from the harmonic phonons' own distribution of displacements, with zero-point motion. This is the rms force that the harmonic constants miss in them, as a share of the whole, at the first of 100, 300 and 600 K where it passes 40%. The test's supercell is smaller than the phonons', and has harmonic constants of its own. A large share need not shift an element's mean frequency much.

| T (K) | All atoms of ordering F1-1 | O | K | Ag | Sb | Hg | Tl |
| --- | --- | --- | --- | --- | --- | --- | --- |
| 300 | 23% | 20% | 25% | 53% | 21% | 54% | 40% |

| T (K) | All atoms of ordering F1-26 | Hg | Ag | Sb | O | K | Tl |
| --- | --- | --- | --- | --- | --- | --- | --- |
| 300 | 23% | 55% | 55% | 21% | 20% | 28% | 52% |

Each error bar is the weighted mean of the orderings' own. No bar covers anharmonicity beyond the quasi-harmonic level or the functional's error. The test against DFT enters only as overall ratios of the forces in a fixed cell, and strains nothing, so the potential's error can be far over these bars, most of all in the bulk modulus. Even at 100 K the two routes give 9.4 and 6.4 × 10⁻⁶/K for ordering F1-1, so their difference may be partly numerical. For Hg in ordering F1-1 54% of the rms force isn't harmonic at 300 K, so that element's motion is rough from there. For Hg in ordering F1-26 55% of the rms force isn't harmonic at 300 K, so that element's motion is rough from there. No separate long-range electric term is added to the phonons, so the splitting of longitudinal from transverse optical modes is missing at Γ and rough near it. Values above room temperature assume that the phase survives.

The route over volume fits a parabola to the phonons' free energy and entropy. On the same volumes, other polynomials give:

| T (K) | Fit | Volume expansion (10⁻⁶/K) | Bulk modulus (GPa) |
| --- | --- | --- | --- |
| 900 | Parabola, as above | 16.8 | 144.5 |
| 900 | Cubic | 14.8 | 169.6 |
| 900 | Quartic | 13.1 | 272.7 |



The quasi-harmonic bulk modulus rises on warming here, which is suspect. The scan over volume keeps the shape of least static energy at each volume, and not that of least free energy. In another structure, where that was tested by freeing all six strains, it had left the expansion above 300 K too low. So the quasi-harmonic values are rough, most of all when hot.

## Local structure and the atoms' vibrations of polymorph F1

The phonons here are calculated in the learned interatomic potential that was used for the structure search.

Total scattering and X-ray absorption fine structure see distances between atoms, blurred by vibration. Neighbours tend to move together, so the blur is less than their separate motions would give. For two atoms joined by the unit vector d, the mean square relative displacement is σ² = d·U₁·d + d·U₂·d − 2⟨(d·u₁)(d·u₂)⟩, where U is an atom's own mean square displacement and the last term is summed over all the phonons with their phases.

Polymorph F1 is an ensemble of orderings. This covers ordering F1-1 (P1, 60 atoms) and ordering F1-26 (P1, 60 atoms), which stand for 70% and 29% of its weight at 300 K, each for itself and for any uncalculated orderings that are assigned to it.

### Ordering F1-1

The phonons are the learned potential's, from a supercell of 2880 atoms and a mesh of 8×6×6 wave vectors. Distances are those of its static structure, with no thermal expansion.

#### Near contacts

Each row is a set of contacts that symmetry makes equal, in the first shell of its two elements. Two elements are listed if their shortest distance is within 1.25 times the larger of their nearest-neighbour distances. A shell ends at the widest gap in their distances that begins within 1.35 times the shortest. σ² is in Å². The last column is the share of the two atoms' separate motion at 300 K that their moving together removes.

| Pair | Length (Å) | In the primitive cell | σ² at 20 K | σ² at 100 K | σ² at 200 K | σ² at 300 K | σ² at 450 K | σ² at 600 K | Correlation |
| --- | --- | --- | --- | --- | --- | --- | --- | --- | --- |
| K–O | 2.557 | 1 | 0.0046 | 0.0050 | 0.0064 | 0.0083 | 0.0115 | 0.0149 | 42% |
| K–O | 2.559 | 1 | 0.0046 | 0.0049 | 0.0063 | 0.0082 | 0.0114 | 0.0148 | 42% |
| K–O | 2.569 | 1 | 0.0046 | 0.0050 | 0.0064 | 0.0083 | 0.0115 | 0.0148 | 41% |
| K–O | 2.579 | 1 | 0.0047 | 0.0051 | 0.0065 | 0.0085 | 0.0119 | 0.0154 | 40% |
| K–O | 2.593 | 1 | 0.0049 | 0.0053 | 0.0069 | 0.0090 | 0.0126 | 0.0164 | 39% |
| K–O | 2.594 | 1 | 0.0049 | 0.0053 | 0.0069 | 0.0091 | 0.0128 | 0.0166 | 38% |
| K–O | 2.621 | 1 | 0.0052 | 0.0057 | 0.0077 | 0.0102 | 0.0144 | 0.0188 | 40% |
| K–O | 2.622 | 1 | 0.0052 | 0.0057 | 0.0076 | 0.0101 | 0.0143 | 0.0186 | 39% |
| K–O | 2.626 | 1 | 0.0049 | 0.0053 | 0.0069 | 0.0091 | 0.0127 | 0.0165 | 37% |
| K–O | 2.631 | 1 | 0.0049 | 0.0053 | 0.0070 | 0.0092 | 0.0128 | 0.0166 | 36% |
| K–O | 2.645 | 1 | 0.0050 | 0.0055 | 0.0073 | 0.0097 | 0.0136 | 0.0177 | 33% |
| K–O | 2.654 | 1 | 0.0055 | 0.0064 | 0.0089 | 0.0120 | 0.0171 | 0.0223 | 36% |
| K–O | 2.657 | 1 | 0.0051 | 0.0056 | 0.0075 | 0.0100 | 0.0141 | 0.0183 | 32% |
| K–O | 2.660 | 1 | 0.0055 | 0.0063 | 0.0086 | 0.0116 | 0.0165 | 0.0215 | 34% |
| K–O | 2.677 | 1 | 0.0053 | 0.0058 | 0.0078 | 0.0104 | 0.0147 | 0.0191 | 29% |
| K–O | 2.684 | 1 | 0.0053 | 0.0059 | 0.0079 | 0.0106 | 0.0150 | 0.0196 | 28% |
| K–O | 2.685 | 1 | 0.0056 | 0.0066 | 0.0094 | 0.0127 | 0.0181 | 0.0237 | 32% |
| K–O | 2.691 | 1 | 0.0055 | 0.0064 | 0.0089 | 0.0121 | 0.0172 | 0.0225 | 30% |
| K–O | 2.715 | 1 | 0.0058 | 0.0069 | 0.0100 | 0.0136 | 0.0195 | 0.0256 | 27% |
| K–O | 2.720 | 1 | 0.0059 | 0.0072 | 0.0104 | 0.0143 | 0.0205 | 0.0269 | 29% |
| K–O | 2.729 | 1 | 0.0060 | 0.0073 | 0.0106 | 0.0145 | 0.0208 | 0.0273 | 26% |
| K–O | 2.730 | 1 | 0.0060 | 0.0073 | 0.0106 | 0.0146 | 0.0209 | 0.0275 | 28% |
| K–O | 2.750 | 1 | 0.0061 | 0.0074 | 0.0109 | 0.0150 | 0.0216 | 0.0284 | 21% |
| K–O | 2.782 | 1 | 0.0064 | 0.0081 | 0.0120 | 0.0167 | 0.0242 | 0.0318 | 18% |
| Ag–O | 2.466 | 1 | 0.0047 | 0.0061 | 0.0092 | 0.0127 | 0.0183 | 0.0240 | 38% |
| Ag–O | 2.510 | 1 | 0.0053 | 0.0075 | 0.0118 | 0.0166 | 0.0241 | 0.0317 | 27% |
| Ag–O | 2.511 | 1 | 0.0052 | 0.0074 | 0.0117 | 0.0165 | 0.0240 | 0.0317 | 33% |
| Ag–O | 2.530 | 1 | 0.0056 | 0.0087 | 0.0142 | 0.0203 | 0.0297 | 0.0392 | 21% |
| Ag–O | 2.551 | 1 | 0.0056 | 0.0089 | 0.0146 | 0.0208 | 0.0305 | 0.0402 | 20% |
| Ag–O | 2.616 | 1 | 0.0067 | 0.0131 | 0.0231 | 0.0335 | 0.0495 | 0.0656 | 9% |
| Ag–O | 2.622 | 1 | 0.0058 | 0.0092 | 0.0153 | 0.0218 | 0.0320 | 0.0422 | 10% |
| Ag–O | 2.630 | 1 | 0.0071 | 0.0144 | 0.0256 | 0.0372 | 0.0551 | 0.0731 | 10% |
| Ag–O | 2.696 | 1 | 0.0064 | 0.0116 | 0.0200 | 0.0289 | 0.0425 | 0.0563 | 2% |
| Ag–O | 2.715 | 1 | 0.0064 | 0.0104 | 0.0175 | 0.0252 | 0.0370 | 0.0489 | 6% |
| Ag–O | 2.731 | 1 | 0.0061 | 0.0099 | 0.0166 | 0.0238 | 0.0349 | 0.0462 | 1% |
| Ag–O | 2.818 | 1 | 0.0063 | 0.0097 | 0.0161 | 0.0231 | 0.0338 | 0.0448 | 5% |
| Sb–O | 1.937 | 1 | 0.0018 | 0.0018 | 0.0019 | 0.0022 | 0.0026 | 0.0032 | 70% |
| Sb–O | 1.938 | 1 | 0.0018 | 0.0019 | 0.0020 | 0.0022 | 0.0027 | 0.0033 | 70% |
| Sb–O | 1.938 | 1 | 0.0018 | 0.0018 | 0.0019 | 0.0021 | 0.0026 | 0.0031 | 67% |
| Sb–O | 1.942 | 1 | 0.0018 | 0.0018 | 0.0020 | 0.0022 | 0.0027 | 0.0032 | 67% |
| Sb–O | 1.946 | 1 | 0.0018 | 0.0019 | 0.0020 | 0.0022 | 0.0026 | 0.0032 | 67% |
| Sb–O | 1.948 | 1 | 0.0019 | 0.0019 | 0.0020 | 0.0023 | 0.0028 | 0.0034 | 66% |
| Sb–O | 1.949 | 1 | 0.0019 | 0.0019 | 0.0020 | 0.0023 | 0.0028 | 0.0034 | 67% |
| Sb–O | 1.949 | 1 | 0.0019 | 0.0019 | 0.0020 | 0.0022 | 0.0027 | 0.0033 | 66% |
| Sb–O | 1.949 | 1 | 0.0018 | 0.0019 | 0.0020 | 0.0022 | 0.0027 | 0.0033 | 68% |
| Sb–O | 1.951 | 1 | 0.0019 | 0.0019 | 0.0020 | 0.0023 | 0.0028 | 0.0033 | 66% |
| Sb–O | 1.953 | 1 | 0.0019 | 0.0019 | 0.0020 | 0.0023 | 0.0028 | 0.0034 | 66% |
| Sb–O | 1.955 | 1 | 0.0019 | 0.0019 | 0.0021 | 0.0023 | 0.0028 | 0.0035 | 65% |
| Sb–O | 1.956 | 1 | 0.0019 | 0.0019 | 0.0021 | 0.0023 | 0.0029 | 0.0035 | 66% |
| Sb–O | 1.956 | 1 | 0.0019 | 0.0019 | 0.0021 | 0.0023 | 0.0028 | 0.0034 | 65% |
| Sb–O | 1.957 | 1 | 0.0019 | 0.0019 | 0.0021 | 0.0023 | 0.0028 | 0.0034 | 65% |
| Sb–O | 1.957 | 1 | 0.0019 | 0.0019 | 0.0021 | 0.0023 | 0.0029 | 0.0035 | 67% |
| Sb–O | 1.957 | 1 | 0.0019 | 0.0019 | 0.0021 | 0.0023 | 0.0029 | 0.0035 | 65% |
| Sb–O | 1.958 | 1 | 0.0019 | 0.0019 | 0.0021 | 0.0024 | 0.0029 | 0.0036 | 67% |
| Sb–O | 1.960 | 1 | 0.0019 | 0.0019 | 0.0021 | 0.0024 | 0.0029 | 0.0036 | 66% |
| Sb–O | 1.961 | 1 | 0.0019 | 0.0019 | 0.0021 | 0.0023 | 0.0029 | 0.0035 | 65% |
| Sb–O | 1.962 | 1 | 0.0019 | 0.0019 | 0.0021 | 0.0024 | 0.0029 | 0.0035 | 64% |
| Sb–O | 1.962 | 1 | 0.0019 | 0.0019 | 0.0021 | 0.0023 | 0.0029 | 0.0035 | 64% |
| Sb–O | 1.963 | 1 | 0.0019 | 0.0019 | 0.0020 | 0.0023 | 0.0028 | 0.0033 | 63% |
| Sb–O | 1.963 | 1 | 0.0019 | 0.0020 | 0.0021 | 0.0024 | 0.0029 | 0.0036 | 63% |
| Sb–O | 1.964 | 1 | 0.0019 | 0.0019 | 0.0021 | 0.0024 | 0.0029 | 0.0036 | 64% |
| Sb–O | 1.965 | 1 | 0.0019 | 0.0019 | 0.0021 | 0.0024 | 0.0029 | 0.0035 | 63% |
| Sb–O | 1.965 | 1 | 0.0019 | 0.0020 | 0.0021 | 0.0024 | 0.0029 | 0.0035 | 66% |
| Sb–O | 1.966 | 1 | 0.0019 | 0.0020 | 0.0021 | 0.0024 | 0.0029 | 0.0036 | 64% |
| Sb–O | 1.966 | 1 | 0.0019 | 0.0020 | 0.0021 | 0.0024 | 0.0030 | 0.0037 | 64% |
| Sb–O | 1.967 | 1 | 0.0019 | 0.0020 | 0.0021 | 0.0024 | 0.0030 | 0.0036 | 63% |
| Sb–O | 1.968 | 1 | 0.0020 | 0.0020 | 0.0022 | 0.0025 | 0.0031 | 0.0038 | 65% |
| Sb–O | 1.968 | 1 | 0.0019 | 0.0020 | 0.0021 | 0.0024 | 0.0030 | 0.0036 | 65% |
| Sb–O | 1.969 | 1 | 0.0019 | 0.0020 | 0.0021 | 0.0024 | 0.0030 | 0.0037 | 63% |
| Sb–O | 1.970 | 1 | 0.0020 | 0.0020 | 0.0022 | 0.0025 | 0.0030 | 0.0037 | 64% |
| Sb–O | 1.971 | 1 | 0.0020 | 0.0020 | 0.0022 | 0.0025 | 0.0031 | 0.0038 | 63% |
| Sb–O | 1.971 | 1 | 0.0020 | 0.0020 | 0.0022 | 0.0025 | 0.0032 | 0.0039 | 65% |
| Sb–O | 1.971 | 1 | 0.0020 | 0.0020 | 0.0022 | 0.0025 | 0.0031 | 0.0038 | 65% |
| Sb–O | 1.971 | 1 | 0.0019 | 0.0020 | 0.0021 | 0.0024 | 0.0030 | 0.0036 | 63% |
| Sb–O | 1.971 | 1 | 0.0019 | 0.0019 | 0.0021 | 0.0023 | 0.0028 | 0.0034 | 62% |
| Sb–O | 1.971 | 1 | 0.0020 | 0.0020 | 0.0021 | 0.0024 | 0.0030 | 0.0036 | 63% |
| Sb–O | 1.972 | 1 | 0.0020 | 0.0020 | 0.0022 | 0.0025 | 0.0031 | 0.0039 | 64% |
| Sb–O | 1.972 | 1 | 0.0020 | 0.0020 | 0.0022 | 0.0024 | 0.0030 | 0.0037 | 64% |
| Sb–O | 1.972 | 1 | 0.0020 | 0.0020 | 0.0022 | 0.0025 | 0.0031 | 0.0038 | 63% |
| Sb–O | 1.973 | 1 | 0.0020 | 0.0020 | 0.0022 | 0.0025 | 0.0031 | 0.0038 | 62% |
| Sb–O | 1.973 | 1 | 0.0020 | 0.0020 | 0.0022 | 0.0025 | 0.0031 | 0.0038 | 62% |
| Sb–O | 1.973 | 1 | 0.0020 | 0.0020 | 0.0021 | 0.0024 | 0.0029 | 0.0036 | 62% |
| Sb–O | 1.973 | 1 | 0.0020 | 0.0020 | 0.0022 | 0.0025 | 0.0031 | 0.0038 | 62% |
| Sb–O | 1.974 | 1 | 0.0020 | 0.0020 | 0.0022 | 0.0025 | 0.0030 | 0.0037 | 64% |
| Sb–O | 1.974 | 1 | 0.0020 | 0.0020 | 0.0021 | 0.0024 | 0.0029 | 0.0036 | 62% |
| Sb–O | 1.975 | 1 | 0.0020 | 0.0020 | 0.0022 | 0.0026 | 0.0032 | 0.0039 | 63% |
| Sb–O | 1.975 | 1 | 0.0020 | 0.0020 | 0.0022 | 0.0024 | 0.0030 | 0.0037 | 65% |
| Sb–O | 1.976 | 1 | 0.0020 | 0.0021 | 0.0023 | 0.0027 | 0.0033 | 0.0041 | 62% |
| Sb–O | 1.976 | 1 | 0.0020 | 0.0021 | 0.0023 | 0.0027 | 0.0033 | 0.0041 | 62% |
| Sb–O | 1.976 | 1 | 0.0019 | 0.0020 | 0.0022 | 0.0025 | 0.0031 | 0.0038 | 64% |
| Sb–O | 1.976 | 1 | 0.0020 | 0.0021 | 0.0023 | 0.0026 | 0.0033 | 0.0040 | 61% |
| Sb–O | 1.976 | 1 | 0.0020 | 0.0021 | 0.0022 | 0.0026 | 0.0032 | 0.0039 | 63% |
| Sb–O | 1.977 | 1 | 0.0020 | 0.0020 | 0.0022 | 0.0025 | 0.0032 | 0.0039 | 63% |
| Sb–O | 1.980 | 1 | 0.0020 | 0.0021 | 0.0023 | 0.0026 | 0.0032 | 0.0040 | 63% |
| Sb–O | 1.980 | 1 | 0.0020 | 0.0021 | 0.0022 | 0.0026 | 0.0032 | 0.0039 | 62% |
| Sb–O | 1.981 | 1 | 0.0020 | 0.0021 | 0.0023 | 0.0027 | 0.0034 | 0.0041 | 59% |
| Sb–O | 1.982 | 1 | 0.0020 | 0.0021 | 0.0023 | 0.0026 | 0.0032 | 0.0040 | 62% |
| Sb–O | 1.985 | 1 | 0.0020 | 0.0021 | 0.0023 | 0.0026 | 0.0033 | 0.0040 | 62% |
| Sb–O | 1.986 | 1 | 0.0020 | 0.0021 | 0.0023 | 0.0026 | 0.0033 | 0.0040 | 65% |
| Sb–O | 1.990 | 1 | 0.0021 | 0.0021 | 0.0023 | 0.0026 | 0.0033 | 0.0041 | 61% |
| Sb–O | 1.993 | 1 | 0.0021 | 0.0021 | 0.0023 | 0.0027 | 0.0033 | 0.0041 | 61% |
| Sb–O | 1.998 | 1 | 0.0021 | 0.0022 | 0.0024 | 0.0027 | 0.0035 | 0.0043 | 61% |
| Sb–O | 2.017 | 1 | 0.0022 | 0.0023 | 0.0026 | 0.0030 | 0.0038 | 0.0048 | 57% |
| Sb–O | 2.019 | 1 | 0.0023 | 0.0024 | 0.0027 | 0.0032 | 0.0041 | 0.0051 | 57% |
| Sb–O | 2.020 | 1 | 0.0022 | 0.0023 | 0.0026 | 0.0030 | 0.0039 | 0.0049 | 56% |
| Sb–O | 2.020 | 1 | 0.0022 | 0.0023 | 0.0026 | 0.0030 | 0.0039 | 0.0048 | 57% |
| Sb–O | 2.025 | 1 | 0.0023 | 0.0023 | 0.0026 | 0.0031 | 0.0040 | 0.0050 | 56% |
| Sb–O | 2.027 | 1 | 0.0023 | 0.0023 | 0.0026 | 0.0031 | 0.0040 | 0.0050 | 57% |
| Hg–O | 2.334 | 1 | 0.0038 | 0.0046 | 0.0065 | 0.0088 | 0.0124 | 0.0162 | 36% |
| Hg–O | 2.356 | 1 | 0.0040 | 0.0050 | 0.0072 | 0.0098 | 0.0140 | 0.0183 | 31% |
| Hg–O | 2.373 | 1 | 0.0042 | 0.0058 | 0.0087 | 0.0121 | 0.0175 | 0.0230 | 38% |
| Hg–O | 2.428 | 1 | 0.0042 | 0.0068 | 0.0109 | 0.0154 | 0.0225 | 0.0296 | 34% |
| Hg–O | 2.440 | 1 | 0.0043 | 0.0069 | 0.0111 | 0.0157 | 0.0228 | 0.0301 | 30% |
| Hg–O | 2.458 | 1 | 0.0045 | 0.0074 | 0.0120 | 0.0171 | 0.0249 | 0.0328 | 31% |
| Hg–O | 2.475 | 1 | 0.0045 | 0.0075 | 0.0123 | 0.0175 | 0.0255 | 0.0337 | 30% |
| Hg–O | 2.494 | 1 | 0.0046 | 0.0079 | 0.0131 | 0.0187 | 0.0274 | 0.0362 | 26% |
| Hg–O | 2.503 | 1 | 0.0053 | 0.0107 | 0.0186 | 0.0270 | 0.0398 | 0.0527 | 23% |
| Hg–O | 2.519 | 1 | 0.0046 | 0.0075 | 0.0124 | 0.0176 | 0.0257 | 0.0340 | 24% |
| Hg–O | 2.557 | 1 | 0.0065 | 0.0161 | 0.0295 | 0.0432 | 0.0641 | 0.0852 | 12% |
| Hg–O | 2.659 | 1 | 0.0067 | 0.0168 | 0.0307 | 0.0451 | 0.0670 | 0.0890 | 14% |
| Hg–O | 2.685 | 1 | 0.0081 | 0.0197 | 0.0363 | 0.0535 | 0.0795 | 0.1056 | −25% |
| Tl–O | 2.492 | 1 | 0.0039 | 0.0054 | 0.0083 | 0.0114 | 0.0165 | 0.0216 | 45% |
| Tl–O | 2.541 | 1 | 0.0041 | 0.0061 | 0.0096 | 0.0134 | 0.0194 | 0.0255 | 39% |
| Tl–O | 2.674 | 1 | 0.0048 | 0.0080 | 0.0132 | 0.0189 | 0.0276 | 0.0365 | 25% |
| Tl–O | 2.716 | 1 | 0.0050 | 0.0087 | 0.0147 | 0.0210 | 0.0308 | 0.0407 | 24% |
| Tl–O | 2.731 | 1 | 0.0049 | 0.0085 | 0.0142 | 0.0203 | 0.0297 | 0.0392 | 21% |
| Tl–O | 2.773 | 1 | 0.0065 | 0.0118 | 0.0204 | 0.0295 | 0.0436 | 0.0578 | 0% |
| Tl–O | 2.787 | 1 | 0.0051 | 0.0089 | 0.0150 | 0.0215 | 0.0316 | 0.0417 | 20% |
| Tl–O | 2.789 | 1 | 0.0065 | 0.0116 | 0.0201 | 0.0291 | 0.0429 | 0.0568 | −2% |
| Tl–O | 2.825 | 1 | 0.0062 | 0.0111 | 0.0191 | 0.0276 | 0.0407 | 0.0539 | 0% |
| Tl–O | 2.827 | 1 | 0.0062 | 0.0110 | 0.0188 | 0.0272 | 0.0401 | 0.0532 | −1% |
| Tl–O | 2.969 | 1 | 0.0062 | 0.0109 | 0.0187 | 0.0270 | 0.0398 | 0.0527 | −3% |
| Tl–O | 3.057 | 1 | 0.0066 | 0.0119 | 0.0207 | 0.0300 | 0.0442 | 0.0587 | −4% |
| K–K | 3.125 | 1 | 0.0058 | 0.0082 | 0.0136 | 0.0196 | 0.0288 | 0.0382 | 63% |
| K–K | 3.138 | 1 | 0.0059 | 0.0085 | 0.0141 | 0.0204 | 0.0300 | 0.0398 | 64% |
| Ag–Hg | 2.789 | 1 | 0.0024 | 0.0046 | 0.0084 | 0.0124 | 0.0184 | 0.0244 | 65% |
| Ag–Hg | 2.826 | 1 | 0.0028 | 0.0055 | 0.0102 | 0.0151 | 0.0225 | 0.0300 | 69% |
| Ag–Hg | 2.875 | 1 | 0.0029 | 0.0060 | 0.0111 | 0.0165 | 0.0245 | 0.0326 | 79% |
| Ag–Hg | 2.911 | 1 | 0.0034 | 0.0077 | 0.0146 | 0.0217 | 0.0324 | 0.0431 | 64% |
| Ag–Hg | 2.941 | 1 | 0.0031 | 0.0072 | 0.0136 | 0.0201 | 0.0300 | 0.0400 | 52% |
| Ag–Hg | 2.994 | 1 | 0.0037 | 0.0091 | 0.0174 | 0.0258 | 0.0385 | 0.0513 | 51% |
| Tl–Ag | 3.037 | 1 | 0.0038 | 0.0094 | 0.0179 | 0.0266 | 0.0398 | 0.0530 | 47% |
| Hg–Hg | 2.559 | 1 | 0.0009 | 0.0012 | 0.0018 | 0.0025 | 0.0037 | 0.0048 | 77% |
| Hg–Hg | 2.657 | 1 | 0.0012 | 0.0019 | 0.0032 | 0.0046 | 0.0068 | 0.0090 | 78% |
| Hg–Hg | 3.342 | 1 | 0.0031 | 0.0086 | 0.0166 | 0.0247 | 0.0370 | 0.0492 | 21% |
| Hg–Hg | 3.385 | 1 | 0.0033 | 0.0094 | 0.0183 | 0.0273 | 0.0408 | 0.0543 | 37% |

Where a shell is narrow, a measurement sees its thermal σ² and the static variance of its lengths added together. By kind, and split at any gap of over 0.2 Å, these are:

| Pair | Contacts in the primitive cell | Mean length (Å) | Static variance (Å²) | Thermal σ² at 20 K (Å²) | At 300 K | Range of lengths (Å) | Range of σ² at 300 K |
| --- | --- | --- | --- | --- | --- | --- | --- |
| K–O | 24 | 2.655 | 0.0038 | 0.0053 | 0.0112 | 2.557 to 2.782 | 0.0082 to 0.0167 |
| Ag–O | 12 | 2.616 | 0.0106 | 0.0059 | 0.0234 | 2.466 to 2.818 | 0.0127 to 0.0372 |
| Sb–O | 72 | 1.971 | 0.0004 | 0.0020 | 0.0025 | 1.937 to 2.027 | 0.0021 to 0.0032 |
| Hg–O | 13 | 2.483 | 0.0104 | 0.0050 | 0.0232 | 2.334 to 2.685 | 0.0088 to 0.0535 |
| Tl–O | 12 | 2.765 | 0.0227 | 0.0055 | 0.0231 | 2.492 to 3.057 | 0.0114 to 0.0300 |
| K–K | 2 | 3.131 | 0.0000 | 0.0058 | 0.0200 | 3.125 to 3.138 | 0.0196 to 0.0204 |
| Ag–Hg | 6 | 2.889 | 0.0047 | 0.0031 | 0.0186 | 2.789 to 2.994 | 0.0124 to 0.0258 |
| Tl–Ag | 1 | 3.037 | 0.0000 | 0.0038 | 0.0266 | 3.037 to 3.037 | 0.0266 to 0.0266 |
| Hg–Hg from 2.56 Å | 2 | 2.608 | 0.0024 | 0.0011 | 0.0036 | 2.559 to 2.657 | 0.0025 to 0.0046 |
| Hg–Hg from 3.34 Å | 2 | 3.364 | 0.0005 | 0.0032 | 0.0260 | 3.342 to 3.385 | 0.0247 to 0.0273 |

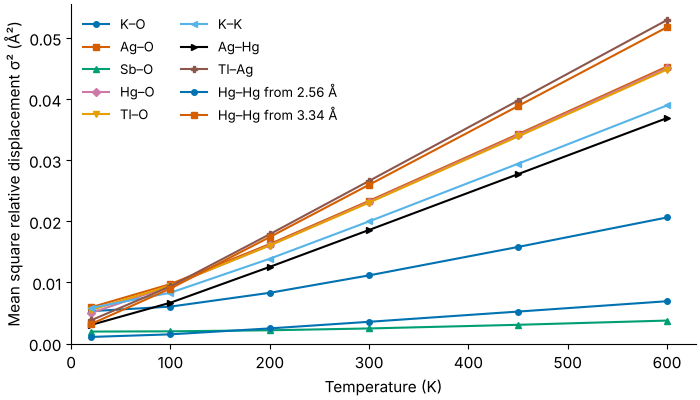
The mean σ² of each kind of near contact in ordering F1-1. A stiff bond has a small value that rises slowly.

#### Pair distribution

Every pair within 13.5 Å adds a Gaussian of variance σ² at its distance. With ρᵢⱼ(r) the pairs of two elements per Å and per atom, each counted from both of its atoms, ρ the atoms per Å³ and w an element's weight, G(r) = Σ wᵢ·wⱼ·ρᵢⱼ(r)/(⟨w⟩²·r) − 4πr·ρ. Here ρ = 1/13.847. For X-rays w is taken as the atomic number, and for neutrons it is the natural element's scattering length in pymatgen's table. At 300 K, in 1/Å²:

| r (Å) | X-rays | neutrons |
| --- | --- | --- |
| 1.20 | −1.09 | −1.09 |
| 1.30 | −1.18 | −1.18 |
| 1.40 | −1.27 | −1.27 |
| 1.50 | −1.36 | −1.36 |
| 1.60 | −1.45 | −1.45 |
| 1.70 | −1.54 | −1.54 |
| 1.80 | −1.61 | −1.60 |
| 1.90 | 0.69 | 1.62 |
| 2.00 | 2.80 | 4.60 |
| 2.10 | −1.56 | −1.41 |
| 2.20 | −1.87 | −1.75 |
| 2.30 | −1.72 | −1.37 |
| 2.40 | −1.52 | −0.95 |
| 2.50 | −0.82 | −0.18 |
| 2.60 | 0.11 | 1.83 |
| 2.70 | −0.07 | 3.58 |
| 2.80 | −0.36 | 3.31 |
| 2.90 | −0.68 | 1.68 |
| 3.00 | −1.27 | −0.61 |
| 3.10 | −1.69 | −1.76 |
| 3.20 | −1.67 | −1.97 |
| 3.30 | −0.99 | −1.86 |
| 3.40 | −0.01 | −1.67 |
| 3.50 | 0.84 | −1.52 |
| 3.60 | 7.27 | 0.14 |
| 3.70 | 9.57 | 1.67 |
| 3.80 | 3.56 | 1.25 |
| 3.90 | 1.48 | 1.32 |
| 4.00 | −0.02 | 0.30 |
| 4.10 | −0.88 | −0.86 |
| 4.20 | −1.39 | −1.09 |
| 4.30 | −1.56 | −0.33 |
| 4.40 | −0.28 | 2.69 |
| 4.50 | 0.85 | 4.48 |
| 4.60 | −1.10 | 0.71 |
| 4.70 | −2.25 | −2.03 |
| 4.80 | −2.03 | −2.43 |
| 4.90 | −1.63 | −2.21 |
| 5.00 | −1.58 | −1.93 |
| 5.10 | −1.63 | −1.11 |
| 5.20 | −1.26 | 1.12 |
| 5.30 | −0.65 | 2.90 |
| 5.40 | −0.09 | 1.60 |
| 5.50 | 1.22 | 0.81 |
| 5.60 | 0.47 | −0.92 |
| 5.70 | −1.18 | −2.73 |
| 5.80 | −1.92 | −3.08 |
| 5.90 | −1.81 | −2.48 |
| 6.00 | −0.99 | −1.10 |
| 6.10 | −0.45 | −0.16 |
| 6.20 | 1.32 | 1.19 |
| 6.30 | 7.59 | 4.90 |
| 6.40 | 5.73 | 5.35 |
| 6.50 | −0.01 | 1.18 |
| 6.60 | −1.82 | −1.82 |
| 6.70 | −2.01 | −2.29 |
| 6.80 | −1.64 | −1.56 |
| 6.90 | −1.66 | −1.31 |
| 7.00 | −1.76 | −1.39 |
| 7.10 | −0.66 | −0.15 |
| 7.20 | 2.35 | 1.95 |
| 7.30 | 7.09 | 3.08 |
| 7.40 | 2.86 | 0.58 |
| 7.50 | −0.57 | −0.99 |
| 7.60 | −1.02 | −0.64 |
| 7.70 | −1.43 | 0.34 |
| 7.80 | −1.62 | 1.42 |
| 7.90 | −1.41 | 1.39 |
| 8.00 | −1.39 | −0.65 |

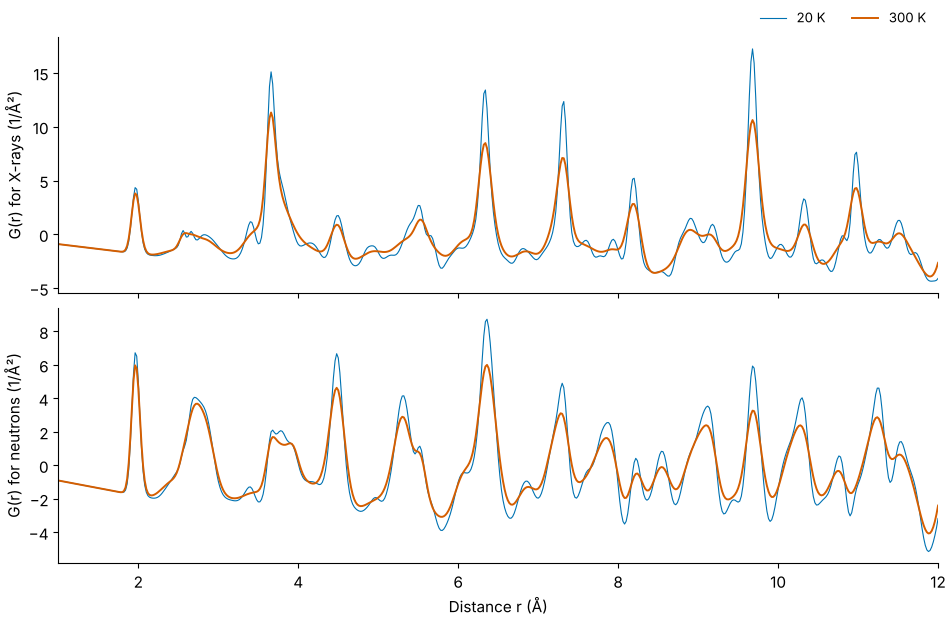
The reduced pair distribution function of ordering F1-1 at 20 and 300 K, weighted for X-rays and for neutrons. The peaks' widths come from harmonic vibration alone, with no instrument's blur.

#### Kinetic energies and isotopes

An atom's kinetic energy K is half of its share of every mode's energy, and its mean force constant is its mass times its mean square angular frequency. K exceeds the classical 3kT/2 by an amount that, when hot, goes as the force constant over the mass, so among one element's sites the stiffest draws the heavy isotopes most. Modes too soft to count elsewhere are given their classical energy here. For a nominal isotope one unit heavier than the element's mean mass m, whether or not it has one, ln β = (K/kT − 3/2)/(m + 1), to first order in the mass. For the first site below at 300 K that is (55.941/25.852 − 1.5)/(16.00 + 1) = 39.06×10⁻³. Between two phases at equilibrium the difference of their 1000 ln β is the vibrational part of the fractionation, per thousand. In the heaviest elements the nucleus's size matters more.

| Element | Atoms | Nearest neighbour (Å) | K at 20 K (meV) | K at 300 K | K at 600 K | Force constant (N/m) | 1000 ln β at 300 K | At 600 K |
| --- | --- | --- | --- | --- | --- | --- | --- | --- |
| O | 1 | 1.937 | 42.099 | 55.941 | 87.208 | 257 | 39.06 | 10.98 |
| O | 1 | 1.976 | 41.608 | 54.734 | 86.355 | 232 | 36.31 | 10.01 |
| O | 1 | 1.980 | 42.268 | 54.754 | 86.309 | 230 | 36.35 | 9.96 |
| O | 1 | 1.949 | 42.601 | 55.690 | 86.952 | 249 | 38.48 | 10.69 |
| O | 1 | 2.019 | 41.773 | 54.041 | 85.835 | 217 | 34.73 | 9.42 |
| O | 1 | 1.955 | 42.746 | 55.637 | 86.904 | 247 | 38.36 | 10.64 |
| O | 1 | 1.986 | 41.150 | 54.393 | 86.129 | 226 | 35.53 | 9.75 |
| O | 1 | 1.971 | 42.146 | 55.128 | 86.591 | 238 | 37.21 | 10.28 |
| O | 1 | 1.949 | 43.725 | 56.338 | 87.329 | 259 | 39.96 | 11.12 |
| O | 1 | 1.971 | 41.362 | 54.709 | 86.355 | 232 | 36.25 | 10.01 |
| O | 1 | 1.942 | 44.028 | 56.653 | 87.535 | 265 | 40.68 | 11.35 |
| O | 1 | 1.968 | 41.553 | 54.819 | 86.421 | 234 | 36.50 | 10.09 |
| O | 1 | 1.968 | 43.487 | 55.732 | 86.913 | 247 | 38.58 | 10.65 |
| O | 1 | 1.957 | 43.053 | 55.799 | 87.011 | 250 | 38.73 | 10.76 |
| O | 1 | 1.965 | 43.319 | 55.552 | 86.798 | 244 | 38.17 | 10.52 |
| O | 1 | 1.972 | 42.383 | 55.194 | 86.614 | 239 | 37.36 | 10.31 |
| O | 1 | 1.976 | 42.631 | 55.454 | 86.779 | 244 | 37.95 | 10.49 |
| O | 1 | 1.951 | 43.026 | 55.714 | 86.944 | 248 | 38.54 | 10.68 |
| O | 1 | 2.017 | 42.668 | 54.588 | 86.146 | 225 | 35.98 | 9.77 |
| O | 1 | 1.973 | 42.803 | 55.346 | 86.689 | 241 | 37.70 | 10.39 |
| O | 1 | 1.980 | 41.960 | 54.871 | 86.417 | 233 | 36.62 | 10.08 |
| O | 1 | 1.948 | 43.384 | 56.062 | 87.173 | 255 | 39.33 | 10.94 |
| O | 1 | 1.938 | 44.413 | 56.594 | 87.465 | 262 | 40.54 | 11.27 |
| O | 1 | 1.964 | 43.410 | 55.922 | 87.062 | 251 | 39.01 | 10.82 |
| O | 1 | 1.956 | 43.397 | 55.998 | 87.118 | 253 | 39.18 | 10.88 |
| O | 1 | 1.961 | 43.120 | 55.795 | 87.000 | 250 | 38.72 | 10.75 |
| O | 1 | 1.969 | 42.710 | 55.620 | 86.895 | 247 | 38.32 | 10.63 |
| O | 1 | 1.956 | 43.057 | 55.685 | 86.916 | 247 | 38.47 | 10.65 |
| O | 1 | 1.973 | 43.195 | 55.383 | 86.683 | 240 | 37.79 | 10.38 |
| O | 1 | 1.970 | 42.135 | 55.128 | 86.586 | 238 | 37.20 | 10.27 |
| O | 1 | 2.020 | 42.622 | 54.532 | 86.108 | 224 | 35.85 | 9.73 |
| O | 1 | 1.973 | 42.917 | 55.379 | 86.697 | 241 | 37.78 | 10.40 |
| O | 1 | 1.946 | 44.479 | 56.601 | 87.462 | 262 | 40.56 | 11.27 |
| O | 1 | 1.960 | 42.945 | 55.858 | 87.051 | 251 | 38.87 | 10.80 |
| O | 1 | 1.958 | 42.032 | 55.325 | 86.749 | 243 | 37.65 | 10.46 |
| O | 1 | 1.957 | 43.285 | 55.888 | 87.053 | 251 | 38.94 | 10.81 |
| K | 1 | 2.593 | 15.078 | 41.021 | 78.694 | 71 | 2.16 | 0.55 |
| K | 1 | 2.559 | 14.869 | 40.978 | 78.673 | 70 | 2.12 | 0.54 |
| K | 1 | 2.594 | 14.867 | 40.957 | 78.661 | 69 | 2.10 | 0.53 |
| K | 1 | 2.557 | 14.894 | 40.976 | 78.672 | 70 | 2.12 | 0.54 |
| Ag | 1 | 2.466 | 7.646 | 39.362 | 77.850 | 50 | 0.21 | 0.05 |
| Ag | 1 | 2.511 | 7.741 | 39.380 | 77.859 | 52 | 0.21 | 0.05 |
| Sb | 1 | 1.949 | 22.801 | 44.313 | 80.476 | 576 | 1.74 | 0.46 |
| Sb | 1 | 1.955 | 22.829 | 44.308 | 80.471 | 574 | 1.74 | 0.46 |
| Sb | 1 | 1.937 | 22.779 | 44.331 | 80.486 | 578 | 1.75 | 0.46 |
| Sb | 1 | 1.938 | 22.793 | 44.367 | 80.507 | 582 | 1.76 | 0.46 |
| Sb | 1 | 1.942 | 23.017 | 44.422 | 80.537 | 588 | 1.78 | 0.47 |
| Sb | 1 | 1.963 | 23.286 | 44.546 | 80.601 | 600 | 1.82 | 0.48 |
| Sb | 1 | 1.948 | 23.019 | 44.434 | 80.543 | 589 | 1.78 | 0.47 |
| Sb | 1 | 1.938 | 22.950 | 44.403 | 80.526 | 586 | 1.77 | 0.47 |
| Sb | 1 | 1.962 | 23.279 | 44.545 | 80.601 | 600 | 1.82 | 0.48 |
| Sb | 1 | 1.949 | 22.985 | 44.394 | 80.520 | 584 | 1.77 | 0.47 |
| Sb | 1 | 1.956 | 22.999 | 44.429 | 80.540 | 588 | 1.78 | 0.47 |
| Sb | 1 | 1.946 | 22.940 | 44.417 | 80.534 | 587 | 1.78 | 0.47 |
| Hg | 1 | 2.373 | 7.540 | 39.447 | 77.894 | 108 | 0.13 | 0.03 |
| Hg | 1 | 2.503 | 6.371 | 39.257 | 77.798 | 77 | 0.09 | 0.02 |
| Hg | 1 | 2.356 | 7.537 | 39.493 | 77.918 | 116 | 0.14 | 0.03 |
| Hg | 1 | 2.334 | 7.566 | 39.511 | 77.927 | 119 | 0.14 | 0.04 |
| Tl | 1 | 2.541 | 5.747 | 39.120 | 77.729 | 56 | 0.06 | 0.02 |
| Tl | 1 | 2.492 | 5.597 | 39.110 | 77.724 | 55 | 0.06 | 0.02 |

### Ordering F1-26

The phonons are the learned potential's, from a supercell of 3120 atoms and a mesh of 8×6×6 wave vectors. Distances are those of its static structure, with no thermal expansion.

#### Near contacts

Each row is a set of contacts that symmetry makes equal, in the first shell of its two elements. Two elements are listed if their shortest distance is within 1.25 times the larger of their nearest-neighbour distances. A shell ends at the widest gap in their distances that begins within 1.35 times the shortest. σ² is in Å². The last column is the share of the two atoms' separate motion at 300 K that their moving together removes.

| Pair | Length (Å) | In the primitive cell | σ² at 20 K | σ² at 100 K | σ² at 200 K | σ² at 300 K | σ² at 450 K | σ² at 600 K | Correlation |
| --- | --- | --- | --- | --- | --- | --- | --- | --- | --- |
| K–O | 2.553 | 1 | 0.0046 | 0.0049 | 0.0063 | 0.0082 | 0.0113 | 0.0147 | 42% |
| K–O | 2.553 | 1 | 0.0046 | 0.0049 | 0.0063 | 0.0082 | 0.0113 | 0.0147 | 42% |
| K–O | 2.590 | 1 | 0.0047 | 0.0051 | 0.0065 | 0.0085 | 0.0119 | 0.0154 | 39% |
| K–O | 2.590 | 1 | 0.0047 | 0.0051 | 0.0065 | 0.0085 | 0.0119 | 0.0154 | 39% |
| K–O | 2.602 | 1 | 0.0049 | 0.0053 | 0.0069 | 0.0090 | 0.0126 | 0.0164 | 40% |
| K–O | 2.602 | 1 | 0.0049 | 0.0053 | 0.0069 | 0.0090 | 0.0126 | 0.0164 | 40% |
| K–O | 2.627 | 1 | 0.0053 | 0.0059 | 0.0080 | 0.0107 | 0.0152 | 0.0198 | 39% |
| K–O | 2.627 | 1 | 0.0053 | 0.0059 | 0.0080 | 0.0107 | 0.0152 | 0.0198 | 39% |
| K–O | 2.634 | 1 | 0.0051 | 0.0056 | 0.0075 | 0.0100 | 0.0141 | 0.0183 | 37% |
| K–O | 2.634 | 1 | 0.0051 | 0.0056 | 0.0076 | 0.0100 | 0.0141 | 0.0184 | 37% |
| K–O | 2.640 | 1 | 0.0050 | 0.0054 | 0.0071 | 0.0094 | 0.0132 | 0.0172 | 32% |
| K–O | 2.640 | 1 | 0.0050 | 0.0054 | 0.0071 | 0.0094 | 0.0132 | 0.0172 | 32% |
| K–O | 2.660 | 1 | 0.0057 | 0.0070 | 0.0100 | 0.0137 | 0.0196 | 0.0257 | 38% |
| K–O | 2.660 | 1 | 0.0057 | 0.0070 | 0.0100 | 0.0137 | 0.0196 | 0.0256 | 38% |
| K–O | 2.662 | 1 | 0.0053 | 0.0058 | 0.0078 | 0.0104 | 0.0147 | 0.0191 | 34% |
| K–O | 2.662 | 1 | 0.0053 | 0.0058 | 0.0078 | 0.0104 | 0.0146 | 0.0191 | 34% |
| K–O | 2.670 | 1 | 0.0055 | 0.0062 | 0.0085 | 0.0115 | 0.0163 | 0.0212 | 30% |
| K–O | 2.670 | 1 | 0.0055 | 0.0062 | 0.0085 | 0.0115 | 0.0162 | 0.0212 | 30% |
| K–O | 2.691 | 1 | 0.0055 | 0.0063 | 0.0088 | 0.0119 | 0.0169 | 0.0221 | 31% |
| K–O | 2.691 | 1 | 0.0055 | 0.0063 | 0.0088 | 0.0118 | 0.0168 | 0.0220 | 32% |
| K–O | 2.697 | 1 | 0.0058 | 0.0072 | 0.0105 | 0.0144 | 0.0207 | 0.0272 | 33% |
| K–O | 2.697 | 1 | 0.0058 | 0.0072 | 0.0105 | 0.0144 | 0.0207 | 0.0271 | 33% |
| K–O | 2.705 | 1 | 0.0058 | 0.0073 | 0.0107 | 0.0148 | 0.0212 | 0.0278 | 32% |
| K–O | 2.705 | 1 | 0.0058 | 0.0073 | 0.0107 | 0.0147 | 0.0212 | 0.0278 | 32% |
| Ag–O | 2.578 | 1 | 0.0057 | 0.0091 | 0.0151 | 0.0216 | 0.0316 | 0.0418 | 16% |
| Ag–O | 2.579 | 1 | 0.0057 | 0.0092 | 0.0152 | 0.0217 | 0.0319 | 0.0421 | 16% |
| Ag–O | 2.583 | 1 | 0.0063 | 0.0115 | 0.0198 | 0.0287 | 0.0423 | 0.0560 | 20% |
| Ag–O | 2.583 | 1 | 0.0066 | 0.0123 | 0.0213 | 0.0309 | 0.0455 | 0.0603 | 23% |
| Ag–O | 2.586 | 1 | 0.0066 | 0.0122 | 0.0212 | 0.0307 | 0.0453 | 0.0601 | 22% |
| Ag–O | 2.587 | 1 | 0.0063 | 0.0117 | 0.0202 | 0.0293 | 0.0432 | 0.0572 | 20% |
| Ag–O | 2.599 | 1 | 0.0058 | 0.0097 | 0.0162 | 0.0232 | 0.0340 | 0.0450 | 11% |
| Ag–O | 2.600 | 1 | 0.0058 | 0.0097 | 0.0162 | 0.0232 | 0.0341 | 0.0450 | 11% |
| Ag–O | 2.616 | 1 | 0.0059 | 0.0097 | 0.0162 | 0.0232 | 0.0340 | 0.0450 | 13% |
| Ag–O | 2.616 | 1 | 0.0059 | 0.0097 | 0.0162 | 0.0232 | 0.0340 | 0.0449 | 12% |
| Ag–O | 2.642 | 1 | 0.0061 | 0.0102 | 0.0171 | 0.0246 | 0.0362 | 0.0479 | 7% |
| Ag–O | 2.643 | 1 | 0.0061 | 0.0102 | 0.0172 | 0.0247 | 0.0362 | 0.0479 | 7% |
| Sb–O | 1.944 | 1 | 0.0019 | 0.0019 | 0.0020 | 0.0022 | 0.0027 | 0.0033 | 67% |
| Sb–O | 1.944 | 1 | 0.0019 | 0.0019 | 0.0020 | 0.0022 | 0.0027 | 0.0033 | 67% |
| Sb–O | 1.946 | 1 | 0.0018 | 0.0019 | 0.0020 | 0.0022 | 0.0026 | 0.0032 | 66% |
| Sb–O | 1.946 | 1 | 0.0018 | 0.0019 | 0.0020 | 0.0022 | 0.0026 | 0.0032 | 66% |
| Sb–O | 1.950 | 1 | 0.0019 | 0.0019 | 0.0021 | 0.0023 | 0.0029 | 0.0035 | 65% |
| Sb–O | 1.950 | 1 | 0.0019 | 0.0019 | 0.0021 | 0.0023 | 0.0029 | 0.0035 | 65% |
| Sb–O | 1.953 | 1 | 0.0019 | 0.0019 | 0.0021 | 0.0023 | 0.0029 | 0.0035 | 65% |
| Sb–O | 1.953 | 1 | 0.0019 | 0.0019 | 0.0021 | 0.0023 | 0.0029 | 0.0035 | 69% |
| Sb–O | 1.953 | 1 | 0.0019 | 0.0019 | 0.0021 | 0.0023 | 0.0029 | 0.0035 | 69% |
| Sb–O | 1.953 | 1 | 0.0019 | 0.0019 | 0.0021 | 0.0023 | 0.0029 | 0.0035 | 65% |
| Sb–O | 1.953 | 1 | 0.0019 | 0.0019 | 0.0021 | 0.0023 | 0.0029 | 0.0035 | 67% |
| Sb–O | 1.953 | 1 | 0.0019 | 0.0019 | 0.0021 | 0.0023 | 0.0029 | 0.0035 | 67% |
| Sb–O | 1.957 | 1 | 0.0019 | 0.0019 | 0.0020 | 0.0023 | 0.0028 | 0.0034 | 65% |
| Sb–O | 1.957 | 1 | 0.0019 | 0.0019 | 0.0020 | 0.0023 | 0.0028 | 0.0034 | 65% |
| Sb–O | 1.958 | 1 | 0.0019 | 0.0019 | 0.0021 | 0.0023 | 0.0028 | 0.0035 | 63% |
| Sb–O | 1.958 | 1 | 0.0019 | 0.0019 | 0.0021 | 0.0023 | 0.0028 | 0.0035 | 63% |
| Sb–O | 1.963 | 1 | 0.0019 | 0.0019 | 0.0021 | 0.0024 | 0.0029 | 0.0035 | 64% |
| Sb–O | 1.963 | 1 | 0.0019 | 0.0019 | 0.0021 | 0.0024 | 0.0029 | 0.0035 | 64% |
| Sb–O | 1.964 | 1 | 0.0019 | 0.0020 | 0.0021 | 0.0024 | 0.0029 | 0.0036 | 65% |
| Sb–O | 1.964 | 1 | 0.0019 | 0.0020 | 0.0022 | 0.0025 | 0.0031 | 0.0038 | 67% |
| Sb–O | 1.964 | 1 | 0.0019 | 0.0020 | 0.0021 | 0.0024 | 0.0029 | 0.0036 | 65% |
| Sb–O | 1.965 | 1 | 0.0020 | 0.0020 | 0.0022 | 0.0024 | 0.0030 | 0.0037 | 65% |
| Sb–O | 1.965 | 1 | 0.0019 | 0.0020 | 0.0021 | 0.0024 | 0.0030 | 0.0037 | 65% |
| Sb–O | 1.965 | 1 | 0.0020 | 0.0020 | 0.0022 | 0.0025 | 0.0031 | 0.0038 | 67% |
| Sb–O | 1.965 | 1 | 0.0019 | 0.0020 | 0.0021 | 0.0024 | 0.0030 | 0.0037 | 65% |
| Sb–O | 1.965 | 1 | 0.0020 | 0.0020 | 0.0022 | 0.0024 | 0.0030 | 0.0037 | 65% |
| Sb–O | 1.965 | 1 | 0.0019 | 0.0019 | 0.0021 | 0.0023 | 0.0029 | 0.0035 | 64% |
| Sb–O | 1.965 | 1 | 0.0019 | 0.0019 | 0.0021 | 0.0023 | 0.0029 | 0.0035 | 64% |
| Sb–O | 1.966 | 1 | 0.0019 | 0.0020 | 0.0021 | 0.0024 | 0.0030 | 0.0036 | 63% |
| Sb–O | 1.966 | 1 | 0.0019 | 0.0020 | 0.0021 | 0.0024 | 0.0030 | 0.0036 | 62% |
| Sb–O | 1.967 | 1 | 0.0019 | 0.0020 | 0.0021 | 0.0024 | 0.0029 | 0.0035 | 62% |
| Sb–O | 1.967 | 1 | 0.0019 | 0.0020 | 0.0021 | 0.0024 | 0.0029 | 0.0035 | 62% |
| Sb–O | 1.968 | 1 | 0.0019 | 0.0020 | 0.0021 | 0.0024 | 0.0029 | 0.0035 | 63% |
| Sb–O | 1.969 | 1 | 0.0019 | 0.0020 | 0.0021 | 0.0024 | 0.0029 | 0.0035 | 63% |
| Sb–O | 1.971 | 1 | 0.0019 | 0.0020 | 0.0022 | 0.0025 | 0.0030 | 0.0037 | 63% |
| Sb–O | 1.971 | 1 | 0.0019 | 0.0020 | 0.0022 | 0.0025 | 0.0030 | 0.0037 | 63% |
| Sb–O | 1.972 | 1 | 0.0020 | 0.0021 | 0.0023 | 0.0026 | 0.0033 | 0.0040 | 63% |
| Sb–O | 1.972 | 1 | 0.0020 | 0.0021 | 0.0023 | 0.0026 | 0.0032 | 0.0040 | 64% |
| Sb–O | 1.973 | 1 | 0.0020 | 0.0020 | 0.0022 | 0.0025 | 0.0031 | 0.0038 | 63% |
| Sb–O | 1.973 | 1 | 0.0020 | 0.0020 | 0.0022 | 0.0025 | 0.0031 | 0.0038 | 63% |
| Sb–O | 1.973 | 1 | 0.0020 | 0.0020 | 0.0022 | 0.0025 | 0.0031 | 0.0038 | 62% |
| Sb–O | 1.973 | 1 | 0.0020 | 0.0020 | 0.0022 | 0.0025 | 0.0031 | 0.0038 | 62% |
| Sb–O | 1.974 | 1 | 0.0019 | 0.0020 | 0.0021 | 0.0024 | 0.0029 | 0.0036 | 63% |
| Sb–O | 1.974 | 1 | 0.0019 | 0.0020 | 0.0021 | 0.0024 | 0.0029 | 0.0036 | 63% |
| Sb–O | 1.975 | 1 | 0.0020 | 0.0020 | 0.0022 | 0.0025 | 0.0031 | 0.0037 | 62% |
| Sb–O | 1.975 | 1 | 0.0020 | 0.0021 | 0.0023 | 0.0026 | 0.0032 | 0.0040 | 64% |
| Sb–O | 1.975 | 1 | 0.0020 | 0.0021 | 0.0023 | 0.0026 | 0.0032 | 0.0040 | 64% |
| Sb–O | 1.975 | 1 | 0.0020 | 0.0020 | 0.0022 | 0.0025 | 0.0031 | 0.0037 | 62% |
| Sb–O | 1.976 | 1 | 0.0020 | 0.0020 | 0.0022 | 0.0025 | 0.0031 | 0.0038 | 62% |
| Sb–O | 1.976 | 1 | 0.0020 | 0.0020 | 0.0022 | 0.0025 | 0.0031 | 0.0038 | 62% |
| Sb–O | 1.977 | 1 | 0.0020 | 0.0020 | 0.0022 | 0.0026 | 0.0032 | 0.0039 | 63% |
| Sb–O | 1.977 | 1 | 0.0020 | 0.0020 | 0.0022 | 0.0026 | 0.0032 | 0.0039 | 63% |
| Sb–O | 1.978 | 1 | 0.0020 | 0.0020 | 0.0022 | 0.0025 | 0.0031 | 0.0038 | 64% |
| Sb–O | 1.978 | 1 | 0.0020 | 0.0020 | 0.0022 | 0.0025 | 0.0031 | 0.0038 | 64% |
| Sb–O | 1.979 | 1 | 0.0020 | 0.0021 | 0.0023 | 0.0026 | 0.0033 | 0.0041 | 63% |
| Sb–O | 1.979 | 1 | 0.0020 | 0.0021 | 0.0023 | 0.0026 | 0.0033 | 0.0041 | 63% |
| Sb–O | 1.980 | 1 | 0.0020 | 0.0020 | 0.0022 | 0.0024 | 0.0030 | 0.0037 | 62% |
| Sb–O | 1.980 | 1 | 0.0020 | 0.0020 | 0.0022 | 0.0024 | 0.0030 | 0.0037 | 62% |
| Sb–O | 1.983 | 1 | 0.0020 | 0.0021 | 0.0023 | 0.0026 | 0.0033 | 0.0040 | 62% |
| Sb–O | 1.983 | 1 | 0.0020 | 0.0021 | 0.0023 | 0.0026 | 0.0033 | 0.0040 | 63% |
| Sb–O | 1.985 | 1 | 0.0020 | 0.0021 | 0.0023 | 0.0026 | 0.0033 | 0.0041 | 61% |
| Sb–O | 1.985 | 1 | 0.0020 | 0.0021 | 0.0023 | 0.0026 | 0.0033 | 0.0041 | 61% |
| Sb–O | 1.994 | 1 | 0.0021 | 0.0022 | 0.0024 | 0.0028 | 0.0036 | 0.0044 | 61% |
| Sb–O | 1.994 | 1 | 0.0021 | 0.0022 | 0.0024 | 0.0028 | 0.0036 | 0.0044 | 61% |
| Sb–O | 1.995 | 1 | 0.0021 | 0.0022 | 0.0025 | 0.0029 | 0.0036 | 0.0045 | 60% |
| Sb–O | 1.996 | 1 | 0.0021 | 0.0022 | 0.0025 | 0.0029 | 0.0037 | 0.0046 | 61% |
| Sb–O | 1.996 | 1 | 0.0021 | 0.0022 | 0.0025 | 0.0029 | 0.0037 | 0.0046 | 61% |
| Sb–O | 1.996 | 1 | 0.0021 | 0.0022 | 0.0025 | 0.0029 | 0.0036 | 0.0045 | 60% |
| Sb–O | 1.997 | 1 | 0.0021 | 0.0022 | 0.0024 | 0.0028 | 0.0035 | 0.0043 | 61% |
| Sb–O | 1.998 | 1 | 0.0021 | 0.0022 | 0.0024 | 0.0028 | 0.0035 | 0.0043 | 61% |
| Sb–O | 1.998 | 1 | 0.0021 | 0.0022 | 0.0025 | 0.0030 | 0.0038 | 0.0048 | 60% |
| Sb–O | 1.998 | 1 | 0.0021 | 0.0022 | 0.0025 | 0.0030 | 0.0038 | 0.0048 | 60% |
| Hg–O | 2.449 | 1 | 0.0046 | 0.0081 | 0.0135 | 0.0192 | 0.0282 | 0.0372 | 31% |
| Hg–O | 2.449 | 1 | 0.0052 | 0.0089 | 0.0148 | 0.0212 | 0.0311 | 0.0412 | 11% |
| Hg–O | 2.449 | 1 | 0.0046 | 0.0081 | 0.0135 | 0.0194 | 0.0283 | 0.0374 | 32% |
| Hg–O | 2.450 | 1 | 0.0052 | 0.0090 | 0.0150 | 0.0215 | 0.0315 | 0.0417 | 9% |
| Hg–O | 2.450 | 1 | 0.0045 | 0.0072 | 0.0116 | 0.0165 | 0.0241 | 0.0317 | 34% |
| Hg–O | 2.450 | 1 | 0.0044 | 0.0072 | 0.0116 | 0.0164 | 0.0240 | 0.0316 | 34% |
| Hg–O | 2.456 | 1 | 0.0050 | 0.0079 | 0.0129 | 0.0183 | 0.0268 | 0.0354 | 11% |
| Hg–O | 2.457 | 1 | 0.0050 | 0.0078 | 0.0127 | 0.0181 | 0.0265 | 0.0349 | 11% |
| Hg–O | 2.501 | 1 | 0.0048 | 0.0083 | 0.0138 | 0.0197 | 0.0289 | 0.0381 | 26% |
| Hg–O | 2.502 | 1 | 0.0048 | 0.0083 | 0.0138 | 0.0197 | 0.0288 | 0.0380 | 26% |
| Hg–O | 2.514 | 1 | 0.0052 | 0.0102 | 0.0176 | 0.0254 | 0.0374 | 0.0495 | 23% |
| Hg–O | 2.515 | 1 | 0.0052 | 0.0103 | 0.0178 | 0.0257 | 0.0379 | 0.0502 | 23% |
| Hg–O | 2.921 | 1 | 0.0083 | 0.0210 | 0.0388 | 0.0572 | 0.0850 | 0.1130 | −16% |
| Hg–O | 2.923 | 1 | 0.0064 | 0.0138 | 0.0247 | 0.0361 | 0.0534 | 0.0708 | 5% |
| Hg–O | 2.925 | 1 | 0.0082 | 0.0204 | 0.0377 | 0.0555 | 0.0826 | 0.1097 | −15% |
| Hg–O | 2.927 | 1 | 0.0065 | 0.0144 | 0.0258 | 0.0377 | 0.0559 | 0.0742 | 5% |
| Hg–O | 2.964 | 1 | 0.0078 | 0.0177 | 0.0323 | 0.0475 | 0.0705 | 0.0936 | −18% |
| Hg–O | 2.967 | 1 | 0.0079 | 0.0183 | 0.0333 | 0.0490 | 0.0728 | 0.0967 | −19% |
| Hg–O | 2.982 | 1 | 0.0073 | 0.0183 | 0.0337 | 0.0495 | 0.0736 | 0.0977 | −6% |
| Hg–O | 2.986 | 1 | 0.0075 | 0.0190 | 0.0351 | 0.0516 | 0.0767 | 0.1020 | −9% |
| Hg–O | 3.080 | 1 | 0.0081 | 0.0180 | 0.0327 | 0.0480 | 0.0713 | 0.0948 | −17% |
| Hg–O | 3.083 | 1 | 0.0082 | 0.0183 | 0.0335 | 0.0491 | 0.0730 | 0.0970 | −17% |
| Hg–O | 3.085 | 1 | 0.0080 | 0.0180 | 0.0328 | 0.0481 | 0.0714 | 0.0949 | −14% |
| Hg–O | 3.087 | 1 | 0.0081 | 0.0182 | 0.0332 | 0.0488 | 0.0725 | 0.0963 | −14% |
| Tl–O | 2.514 | 1 | 0.0039 | 0.0056 | 0.0085 | 0.0119 | 0.0171 | 0.0225 | 41% |
| Tl–O | 2.514 | 1 | 0.0039 | 0.0056 | 0.0085 | 0.0118 | 0.0171 | 0.0224 | 41% |
| Tl–O | 2.571 | 1 | 0.0041 | 0.0064 | 0.0103 | 0.0145 | 0.0210 | 0.0277 | 37% |
| Tl–O | 2.572 | 1 | 0.0041 | 0.0064 | 0.0103 | 0.0145 | 0.0210 | 0.0277 | 37% |
| Tl–O | 2.660 | 1 | 0.0057 | 0.0090 | 0.0149 | 0.0213 | 0.0312 | 0.0413 | 14% |
| Tl–O | 2.660 | 1 | 0.0058 | 0.0091 | 0.0151 | 0.0215 | 0.0316 | 0.0418 | 13% |
| Ag–Hg | 2.864 | 1 | 0.0032 | 0.0074 | 0.0140 | 0.0207 | 0.0310 | 0.0412 | 76% |
| Ag–Hg | 2.866 | 1 | 0.0032 | 0.0075 | 0.0142 | 0.0210 | 0.0314 | 0.0418 | 75% |
| Ag–Hg | 2.891 | 1 | 0.0034 | 0.0082 | 0.0156 | 0.0232 | 0.0347 | 0.0462 | 69% |
| Ag–Hg | 2.894 | 1 | 0.0034 | 0.0085 | 0.0161 | 0.0239 | 0.0358 | 0.0476 | 69% |
| Ag–Hg | 2.901 | 1 | 0.0036 | 0.0092 | 0.0176 | 0.0261 | 0.0390 | 0.0520 | 66% |
| Ag–Hg | 2.903 | 1 | 0.0035 | 0.0090 | 0.0172 | 0.0255 | 0.0381 | 0.0507 | 67% |
| Ag–Hg | 2.934 | 1 | 0.0038 | 0.0098 | 0.0189 | 0.0281 | 0.0419 | 0.0558 | 64% |
| Ag–Hg | 2.937 | 1 | 0.0038 | 0.0100 | 0.0192 | 0.0286 | 0.0428 | 0.0569 | 64% |
| Hg–Hg | 2.619 | 1 | 0.0012 | 0.0018 | 0.0031 | 0.0045 | 0.0066 | 0.0088 | 73% |
| Hg–Hg | 2.620 | 1 | 0.0012 | 0.0018 | 0.0031 | 0.0046 | 0.0067 | 0.0089 | 72% |

Where a shell is narrow, a measurement sees its thermal σ² and the static variance of its lengths added together. By kind, and split at any gap of over 0.2 Å, these are:

| Pair | Contacts in the primitive cell | Mean length (Å) | Static variance (Å²) | Thermal σ² at 20 K (Å²) | At 300 K | Range of lengths (Å) | Range of σ² at 300 K |
| --- | --- | --- | --- | --- | --- | --- | --- |
| K–O | 24 | 2.644 | 0.0019 | 0.0053 | 0.0110 | 2.553 to 2.705 | 0.0082 to 0.0148 |
| Ag–O | 12 | 2.601 | 0.0005 | 0.0061 | 0.0254 | 2.578 to 2.643 | 0.0216 to 0.0309 |
| Sb–O | 72 | 1.971 | 0.0002 | 0.0020 | 0.0025 | 1.944 to 1.998 | 0.0022 to 0.0030 |
| Hg–O from 2.45 Å | 12 | 2.470 | 0.0007 | 0.0049 | 0.0201 | 2.449 to 2.515 | 0.0164 to 0.0257 |
| Hg–O from 2.92 Å | 12 | 2.994 | 0.0045 | 0.0077 | 0.0482 | 2.921 to 3.087 | 0.0361 to 0.0572 |
| Tl–O | 6 | 2.582 | 0.0036 | 0.0046 | 0.0159 | 2.514 to 2.660 | 0.0118 to 0.0215 |
| Ag–Hg | 8 | 2.899 | 0.0006 | 0.0035 | 0.0247 | 2.864 to 2.937 | 0.0207 to 0.0286 |
| Hg–Hg | 2 | 2.620 | 0.0000 | 0.0012 | 0.0045 | 2.619 to 2.620 | 0.0045 to 0.0046 |

#### Pair distribution

Every pair within 13.5 Å adds a Gaussian of variance σ² at its distance. With ρᵢⱼ(r) the pairs of two elements per Å and per atom, each counted from both of its atoms, ρ the atoms per Å³ and w an element's weight, G(r) = Σ wᵢ·wⱼ·ρᵢⱼ(r)/(⟨w⟩²·r) − 4πr·ρ. Here ρ = 1/13.843. For X-rays w is taken as the atomic number, and for neutrons it is the natural element's scattering length in pymatgen's table. At 300 K, in 1/Å²:

| r (Å) | X-rays | neutrons |
| --- | --- | --- |
| 1.20 | −1.09 | −1.09 |
| 1.30 | −1.18 | −1.18 |
| 1.40 | −1.27 | −1.27 |
| 1.50 | −1.36 | −1.36 |
| 1.60 | −1.45 | −1.45 |
| 1.70 | −1.54 | −1.54 |
| 1.80 | −1.61 | −1.60 |
| 1.90 | 0.62 | 1.54 |
| 2.00 | 2.94 | 4.79 |
| 2.10 | −1.62 | −1.50 |
| 2.20 | −1.90 | −1.81 |
| 2.30 | −1.78 | −1.51 |
| 2.40 | −1.52 | −0.96 |
| 2.50 | −0.91 | −0.04 |
| 2.60 | 0.49 | 2.16 |
| 2.70 | 0.07 | 3.60 |
| 2.80 | −0.41 | 3.21 |
| 2.90 | −0.60 | 1.62 |
| 3.00 | −1.16 | −0.58 |
| 3.10 | −1.72 | −1.76 |
| 3.20 | −1.92 | −2.09 |
| 3.30 | −1.51 | −2.10 |
| 3.40 | −0.33 | −1.86 |
| 3.50 | 1.35 | −1.42 |
| 3.60 | 7.93 | 0.34 |
| 3.70 | 10.05 | 1.83 |
| 3.80 | 3.04 | 1.17 |
| 3.90 | 1.22 | 1.28 |
| 4.00 | 0.00 | 0.34 |
| 4.10 | −0.75 | −0.81 |
| 4.20 | −1.27 | −1.13 |
| 4.30 | −1.51 | −0.46 |
| 4.40 | −0.32 | 2.63 |
| 4.50 | 0.83 | 4.63 |
| 4.60 | −1.19 | 0.63 |
| 4.70 | −2.11 | −2.10 |
| 4.80 | −1.70 | −2.41 |
| 4.90 | −1.35 | −2.13 |
| 5.00 | −1.26 | −1.72 |
| 5.10 | −1.11 | −0.80 |
| 5.20 | −0.79 | 1.37 |
| 5.30 | −0.77 | 2.87 |
| 5.40 | −0.98 | 1.16 |
| 5.50 | 0.25 | 0.45 |
| 5.60 | 0.05 | −1.03 |
| 5.70 | −1.17 | −2.68 |
| 5.80 | −1.64 | −2.95 |
| 5.90 | −1.36 | −2.34 |
| 6.00 | −0.45 | −0.93 |
| 6.10 | 0.01 | −0.04 |
| 6.20 | 1.47 | 1.24 |
| 6.30 | 7.85 | 5.08 |
| 6.40 | 5.77 | 5.50 |
| 6.50 | −0.32 | 1.14 |
| 6.60 | −1.87 | −1.82 |
| 6.70 | −2.08 | −2.38 |
| 6.80 | −1.92 | −1.79 |
| 6.90 | −2.06 | −1.54 |
| 7.00 | −2.15 | −1.60 |
| 7.10 | −0.99 | −0.28 |
| 7.20 | 1.89 | 1.86 |
| 7.30 | 6.55 | 2.99 |
| 7.40 | 2.30 | 0.48 |
| 7.50 | −0.73 | −0.99 |
| 7.60 | −0.79 | −0.59 |
| 7.70 | −1.03 | 0.46 |
| 7.80 | −1.46 | 1.50 |
| 7.90 | −1.43 | 1.40 |
| 8.00 | −1.36 | −0.60 |

#### Kinetic energies and isotopes

An atom's kinetic energy K is half of its share of every mode's energy, and its mean force constant is its mass times its mean square angular frequency. K exceeds the classical 3kT/2 by an amount that, when hot, goes as the force constant over the mass, so among one element's sites the stiffest draws the heavy isotopes most. Modes too soft to count elsewhere are given their classical energy here. For a nominal isotope one unit heavier than the element's mean mass m, whether or not it has one, ln β = (K/kT − 3/2)/(m + 1), to first order in the mass. For the first site below at 300 K that is (54.972/25.852 − 1.5)/(16.00 + 1) = 36.85×10⁻³. Between two phases at equilibrium the difference of their 1000 ln β is the vibrational part of the fractionation, per thousand. In the heaviest elements the nucleus's size matters more.

| Element | Atoms | Nearest neighbour (Å) | K at 20 K (meV) | K at 300 K | K at 600 K | Force constant (N/m) | 1000 ln β at 300 K | At 600 K |
| --- | --- | --- | --- | --- | --- | --- | --- | --- |
| O | 1 | 1.953 | 41.074 | 54.972 | 86.569 | 239 | 36.85 | 10.26 |
| O | 1 | 1.965 | 42.452 | 55.220 | 86.635 | 240 | 37.41 | 10.33 |
| O | 1 | 1.972 | 42.160 | 54.989 | 86.490 | 236 | 36.89 | 10.16 |
| O | 1 | 1.953 | 42.431 | 55.503 | 86.828 | 245 | 38.06 | 10.55 |
| O | 1 | 1.979 | 41.039 | 54.224 | 86.031 | 223 | 35.15 | 9.64 |
| O | 1 | 1.950 | 43.321 | 56.030 | 87.136 | 253 | 39.26 | 10.90 |
| O | 1 | 1.953 | 41.140 | 54.993 | 86.580 | 239 | 36.90 | 10.27 |
| O | 1 | 1.965 | 42.469 | 55.227 | 86.639 | 240 | 37.43 | 10.33 |
| O | 1 | 1.953 | 42.438 | 55.507 | 86.831 | 245 | 38.07 | 10.55 |
| O | 1 | 1.972 | 42.169 | 54.997 | 86.495 | 236 | 36.91 | 10.17 |
| O | 1 | 1.950 | 43.326 | 56.034 | 87.139 | 254 | 39.27 | 10.90 |
| O | 1 | 1.979 | 41.036 | 54.225 | 86.032 | 223 | 35.15 | 9.64 |
| O | 1 | 1.996 | 42.876 | 55.066 | 86.475 | 234 | 37.06 | 10.15 |
| O | 1 | 1.967 | 43.942 | 56.011 | 87.073 | 251 | 39.21 | 10.83 |
| O | 1 | 1.953 | 42.954 | 55.693 | 86.940 | 248 | 38.49 | 10.68 |
| O | 1 | 1.977 | 42.107 | 55.045 | 86.530 | 237 | 37.02 | 10.21 |
| O | 1 | 1.973 | 42.733 | 55.540 | 86.836 | 245 | 38.14 | 10.56 |
| O | 1 | 1.944 | 43.121 | 55.863 | 87.050 | 251 | 38.88 | 10.80 |
| O | 1 | 1.996 | 42.872 | 55.060 | 86.471 | 234 | 37.05 | 10.14 |
| O | 1 | 1.967 | 43.939 | 56.009 | 87.072 | 251 | 39.21 | 10.83 |
| O | 1 | 1.977 | 42.105 | 55.046 | 86.531 | 237 | 37.02 | 10.21 |
| O | 1 | 1.953 | 42.939 | 55.688 | 86.937 | 248 | 38.48 | 10.67 |
| O | 1 | 1.944 | 43.123 | 55.865 | 87.051 | 251 | 38.88 | 10.80 |
| O | 1 | 1.973 | 42.732 | 55.541 | 86.837 | 245 | 38.15 | 10.56 |
| O | 1 | 1.994 | 42.707 | 54.989 | 86.438 | 234 | 36.89 | 10.11 |
| O | 1 | 1.958 | 42.819 | 55.750 | 86.987 | 250 | 38.62 | 10.73 |
| O | 1 | 1.966 | 43.049 | 55.760 | 86.971 | 249 | 38.64 | 10.71 |
| O | 1 | 1.946 | 44.191 | 56.325 | 87.283 | 257 | 39.93 | 11.07 |
| O | 1 | 1.957 | 43.671 | 55.816 | 86.959 | 248 | 38.77 | 10.70 |
| O | 1 | 1.973 | 42.360 | 55.189 | 86.614 | 239 | 37.34 | 10.31 |
| O | 1 | 1.994 | 42.704 | 54.984 | 86.435 | 233 | 36.88 | 10.10 |
| O | 1 | 1.958 | 42.813 | 55.746 | 86.984 | 249 | 38.61 | 10.73 |
| O | 1 | 1.946 | 44.193 | 56.327 | 87.284 | 257 | 39.93 | 11.07 |
| O | 1 | 1.966 | 43.046 | 55.759 | 86.971 | 249 | 38.64 | 10.71 |
| O | 1 | 1.973 | 42.358 | 55.189 | 86.615 | 239 | 37.34 | 10.31 |
| O | 1 | 1.957 | 43.675 | 55.820 | 86.961 | 248 | 38.78 | 10.70 |
| K | 1 | 2.602 | 15.273 | 41.052 | 78.710 | 72 | 2.19 | 0.56 |
| K | 1 | 2.553 | 14.288 | 40.930 | 78.650 | 68 | 2.08 | 0.53 |
| K | 1 | 2.553 | 14.287 | 40.930 | 78.650 | 68 | 2.08 | 0.53 |
| K | 1 | 2.602 | 15.276 | 41.053 | 78.710 | 72 | 2.19 | 0.56 |
| Ag | 1 | 2.579 | 7.425 | 39.335 | 77.836 | 48 | 0.20 | 0.05 |
| Ag | 1 | 2.578 | 7.429 | 39.335 | 77.837 | 48 | 0.20 | 0.05 |
| Sb | 1 | 1.953 | 22.944 | 44.356 | 80.498 | 580 | 1.76 | 0.46 |
| Sb | 1 | 1.950 | 22.973 | 44.397 | 80.521 | 584 | 1.77 | 0.47 |
| Sb | 1 | 1.953 | 22.749 | 44.334 | 80.486 | 578 | 1.75 | 0.46 |
| Sb | 1 | 1.953 | 22.748 | 44.334 | 80.487 | 578 | 1.75 | 0.46 |
| Sb | 1 | 1.950 | 22.975 | 44.398 | 80.521 | 585 | 1.77 | 0.47 |
| Sb | 1 | 1.958 | 23.313 | 44.560 | 80.609 | 602 | 1.82 | 0.48 |
| Sb | 1 | 1.944 | 22.846 | 44.368 | 80.507 | 582 | 1.76 | 0.46 |
| Sb | 1 | 1.944 | 22.847 | 44.367 | 80.507 | 582 | 1.76 | 0.46 |
| Sb | 1 | 1.958 | 23.314 | 44.561 | 80.610 | 602 | 1.82 | 0.48 |
| Sb | 1 | 1.953 | 22.947 | 44.357 | 80.499 | 580 | 1.76 | 0.46 |
| Sb | 1 | 1.946 | 23.013 | 44.428 | 80.539 | 588 | 1.78 | 0.47 |
| Sb | 1 | 1.946 | 23.013 | 44.428 | 80.539 | 588 | 1.78 | 0.47 |
| Hg | 1 | 2.449 | 7.138 | 39.392 | 77.867 | 99 | 0.12 | 0.03 |
| Hg | 1 | 2.450 | 7.053 | 39.372 | 77.856 | 96 | 0.11 | 0.03 |
| Hg | 1 | 2.449 | 7.122 | 39.391 | 77.866 | 99 | 0.12 | 0.03 |
| Hg | 1 | 2.450 | 7.053 | 39.373 | 77.857 | 96 | 0.11 | 0.03 |
| Tl | 1 | 2.514 | 5.478 | 39.109 | 77.724 | 55 | 0.06 | 0.02 |
| Tl | 1 | 2.514 | 5.471 | 39.109 | 77.723 | 54 | 0.06 | 0.02 |

### Limits

As a test, six supercells were drawn from the harmonic phonons' own distribution of displacements, with zero-point motion. This is the rms force that the harmonic constants miss in them, as a share of the whole, at the first of 100, 300 and 600 K where it passes 40%. The test's supercell is smaller than the phonons', and has harmonic constants of its own. A large share need not shift an element's mean frequency much.

| T (K) | All atoms of ordering F1-1 | O | K | Ag | Sb | Hg | Tl |
| --- | --- | --- | --- | --- | --- | --- | --- |
| 300 | 23% | 20% | 25% | 53% | 21% | 54% | 40% |

| T (K) | All atoms of ordering F1-26 | Hg | Ag | Sb | O | K | Tl |
| --- | --- | --- | --- | --- | --- | --- | --- |
| 300 | 23% | 55% | 55% | 21% | 20% | 28% | 52% |

The motion is harmonic, so the peaks are symmetric. These values have no error bar of their own. For Hg in ordering F1-1 54% of the rms force isn't harmonic at 300 K, so that element's motion is rough from there. For Hg in ordering F1-26 55% of the rms force isn't harmonic at 300 K, so that element's motion is rough from there. No separate long-range electric term is added to the phonons, so the splitting of longitudinal from transverse optical modes is missing at Γ and rough near it. The Hg–O shell has no clear end, as the next distance after 2.685 Å is 2.801 Å. The list of K–K contacts stops at a gap after 3.138 Å. The next, at 4.218 Å, is still a close one, so the count doesn't give the coordination number. Neutrons are strongly absorbed by natural Hg, and that absorption is left out.

## Optical properties of K2TlAgHg2Sb6O18 in polymorph F1

Values are weighted means over 2 orderings of this polymorph, ordering F1-1 (P1) (70%) and ordering F1-26 (P1) (29%), which together stand for 99% of its weight at 300 K. Each one's share includes the orderings that it stands for, which have no DFT of their own.

### Ordering F1-1 (P1)

#### Set-up

The cell has 60 atoms, and these vectors in Å, which fix the axes x, y and z and all fractional coordinates: a₁ = (7.3781, 0.0023, -0.0031); a₂ = (-0.0222, 10.3833, -0.0023); a₃ = (-3.6871, -5.1875, 11.0477). The ground state is that of r²SCAN+rVV10 in VASP, at 600 eV on a 3×2×2 mesh, with 580 valence electrons.

```
       N       E                     dE             d eps       ncg     rms          rms(c)
DAV:   1    -0.969499376088E+03   -0.96950E+03   -0.24410E+01  9800   0.690E+01    0.631E+00
DAV:   2    -0.969128191474E+03    0.37118E+00   -0.41842E+00  9848   0.312E+01    0.400E+00
DAV:   3    -0.969120165285E+03    0.80262E-02   -0.10057E+00 10712   0.977E+00    0.367E+00
DAV:   4    -0.969120269474E+03   -0.10419E-03   -0.18552E-01 10784   0.532E+00    0.164E+00
DAV:   5    -0.969112834273E+03    0.74352E-02   -0.82054E-02 10680   0.405E+00    0.597E-01
DAV:   6    -0.969115095067E+03   -0.22608E-02   -0.48076E-02 10448   0.234E+00    0.373E-01
DAV:   7    -0.969115516383E+03   -0.42132E-03   -0.10619E-02 10968   0.821E-01    0.240E-01
DAV:   8    -0.969115470937E+03    0.45446E-04   -0.40328E-03  9624   0.741E-01    0.154E-01
DAV:   9    -0.969115487696E+03   -0.16759E-04   -0.10949E-03  9624   0.377E-01    0.610E-02
DAV:  10    -0.969115513261E+03   -0.25565E-04   -0.47716E-04  9080   0.213E-01    0.451E-02
DAV:  11    -0.969115513626E+03   -0.36579E-06   -0.13174E-04  6192   0.115E-01
   1 F= -.96911551E+03 E0= -.96911551E+03  d E =-.408152E-48
```

Its density was then held while many empty bands were found on other meshes. ε₂ is the sum of the squared dipoles of all the vertical transitions at each energy, broadened by Gaussians of 0.1 eV, since tetrahedra need too much memory in so large a cell. This treats electrons and holes as independent, so it has no excitons, no local fields and no transitions that need a phonon. These are the optical run's main settings.

```
ENCUT = 600
NBANDS = 530
ISMEAR = 0
SIGMA = 0.1
METAGGA = R2SCAN
LUSE_VDW = True
BPARAM = 11.95
CPARAM = 0.0093
ICHARG = 11
LOPTICS = True
OMEGAMAX = 120
NEDOS = 12001
CSHIFT = 1e-06
```

#### Convergence

On the 2×2×1 mesh VASP's real part begins with the static tensor:

```
  frequency dependent      REAL DIELECTRIC FUNCTION (independent particle, no local field effects) density-density
     E(ev)        X           Y           Z
    0.000000    4.511729    4.390364    4.519599
```

On the 3×3×2 mesh VASP's real part begins with the static tensor:

```
  frequency dependent      REAL DIELECTRIC FUNCTION (independent particle, no local field effects) density-density
     E(ev)        X           Y           Z
    0.000000    4.417255    4.409646    4.592283
```

| Mesh | Distinct points | Bands | Complete to (eV) | Least direct gap (eV) | ε₁(0) along x | Along y | Along z | Mean |
| --- | --- | --- | --- | --- | --- | --- | --- | --- |
| 2×2×1 | 4 | 544 | 24.51 | 2.026 | 4.511 | 4.390 | 4.519 | 4.473 |
| 3×3×2 | 10 | 544 | 24.47 | 2.067 | 4.417 | 4.409 | 4.592 | 4.473 |

A run is complete up to its top band's lowest level, measured from the valence top. VASP rounds the number of bands up to suit its processors, so two meshes can have unlike numbers. The finer mesh is the one used from here on. As a check, the static limit was also summed directly from the dipoles at the mesh's points, as ε = 1 + (8π e²/V) Σ w r²/ΔE, where r² is the squared dipole as a mean over x, y and z, with e² = 14.400 eV Å, V = 846.14 Å³ and w each point's weight with its spins. That gives 4.472, against 4.473 from VASP. Up to 22 eV, where both runs are complete, this sum is 4.316 on the coarser mesh and 4.315 on the finer. The table shows how this sum and the oscillator strengths build up with the transitions' energy.

| Up to (eV) | ε₁(0) so far | Electrons' worth of strength |
| --- | --- | --- |
| 3 | 1.338 | 1.21 |
| 4 | 1.626 | 3.41 |
| 5 | 1.986 | 7.93 |
| 6 | 2.272 | 13.24 |
| 7 | 2.580 | 21.21 |
| 8 | 2.828 | 29.76 |
| 9 | 3.073 | 40.71 |
| 10 | 3.339 | 55.36 |
| 12 | 3.663 | 79.04 |
| 14 | 3.871 | 100.38 |
| 16 | 4.022 | 121.21 |
| 18 | 4.145 | 142.99 |
| 20 | 4.243 | 164.44 |
| 22 | 4.315 | 183.86 |
| 24 | 4.377 | 203.94 |
| 26 | 4.415 | 218.36 |
| 28 | 4.432 | 225.97 |
| 30 | 4.441 | 230.85 |
| all | 4.472 | 265.87 |

A complete set of bands would give about the cell's 580 electrons, so 314 are missing, all in transitions above 24.47 eV. One electron's strength at the energy ΔE adds (4π e² ħ²/mV)/ΔE² = 1.63 eV²/ΔE² to the static permittivity. So the permittivity here is too low, by at most 314 × 1.63/24.47² = 0.85, and by less as far as those transitions lie higher.

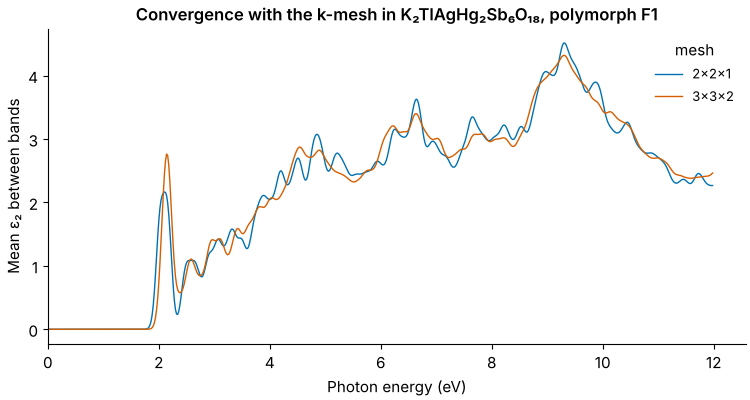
Ordering F1-1 (P1). The mean ε₂ of transitions between bands on each k-mesh, as calculated, with no shift and no further smoothing.

#### The gap

The band edges were sought on the finer mesh and in a further run at the held density, at Γ and at the band edges' own points. These are VASP's levels in eV round the gap, where the edges and the least direct gap lie.

```
 k-point     2 :       0.5000    0.3333    0.5000
  band No.  band energies     occupation
    289       3.8929      2.00000
    290       4.3518      2.00000
    291       6.3464      0.00000
    292       6.9775      0.00000
 k-point     3 :       0.0000    0.0000    0.0000
  band No.  band energies     occupation
    289       3.8023      2.00000
    290       3.9078      2.00000
    291       5.9794      0.00000
    292       6.4459      0.00000
```

So r²SCAN+rVV10 has the valence top at (0.5, 0.333, 0.5) and the conduction bottom at Γ, and its gap is 5.9794 − 4.3518 = 1.628 eV. The least direct gap is 1.995 eV, at (0.5, 0.333, 0.5).

A semilocal functional tends to make gaps too narrow, so the levels were calculated again in the hybrid HSE06. A gap needs fewer k-points than a spectrum does. It was run at 500 eV on a 2×2×1 mesh, with the band edges' own points added at no weight where the mesh lacks them. r²SCAN was run first with the same settings and no rVV10, to give the starting orbitals and a gap to compare with.

```
 k-point     4 :       0.5000    0.5000    0.0000
  band No.  band energies     occupation
    289       3.9224      2.00000
    290       4.3727      2.00000
    291       6.4117      0.00000
    292       7.0379      0.00000
 k-point     1 :       0.0000    0.0000    0.0000
  band No.  band energies     occupation
    289       3.8219      2.00000
    290       3.9283      2.00000
    291       6.0065      0.00000
    292       6.4764      0.00000
 k-point     5 :       0.5000    0.3333    0.5000
  band No.  band energies     occupation
    289       3.9125      2.00000
    290       4.3694      2.00000
    291       6.3769      0.00000
    292       7.0236      0.00000
```

Its gap is 6.0065 − 4.3727 = 1.634 eV, and its least direct gap among these few points 2.007 eV. The hybrid then took these settings and cycles.

```
ENCUT = 500
NBANDS = 304
GGA = PE
LHFCALC = True
HFSCREEN = 0.20787
PRECFOCK = Fast
```

```
       N       E                     dE             d eps       ncg     rms          rms(c)
DAV:   1    -0.407129537668E+03   -0.40713E+03   -0.77984E+00  5360   0.155E+01    0.171E+00
DAV:   2    -0.407258667404E+03   -0.12913E+00   -0.10071E+00  5872   0.726E+00    0.223E+00
DAV:   3    -0.407268423510E+03   -0.97561E-02   -0.16581E-01  5440   0.260E+00    0.178E+00
DAV:   4    -0.407270649407E+03   -0.22259E-02   -0.60798E-02  4528   0.156E+00    0.147E+00
DAV:   5    -0.407272004879E+03   -0.13555E-02   -0.25358E-02  4160   0.973E-01    0.105E+00
DAV:   6    -0.407272047341E+03   -0.42462E-04   -0.80936E-03  3008   0.784E-01    0.804E-01
DAV:   7    -0.407271635888E+03    0.41145E-03   -0.17608E-03  1760   0.568E-01
   1 F= -.40727164E+03 E0= -.40727164E+03  d E =-.278846E-72
```

These are its levels at every point that was run.

```
 k-point     1 :       0.0000    0.0000    0.0000
  band No.  band energies     occupation
    289       3.3418      2.00000
    290       3.4592      2.00000
    291       6.1698      0.00000
    292       6.7710      0.00000
 k-point     2 :       0.5000    0.0000    0.0000
  band No.  band energies     occupation
    289       3.4092      2.00000
    290       3.8906      2.00000
    291       6.7777      0.00000
    292       7.3091      0.00000
 k-point     3 :       0.0000    0.5000    0.0000
  band No.  band energies     occupation
    289       3.1043      2.00000
    290       3.6199      2.00000
    291       6.5615      0.00000
    292       6.8391      0.00000
 k-point     4 :       0.5000    0.5000    0.0000
  band No.  band energies     occupation
    289       3.4356      2.00000
    290       3.9210      2.00000
    291       6.6858      0.00000
    292       7.3747      0.00000
 k-point     5 :       0.5000    0.3333    0.5000
  band No.  band energies     occupation
    289       3.4266      2.00000
    290       3.9172      2.00000
    291       6.6436      0.00000
    292       7.3679      0.00000
```

The valence top lies at (0.5, 0.5, 0) and the conduction bottom at Γ, so the gap is 6.1698 − 3.9210 = 2.249 eV. Among these points the least direct gap is 2.711 eV, at Γ. At the same settings the hybrid thus changes the gap by +0.615 eV. Those settings, with no rVV10, a lower cutoff and fewer points, take the gap from r²SCAN+rVV10's 1.628 to 1.634 eV, which no error bar here covers. Against the gap of the spectrum's own bands, HSE06's lies 2.2488 − 1.6276 = 0.6212 eV higher. Moving all their empty levels up by that puts their least direct gap at 1.995 + 0.621 = 2.62 eV.

For an error bar both were run again on a 2×1×1 mesh. First r²SCAN, then HSE06:

```
 k-point     3 :       0.5000    0.3333    0.5000
  band No.  band energies     occupation
    289       3.9068      2.00000
    290       4.3575      2.00000
    291       6.3651      0.00000
    292       7.0228      0.00000
 k-point     1 :       0.0000    0.0000    0.0000
  band No.  band energies     occupation
    289       3.8147      2.00000
    290       3.9190      2.00000
    291       6.0067      0.00000
    292       6.4648      0.00000
```

```
 k-point     3 :       0.5000    0.3333    0.5000
  band No.  band energies     occupation
    289       3.4274      2.00000
    290       3.9149      2.00000
    291       6.6317      0.00000
    292       7.3668      0.00000
 k-point     1 :       0.0000    0.0000    0.0000
  band No.  band energies     occupation
    289       3.3353      2.00000
    290       3.4505      2.00000
    291       6.1783      0.00000
    292       6.7652      0.00000
```

Here the gaps are 6.0067 − 4.3575 = 1.649 eV and 6.1783 − 3.9149 = 2.263 eV, so the hybrid's change is +0.614 eV. HSE06's gaps on the two meshes differ by |2.2488 − 2.2634| = 0.0146 eV.

Heavy atoms' orbitals make up part of the band edges, so r²SCAN was also run with spinors and spin–orbit coupling, self-consistently on a 2×2×1 mesh with the band edges' own points added. These are the edges without the coupling, and then with it, where each level holds one electron.

```
 k-point     4 :       0.5000    0.5000    0.0000
  band No.  band energies     occupation
    289       3.9216      2.00000
    290       4.3712      2.00000
    291       6.4109      0.00000
    292       7.0376      0.00000
 k-point     1 :       0.0000    0.0000    0.0000
  band No.  band energies     occupation
    289       3.8211      2.00000
    290       3.9272      2.00000
    291       6.0065      0.00000
    292       6.4758      0.00000
```

```
 k-point     4 :       0.5000    0.5000    0.0000
  band No.  band energies     occupation
    577       3.9278      1.00000
    578       3.9278      1.00000
    579       4.3788      1.00000
    580       4.3788      1.00000
    581       6.3981      0.00000
    582       6.3981      0.00000
    583       7.0177      0.00000
    584       7.0177      0.00000
 k-point     1 :       0.0000    0.0000    0.0000
  band No.  band energies     occupation
    577       3.8262      1.00000
    578       3.8262      1.00000
    579       3.9396      1.00000
    580       3.9396      1.00000
    581       6.0020      0.00000
    582       6.0020      0.00000
    583       6.4622      0.00000
    584       6.4622      0.00000
```

The gap goes from 6.0065 − 4.3712 = 1.635 eV to 6.0020 − 4.3788 = 1.623 eV, a change of -0.012 eV. Added to HSE06's gap, that gives 2.24 eV. The spectrum below leaves the coupling out.

#### Which transitions are allowed

A transition's oscillator strength along an axis is f = ΔE |r|² / (ħ²/2m), with r the dipole between its two states, read from VASP's file WAVEDER. It is added up over degenerate levels, for one spin. ħ²/2m is 3.810 eV Å². Here and below, physical constants are CODATA's. V1 is the highest filled band and C1 the lowest empty one. Here a transition counts as allowed if f reaches 0.05 along some axis, as forbidden if it stays under 0.001, and as weak in between. These are the lowest at the points of the further run, among those from at most the 11 highest filled bands to at most the 7 lowest empty ones, with r²SCAN+rVV10's own energies.

At (-0.333, 0.333, 0.5):

| ΔE (eV) | From | To | r² along x, y, z (Å²) | f along x | f along y | f along z | Kind |
| --- | --- | --- | --- | --- | --- | --- | --- |
| 2.067 | V1 (O p 42%, Ag d 25% and Hg s 19%) | C1 (Hg s 43% and O p 30%) | 0.6197, 0.8950, 0.2229 | 0.3362 | 0.4855 | 0.1209 | allowed |
| 2.494 | V1 (O p 42%, Ag d 25% and Hg s 19%) | C2 (O p 31%, Hg s 30% and Sb s 13%) | 0.0989, 0.0885, 0.2027 | 0.0647 | 0.0579 | 0.1326 | allowed |
| 2.552 | V2 (O p 52% and Hg s 18%) | C1 (Hg s 43% and O p 30%) | 0.1829, 0.0487, 0.0343 | 0.1225 | 0.0326 | 0.0230 | allowed |
| 2.769 | V3 (O p 57% and Ag d 34%) | C1 (Hg s 43% and O p 30%) | 0.0192, 0.0085, 0.0006 | 0.0140 | 0.0062 | 0.0004 | weak |
| 2.826 | V4 (O p 55% and Ag d 34%) | C1 (Hg s 43% and O p 30%) | 0.0220, 0.0289, 0.0207 | 0.0163 | 0.0214 | 0.0153 | weak |
| 2.858 | V5 (O p 56% and Ag d 36%) | C1 (Hg s 43% and O p 30%) | 0.0183, 0.0116, 0.0640 | 0.0137 | 0.0087 | 0.0480 | weak |
| 2.883 | V6 (O p 55% and Ag d 37%) | C1 (Hg s 43% and O p 30%) | 0.0126, 0.0122, 0.0076 | 0.0095 | 0.0092 | 0.0058 | weak |
| 2.923 | V1 (O p 42%, Ag d 25% and Hg s 19%) | C3 (O p 34%, Sb s 31% and O s 13%) | 0.1443, 0.1117, 0.0174 | 0.1107 | 0.0857 | 0.0134 | allowed |
| 2.979 | V2 (O p 52% and Hg s 18%) | C2 (O p 31%, Hg s 30% and Sb s 13%) | 0.0356, 0.0063, 0.6220 | 0.0278 | 0.0049 | 0.4863 | allowed |
| 2.979 | V7 (O p 62%, Ag d 21% and Tl s 11%) | C1 (Hg s 43% and O p 30%) | 0.0082, 0.0007, 0.0044 | 0.0064 | 0.0005 | 0.0035 | weak |
| 3.039 | V8 (O p 64%, Tl s 18% and Ag d 11%) | C1 (Hg s 43% and O p 30%) | 0.0568, 0.0086, 0.0251 | 0.0453 | 0.0069 | 0.0200 | weak |
| 3.106 | V1 (O p 42%, Ag d 25% and Hg s 19%) | C4 (O p 35%, Sb s 26% and Hg s 12%) | 0.1145, 0.0088, 0.0982 | 0.0934 | 0.0072 | 0.0800 | allowed |

At (0.5, 0.333, 0.5):

| ΔE (eV) | From | To | r² along x, y, z (Å²) | f along x | f along y | f along z | Kind |
| --- | --- | --- | --- | --- | --- | --- | --- |
| 1.995 | V1 (O p 42%, Ag d 25% and Hg s 19%) | C1 (Hg s 43% and O p 29%) | 1.5054, 0.7940, 0.1380 | 0.7881 | 0.4157 | 0.0723 | allowed |
| 2.454 | V2 (O p 54% and Hg s 17%) | C1 (Hg s 43% and O p 29%) | 0.0341, 0.0168, 0.0071 | 0.0220 | 0.0108 | 0.0046 | weak |
| 2.626 | V1 (O p 42%, Ag d 25% and Hg s 19%) | C2 (Hg s 43% and O p 32%) | 0.0269, 0.0000, 0.2128 | 0.0186 | 0.0000 | 0.1467 | allowed |
| 2.767 | V3 (O p 56% and Ag d 31%) | C1 (Hg s 43% and O p 29%) | 0.0398, 0.0128, 0.0017 | 0.0289 | 0.0093 | 0.0012 | weak |
| 2.824 | V4 (O p 54% and Ag d 39%) | C1 (Hg s 43% and O p 29%) | 0.0049, 0.0311, 0.0026 | 0.0037 | 0.0231 | 0.0019 | weak |
| 2.855 | V5 (O p 58% and Ag d 34%) | C1 (Hg s 43% and O p 29%) | 0.0487, 0.0123, 0.0899 | 0.0365 | 0.0092 | 0.0673 | allowed |
| 2.904 | V6 (O p 57% and Ag d 31%) | C1 (Hg s 43% and O p 29%) | 0.0001, 0.0054, 0.0055 | 0.0001 | 0.0042 | 0.0042 | weak |
| 2.908 | V1 (O p 42%, Ag d 25% and Hg s 19%) | C3 (O p 33%, Sb s 21% and O s 12%) | 0.1161, 0.0406, 0.1075 | 0.0886 | 0.0310 | 0.0820 | allowed |
| 2.944 | V7 (O p 71% and Ag d 15%) | C1 (Hg s 43% and O p 29%) | 0.0034, 0.0006, 0.0118 | 0.0026 | 0.0004 | 0.0091 | weak |
| 3.025 | V8 (O p 64% and Tl s 19%) | C1 (Hg s 43% and O p 29%) | 0.0741, 0.0046, 0.0122 | 0.0589 | 0.0037 | 0.0097 | allowed |
| 3.085 | V2 (O p 54% and Hg s 17%) | C2 (Hg s 43% and O p 32%) | 0.0083, 0.0123, 0.6324 | 0.0067 | 0.0100 | 0.5120 | allowed |
| 3.147 | V1 (O p 42%, Ag d 25% and Hg s 19%) | C4 (O p 38%, Sb s 34% and O s 10%) | 0.1037, 0.0247, 0.0249 | 0.0857 | 0.0204 | 0.0206 | allowed |

At Γ:

| ΔE (eV) | From | To | r² along x, y, z (Å²) | f along x | f along y | f along z | Kind |
| --- | --- | --- | --- | --- | --- | --- | --- |
| 2.072 | V1 (O p 41%, Ag d 22% and Hg s 15%) | C1 (Sb s 46%, O p 28% and O s 13%) | 0.0095, 0.0037, 0.0066 | 0.0052 | 0.0020 | 0.0036 | weak |
| 2.177 | V2 (O p 46%, Ag d 16% and Hg s 14%) | C1 (Sb s 46%, O p 28% and O s 13%) | 0.0005, 0.0016, 0.0025 | 0.0003 | 0.0009 | 0.0014 | weak |
| 2.313 | V3 (O p 53% and Ag d 44%) | C1 (Sb s 46%, O p 28% and O s 13%) | 0.0004, 0.0012, 0.0001 | 0.0002 | 0.0007 | 0.0001 | forbidden |
| 2.423 | V4 (O p 59%, Tl s 19% and Ag d 11%) | C1 (Sb s 46%, O p 28% and O s 13%) | 0.0001, 0.0012, 0.0004 | 0.0001 | 0.0008 | 0.0003 | forbidden |
| 2.515 | V5 (O p 57% and Ag d 38%) | C1 (Sb s 46%, O p 28% and O s 13%) | 0.0005, 0.0003, 0.0009 | 0.0003 | 0.0002 | 0.0006 | forbidden |
| 2.538 | V1 (O p 41%, Ag d 22% and Hg s 15%) | C2 (Hg s 46% and O p 30%) | 0.0002, 0.1307, 0.6078 | 0.0001 | 0.0871 | 0.4049 | allowed |
| 2.538 | V6 (O p 54% and Ag d 39%) | C1 (Sb s 46%, O p 28% and O s 13%) | 0.0001, 0.0003, 0.0004 | 0.0001 | 0.0002 | 0.0003 | forbidden |
| 2.598 | V7 (O p 52% and Ag d 44%) | C1 (Sb s 46%, O p 28% and O s 13%) | 0.0001, 0.0000, 0.0001 | 0.0001 | 0.0000 | 0.0000 | forbidden |
| 2.644 | V2 (O p 46%, Ag d 16% and Hg s 14%) | C2 (Hg s 46% and O p 30%) | 0.1051, 0.1735, 0.0136 | 0.0729 | 0.1204 | 0.0094 | allowed |
| 2.701 | V8 (O p 96%) | C1 (Sb s 46%, O p 28% and O s 13%) | 0.0001, 0.0000, 0.0010 | 0.0001 | 0.0000 | 0.0007 | forbidden |
| 2.762 | V9 (O p 95%) | C1 (Sb s 46%, O p 28% and O s 13%) | 0.0001, 0.0001, 0.0001 | 0.0001 | 0.0001 | 0.0001 | forbidden |
| 2.779 | V3 (O p 53% and Ag d 44%) | C2 (Hg s 46% and O p 30%) | 0.0494, 0.0000, 0.0015 | 0.0360 | 0.0000 | 0.0011 | weak |

The lowest transition, at (0.5, 0.333, 0.5), goes from O p 42%, Ag d 25% and Hg s 19% to Hg s 43% and O p 29%. It is allowed, with f = 0.788 along x.

#### The spectrum

These are rows of VASP's imaginary part, every 0.1 eV and then every 0.5, on the 3×3×2 mesh, from just under the gap, before any shift.

```
  frequency dependent IMAGINARY DIELECTRIC FUNCTION (independent particle, no local field effects) density-density
     E(ev)      X         Y         Z
    1.700000    0.000001    0.000001    0.000000
    1.800000    0.000488    0.000679    0.000181
    1.900000    0.044953    0.059529    0.018738
    2.000000    0.718561    0.861072    0.415445
    2.100000    2.463617    2.582555    2.258310
    2.200000    2.335448    2.196215    2.615548
    2.300000    0.678121    1.036558    0.902222
    2.400000    0.278175    0.787423    0.642478
    2.500000    0.652536    0.804955    1.204623
    2.600000    0.719011    1.042839    1.489741
    2.700000    0.601498    0.911486    1.135525
    2.800000    0.799808    0.657093    1.250277
    2.900000    0.972886    0.665493    2.193115
    3.000000    0.842025    0.654256    2.722024
    3.100000    0.869274    0.896096    2.543277
    3.200000    1.090402    0.976033    1.557913
    3.300000    1.481307    1.060060    1.206695
    3.400000    1.828340    1.493761    1.458557
    3.500000    1.588320    1.603368    1.372312
    3.600000    1.789847    1.478068    1.617088
    3.700000    1.963721    1.497962    1.791998
    3.800000    2.056852    1.920188    1.773951
    3.900000    2.029119    1.963883    1.804951
    4.000000    2.160669    1.959798    2.053854
    4.100000    2.041577    2.039372    2.052333
    4.200000    2.007417    2.122780    2.121666
    4.300000    2.255273    2.442306    2.198247
    4.400000    2.573750    2.805815    2.425513
    4.500000    2.810438    3.004771    2.731194
    4.600000    2.846169    2.884291    2.782384
    4.700000    2.862041    2.769652    2.505611
    4.800000    2.821504    2.860280    2.531740
    4.900000    2.803687    2.900575    2.801214
    5.000000    2.639931    2.653899    2.758970
    5.100000    2.745561    2.246130    2.639316
    5.200000    2.909611    2.158781    2.397300
    5.300000    2.699471    2.173937    2.456192
    5.400000    2.515868    2.187844    2.446378
    5.500000    2.447505    2.121182    2.405360
    5.600000    2.311879    2.128089    2.649322
    5.700000    2.378219    2.136344    2.859866
    5.800000    2.434301    2.255822    2.854373
    5.900000    2.494709    2.398469    2.848280
    6.000000    2.817040    2.605388    3.074343
    6.100000    3.024346    2.919510    3.270745
    6.200000    3.157256    3.184653    3.279832
    6.300000    3.008053    3.218020    3.146928
    6.400000    2.971536    3.253582    3.135295
    6.500000    3.122051    3.170667    3.146541
    6.600000    3.377688    3.362913    3.376416
    6.700000    3.207799    3.320553    3.441882
    6.800000    2.698557    3.235595    3.466886
    6.900000    2.537028    3.146059    3.347847
    7.000000    2.745669    3.073884    3.180254
    7.100000    2.873890    2.856300    2.959619
    7.200000    2.704518    2.600111    2.860449
    7.300000    2.611856    2.657462    2.937749
    7.400000    2.594615    2.781123    3.044156
    7.500000    2.557810    2.877794    3.081334
    7.600000    2.656596    3.075132    3.137682
    7.700000    2.850143    3.108669    3.275153
    7.800000    2.933315    3.034521    3.270937
    7.900000    2.907031    2.934219    3.189585
    8.000000    2.980234    2.847409    3.076781
    8.100000    2.983948    2.947864    3.084463
    8.200000    2.889614    3.070362    3.072545
    8.300000    2.766111    3.100190    3.005333
    8.400000    2.699887    3.092099    2.896511
    8.500000    2.866800    3.189996    3.008869
    8.600000    3.198144    3.208394    3.163934
    8.700000    3.654050    3.448988    3.412016
    8.800000    3.957540    3.733769    3.633615
    8.900000    4.044957    3.819890    3.833148
    9.000000    4.181282    3.836710    3.901631
    9.100000    4.351655    4.026881    3.889058
    9.200000    4.563763    4.238532    3.840398
    9.300000    4.694230    4.301500    3.950085
    9.400000    4.441888    4.113218    4.033732
    9.500000    4.151593    3.905728    4.059618
    9.600000    3.966532    3.760568    4.020686
    9.700000    3.874633    3.605809    3.986921
    9.800000    3.646887    3.487956    3.835544
    9.900000    3.547362    3.438479    3.748493
   10.000000    3.328809    3.366902    3.627113
   10.100000    3.265585    3.481374    3.544040
   10.200000    3.214825    3.554572    3.386083
   10.300000    3.194164    3.405152    3.261244
   10.400000    3.200426    3.304832    3.271184
   10.500000    3.139775    3.163954    3.233504
   10.600000    2.885989    3.026272    3.078460
   10.700000    2.695672    2.876476    2.938943
   10.800000    2.676238    2.714609    2.856192
   10.900000    2.638012    2.679116    2.756499
   11.000000    2.639123    2.708983    2.754942
   11.100000    2.633200    2.667496    2.679041
   11.200000    2.590361    2.585293    2.518750
   11.300000    2.513116    2.404107    2.450543
   11.400000    2.526640    2.315299    2.452110
   11.500000    2.449784    2.358419    2.349219
   11.600000    2.379133    2.401314    2.364282
   11.700000    2.406019    2.413631    2.379899
   11.800000    2.445031    2.403195    2.371301
   11.900000    2.489506    2.426661    2.318367
   12.000000    2.520723    2.546171    2.377271
   12.500000    2.351636    2.264086    2.184444
   13.000000    2.089719    2.050107    2.056750
   13.500000    1.941242    1.928960    1.973024
   14.000000    1.784670    1.866151    1.794356
   14.500000    1.770776    1.828753    1.718442
   15.000000    1.786379    1.775792    1.744721
   15.500000    1.857721    1.686724    1.679798
   16.000000    1.877614    1.931018    1.797125
   16.500000    1.754534    1.749248    1.621530
   17.000000    1.609877    1.595004    1.582852
   17.500000    1.518438    1.621618    1.573458
   18.000000    1.519937    1.583246    1.524153
   18.500000    1.580532    1.740604    1.583895
   19.000000    1.403372    1.477895    1.459195
   19.500000    1.299070    1.336461    1.302240
   20.000000    1.294355    1.345456    1.284653
   20.500000    1.277203    1.271906    1.221283
   21.000000    1.222156    1.131121    1.200687
   21.500000    1.134982    1.071998    1.132077
   22.000000    1.004634    1.078248    1.044179
   22.500000    1.044789    1.165679    1.073023
   23.000000    1.136831    1.105291    1.138073
   23.500000    1.146859    1.034357    1.130538
   24.000000    1.031615    1.122458    1.087306
```

Every transition under 30 eV was moved up by the 0.621 eV that brings the gap to HSE06's, with its dipole kept, and ε₁ was found again. That takes the mean static permittivity from 4.47 to 4.16, with principal values from 4.02 to 4.33.

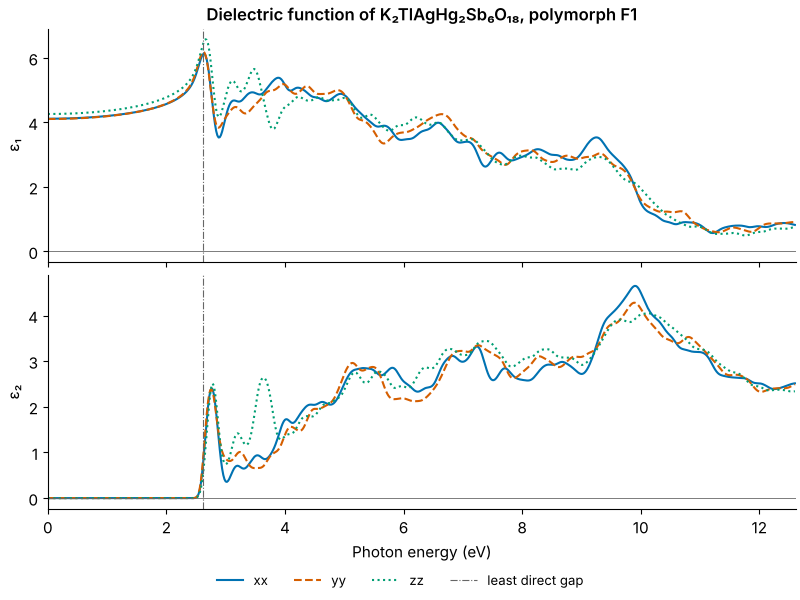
Ordering F1-1 (P1). The real (top) and imaginary (bottom) diagonal parts of the dielectric tensor from independent transitions in r²SCAN+rVV10, moved up by 0.62 eV to HSE06's gap, smoothed by 0.05 eV.

The table gives the tensor that results, in the axes above, each value as a mean over 0.02 eV. The complex index is n + ik = √ε, the absorption coefficient is α = 4πk/λ, and the reflectance face on is |(√ε − 1)/(√ε + 1)|². In the table n, k and α are those of the mean of the tensor's diagonal, and R is the mean over its three principal polarisations.

| Energy (eV) | ε₁ xx | ε₁ yy | ε₁ zz | ε₁ xy | ε₁ xz | ε₁ yz | ε₂ xx | ε₂ yy | ε₂ zz | ε₂ xy | ε₂ xz | ε₂ yz | n | k | α (1/µm) | R (%) |
| --- | --- | --- | --- | --- | --- | --- | --- | --- | --- | --- | --- | --- | --- | --- | --- | --- |
| 0.0 | 4.12 | 4.11 | 4.26 | 0.10 | -0.07 | -0.05 | 0.00 | 0.00 | 0.00 | 0.00 | 0.00 | 0.00 | 2.040 | 0.000 | 0.00 | 11.7 |
| 0.5 | 4.14 | 4.13 | 4.28 | 0.10 | -0.07 | -0.06 | 0.00 | 0.00 | 0.00 | 0.00 | 0.00 | 0.00 | 2.045 | 0.000 | 0.00 | 11.8 |
| 1.0 | 4.20 | 4.19 | 4.36 | 0.11 | -0.08 | -0.07 | 0.00 | 0.00 | 0.00 | 0.00 | 0.00 | 0.00 | 2.062 | 0.000 | 0.00 | 12.0 |
| 1.5 | 4.33 | 4.32 | 4.50 | 0.15 | -0.10 | -0.09 | 0.00 | 0.00 | 0.00 | 0.00 | 0.00 | 0.00 | 2.094 | 0.000 | 0.00 | 12.5 |
| 1.7 | 4.40 | 4.40 | 4.59 | 0.17 | -0.11 | -0.11 | 0.00 | 0.00 | 0.00 | 0.00 | 0.00 | 0.00 | 2.113 | 0.000 | 0.00 | 12.8 |
| 1.8 | 4.45 | 4.45 | 4.64 | 0.19 | -0.12 | -0.12 | 0.00 | 0.00 | 0.00 | 0.00 | 0.00 | 0.00 | 2.125 | 0.000 | 0.00 | 12.9 |
| 1.9 | 4.51 | 4.51 | 4.70 | 0.21 | -0.13 | -0.13 | 0.00 | 0.00 | 0.00 | 0.00 | 0.00 | 0.00 | 2.138 | 0.000 | 0.00 | 13.1 |
| 2.0 | 4.57 | 4.58 | 4.78 | 0.24 | -0.15 | -0.15 | 0.00 | 0.00 | 0.00 | 0.00 | 0.00 | 0.00 | 2.154 | 0.000 | 0.00 | 13.4 |
| 2.1 | 4.65 | 4.66 | 4.86 | 0.27 | -0.17 | -0.18 | 0.00 | 0.00 | 0.00 | 0.00 | 0.00 | 0.00 | 2.174 | 0.000 | 0.00 | 13.7 |
| 2.2 | 4.75 | 4.77 | 4.97 | 0.32 | -0.19 | -0.21 | 0.00 | 0.00 | 0.00 | 0.00 | 0.00 | 0.00 | 2.197 | 0.000 | 0.00 | 14.0 |
| 2.3 | 4.88 | 4.91 | 5.11 | 0.40 | -0.24 | -0.26 | 0.00 | 0.00 | 0.00 | 0.00 | 0.00 | 0.00 | 2.228 | 0.000 | 0.00 | 14.4 |
| 2.4 | 5.07 | 5.12 | 5.31 | 0.53 | -0.31 | -0.35 | 0.00 | 0.00 | 0.00 | 0.00 | 0.00 | 0.00 | 2.273 | 0.000 | 0.00 | 15.1 |
| 2.5 | 5.44 | 5.53 | 5.64 | 0.82 | -0.47 | -0.54 | 0.00 | 0.00 | 0.00 | 0.00 | 0.00 | 0.00 | 2.353 | 0.000 | 0.00 | 16.1 |
| 2.6 | 6.17 | 6.29 | 6.33 | 1.43 | -0.83 | -0.94 | 0.00 | 0.00 | 0.00 | 0.00 | 0.00 | 0.00 | 2.502 | 0.000 | 0.00 | 18.0 |
| 2.7 | 6.01 | 5.92 | 6.80 | 0.97 | -0.64 | -0.80 | 2.16 | 2.32 | 1.79 | 2.08 | -1.25 | -1.32 | 2.532 | 0.412 | 11.29 | 20.1 |
| 2.8 | 4.05 | 4.06 | 4.77 | -0.89 | 0.64 | 0.47 | 2.54 | 2.38 | 2.86 | 2.06 | -1.35 | -1.56 | 2.157 | 0.602 | 17.07 | 19.1 |
| 2.9 | 3.33 | 3.78 | 3.99 | -1.36 | 1.02 | 0.88 | 0.94 | 1.11 | 1.11 | 0.63 | -0.35 | -0.67 | 1.943 | 0.271 | 7.97 | 13.2 |
| 3.0 | 4.22 | 4.17 | 4.85 | -0.74 | 0.70 | 0.82 | 0.24 | 0.85 | 0.64 | 0.03 | 0.11 | -0.36 | 2.105 | 0.137 | 4.16 | 12.7 |
| 3.1 | 4.73 | 4.42 | 5.41 | -0.29 | 0.42 | 0.78 | 0.55 | 0.78 | 1.06 | 0.16 | 0.33 | 0.02 | 2.211 | 0.180 | 5.67 | 14.4 |
| 3.2 | 4.62 | 4.51 | 5.05 | -0.38 | 0.06 | 0.48 | 0.76 | 1.02 | 1.54 | 0.46 | 0.30 | 0.34 | 2.189 | 0.253 | 8.21 | 14.5 |
| 3.3 | 4.72 | 4.25 | 4.92 | -0.64 | 0.02 | 0.06 | 0.60 | 0.97 | 1.17 | 0.32 | 0.12 | 0.29 | 2.162 | 0.212 | 7.08 | 14.0 |
| 3.4 | 4.94 | 4.33 | 5.44 | -0.63 | -0.12 | -0.10 | 0.76 | 0.69 | 1.15 | 0.13 | 0.17 | 0.04 | 2.222 | 0.194 | 6.69 | 14.6 |
| 3.5 | 4.93 | 4.57 | 5.79 | -0.58 | -0.23 | -0.06 | 0.95 | 0.66 | 1.98 | -0.03 | -0.18 | -0.22 | 2.273 | 0.264 | 9.35 | 15.6 |
| 3.6 | 4.82 | 4.73 | 5.02 | -0.43 | 0.15 | 0.14 | 0.89 | 0.64 | 2.70 | -0.07 | -0.35 | -0.30 | 2.227 | 0.317 | 11.56 | 15.6 |
| 3.7 | 5.08 | 4.99 | 4.20 | -0.41 | 0.37 | 0.31 | 0.84 | 0.82 | 2.61 | -0.05 | -0.11 | -0.27 | 2.205 | 0.323 | 12.11 | 15.5 |
| 3.8 | 5.30 | 4.97 | 3.63 | -0.35 | 0.33 | 0.37 | 1.03 | 1.00 | 1.81 | -0.02 | 0.16 | -0.06 | 2.173 | 0.295 | 11.35 | 14.5 |
| 3.9 | 5.44 | 5.12 | 4.17 | -0.51 | 0.17 | 0.24 | 1.40 | 1.04 | 1.21 | 0.03 | 0.24 | -0.02 | 2.232 | 0.272 | 10.75 | 15.1 |
| 4.0 | 5.16 | 5.23 | 4.52 | -0.53 | 0.07 | 0.22 | 1.80 | 1.41 | 1.38 | -0.28 | 0.28 | -0.04 | 2.255 | 0.340 | 13.78 | 15.7 |
| 4.1 | 4.92 | 4.94 | 4.57 | -0.31 | -0.04 | 0.22 | 1.61 | 1.60 | 1.39 | -0.27 | 0.26 | -0.07 | 2.221 | 0.345 | 14.34 | 15.3 |
| 4.2 | 5.12 | 4.86 | 4.83 | -0.30 | -0.11 | 0.26 | 1.73 | 1.48 | 1.54 | -0.28 | 0.28 | -0.10 | 2.250 | 0.352 | 14.99 | 15.8 |
| 4.3 | 5.03 | 5.06 | 4.74 | -0.20 | -0.24 | 0.33 | 1.92 | 1.46 | 1.79 | -0.28 | 0.15 | -0.09 | 2.256 | 0.382 | 16.66 | 16.1 |
| 4.4 | 4.87 | 5.16 | 4.65 | -0.14 | -0.18 | 0.43 | 2.07 | 1.84 | 1.80 | -0.21 | 0.11 | -0.03 | 2.253 | 0.422 | 18.84 | 16.2 |
| 4.5 | 4.77 | 4.89 | 4.73 | -0.19 | -0.28 | 0.48 | 2.02 | 1.98 | 1.77 | -0.08 | 0.10 | 0.12 | 2.232 | 0.431 | 19.64 | 16.0 |
| 4.6 | 4.75 | 4.89 | 4.81 | -0.37 | -0.31 | 0.39 | 2.13 | 1.95 | 2.00 | -0.14 | -0.01 | 0.28 | 2.240 | 0.452 | 21.08 | 16.2 |
| 4.7 | 4.63 | 4.88 | 4.65 | -0.34 | -0.31 | 0.25 | 2.07 | 2.04 | 2.07 | -0.31 | -0.11 | 0.29 | 2.221 | 0.463 | 22.08 | 16.1 |
| 4.8 | 4.75 | 4.95 | 4.70 | -0.29 | -0.24 | 0.21 | 2.03 | 2.10 | 2.11 | -0.28 | -0.25 | 0.32 | 2.239 | 0.465 | 22.63 | 16.3 |
| 4.9 | 4.90 | 5.03 | 4.68 | -0.45 | -0.10 | 0.06 | 2.20 | 2.37 | 2.18 | -0.35 | -0.24 | 0.31 | 2.262 | 0.497 | 24.71 | 16.9 |
| 5.0 | 4.87 | 4.90 | 4.80 | -0.40 | -0.05 | 0.03 | 2.51 | 2.74 | 2.35 | -0.72 | -0.17 | 0.19 | 2.273 | 0.557 | 28.24 | 17.5 |
| 5.1 | 4.67 | 4.55 | 4.66 | -0.05 | -0.10 | 0.06 | 2.76 | 2.97 | 2.68 | -0.82 | -0.14 | 0.16 | 2.241 | 0.626 | 32.35 | 17.8 |
| 5.2 | 4.41 | 4.13 | 4.29 | 0.16 | -0.12 | 0.08 | 2.82 | 2.92 | 2.80 | -0.68 | -0.21 | 0.13 | 2.169 | 0.656 | 34.58 | 17.3 |
| 5.3 | 4.25 | 4.08 | 4.10 | 0.18 | -0.04 | 0.10 | 2.86 | 2.76 | 2.55 | -0.63 | -0.22 | 0.16 | 2.133 | 0.639 | 34.30 | 16.7 |
| 5.4 | 4.08 | 3.97 | 4.25 | 0.31 | -0.07 | 0.12 | 2.83 | 2.85 | 2.50 | -0.61 | -0.24 | 0.13 | 2.124 | 0.642 | 35.13 | 16.6 |
| 5.5 | 3.91 | 3.74 | 4.22 | 0.43 | 0.02 | 0.18 | 2.83 | 2.89 | 2.74 | -0.54 | -0.33 | 0.23 | 2.100 | 0.672 | 37.46 | 16.7 |
| 5.6 | 3.86 | 3.39 | 3.96 | 0.50 | 0.16 | 0.08 | 2.66 | 2.74 | 2.78 | -0.39 | -0.29 | 0.29 | 2.045 | 0.666 | 37.82 | 16.0 |
| 5.7 | 3.92 | 3.33 | 3.78 | 0.47 | 0.22 | 0.01 | 2.74 | 2.32 | 2.70 | -0.34 | -0.16 | 0.26 | 2.021 | 0.640 | 37.00 | 15.4 |
| 5.8 | 3.75 | 3.55 | 3.73 | 0.54 | 0.17 | 0.02 | 2.89 | 2.16 | 2.42 | -0.30 | -0.06 | 0.19 | 2.015 | 0.618 | 36.32 | 15.1 |
| 5.9 | 3.46 | 3.67 | 3.94 | 0.57 | 0.07 | 0.04 | 2.76 | 2.17 | 2.42 | -0.21 | -0.09 | 0.24 | 2.014 | 0.609 | 36.40 | 15.0 |
| 6.0 | 3.47 | 3.69 | 3.89 | 0.62 | 0.19 | 0.00 | 2.53 | 2.20 | 2.47 | -0.14 | -0.12 | 0.24 | 2.010 | 0.597 | 36.29 | 14.8 |
| 6.1 | 3.48 | 3.72 | 4.03 | 0.63 | 0.15 | 0.00 | 2.47 | 2.13 | 2.38 | 0.00 | 0.05 | 0.25 | 2.019 | 0.577 | 35.70 | 14.6 |
| 6.2 | 3.55 | 3.82 | 4.18 | 0.61 | 0.02 | -0.05 | 2.32 | 2.12 | 2.60 | 0.09 | -0.01 | 0.30 | 2.045 | 0.574 | 36.06 | 14.8 |
| 6.3 | 3.74 | 3.93 | 4.10 | 0.58 | 0.06 | -0.13 | 2.36 | 2.12 | 2.83 | 0.21 | -0.09 | 0.28 | 2.067 | 0.590 | 37.66 | 15.2 |
| 6.4 | 3.76 | 4.08 | 3.91 | 0.46 | 0.11 | -0.23 | 2.43 | 2.22 | 2.87 | 0.29 | -0.05 | 0.20 | 2.070 | 0.606 | 39.32 | 15.4 |
| 6.5 | 3.90 | 4.17 | 3.95 | 0.39 | 0.06 | -0.14 | 2.44 | 2.36 | 2.82 | 0.29 | 0.02 | 0.01 | 2.093 | 0.607 | 40.01 | 15.7 |
| 6.6 | 4.04 | 4.26 | 4.04 | 0.31 | -0.03 | 0.08 | 2.76 | 2.56 | 3.02 | 0.33 | -0.06 | 0.10 | 2.130 | 0.653 | 43.65 | 16.6 |
| 6.7 | 3.83 | 4.26 | 3.83 | 0.22 | 0.07 | 0.01 | 3.01 | 2.85 | 3.26 | 0.29 | -0.18 | 0.34 | 2.119 | 0.717 | 48.71 | 17.3 |
| 6.8 | 3.63 | 4.08 | 3.61 | 0.21 | 0.19 | -0.18 | 3.14 | 3.14 | 3.27 | 0.21 | -0.12 | 0.36 | 2.087 | 0.763 | 52.57 | 17.5 |
| 6.9 | 3.36 | 3.79 | 3.44 | 0.30 | 0.21 | -0.32 | 3.06 | 3.22 | 3.20 | 0.17 | 0.00 | 0.26 | 2.033 | 0.777 | 54.35 | 17.1 |
| 7.0 | 3.39 | 3.62 | 3.45 | 0.38 | 0.13 | -0.34 | 2.96 | 3.24 | 3.13 | 0.28 | 0.04 | 0.14 | 2.020 | 0.770 | 54.60 | 16.8 |
| 7.1 | 3.42 | 3.52 | 3.46 | 0.32 | 0.12 | -0.33 | 3.06 | 3.17 | 3.13 | 0.41 | 0.01 | 0.02 | 2.016 | 0.774 | 55.70 | 16.8 |
| 7.2 | 3.26 | 3.47 | 3.49 | 0.23 | 0.19 | -0.21 | 3.33 | 3.33 | 3.32 | 0.44 | 0.06 | -0.02 | 2.021 | 0.823 | 60.07 | 17.5 |
| 7.3 | 2.74 | 3.17 | 3.25 | 0.18 | 0.09 | -0.19 | 3.29 | 3.35 | 3.44 | 0.48 | 0.19 | 0.03 | 1.948 | 0.862 | 63.75 | 17.4 |
| 7.4 | 2.58 | 3.04 | 3.08 | 0.08 | -0.04 | -0.21 | 2.78 | 3.24 | 3.45 | 0.51 | 0.12 | 0.04 | 1.896 | 0.833 | 62.45 | 16.4 |
| 7.5 | 2.88 | 2.92 | 2.83 | 0.01 | -0.02 | -0.25 | 2.53 | 3.16 | 3.38 | 0.47 | 0.02 | 0.01 | 1.878 | 0.806 | 61.25 | 15.9 |
| 7.6 | 3.11 | 2.83 | 2.73 | 0.00 | 0.04 | -0.23 | 2.69 | 3.10 | 3.21 | 0.49 | 0.04 | -0.04 | 1.878 | 0.799 | 61.53 | 15.8 |
| 7.7 | 2.96 | 2.65 | 2.66 | -0.14 | -0.01 | -0.23 | 2.89 | 2.94 | 3.03 | 0.51 | 0.13 | -0.04 | 1.844 | 0.801 | 62.51 | 15.6 |
| 7.8 | 2.80 | 2.77 | 2.81 | -0.22 | -0.13 | -0.25 | 2.75 | 2.61 | 2.85 | 0.38 | 0.07 | -0.12 | 1.831 | 0.748 | 59.11 | 14.7 |
| 7.9 | 2.86 | 3.03 | 2.95 | -0.17 | -0.12 | -0.17 | 2.62 | 2.64 | 2.92 | 0.31 | -0.06 | -0.17 | 1.865 | 0.730 | 58.48 | 14.7 |
| 8.0 | 2.94 | 3.12 | 2.98 | -0.16 | -0.04 | -0.15 | 2.59 | 2.75 | 3.02 | 0.36 | -0.11 | -0.13 | 1.887 | 0.739 | 59.94 | 15.1 |
| 8.1 | 3.01 | 3.13 | 2.90 | -0.26 | 0.03 | -0.13 | 2.56 | 2.86 | 3.10 | 0.38 | -0.09 | -0.19 | 1.891 | 0.751 | 61.64 | 15.3 |
| 8.2 | 3.16 | 3.15 | 2.94 | -0.34 | 0.05 | -0.04 | 2.63 | 3.02 | 3.10 | 0.32 | -0.07 | -0.15 | 1.914 | 0.762 | 63.33 | 15.7 |
| 8.3 | 3.18 | 2.92 | 2.85 | -0.42 | 0.09 | -0.07 | 2.81 | 3.13 | 3.26 | 0.24 | -0.02 | -0.13 | 1.905 | 0.806 | 67.78 | 16.3 |
| 8.4 | 3.08 | 2.82 | 2.73 | -0.44 | 0.03 | -0.02 | 2.93 | 3.04 | 3.26 | 0.05 | 0.03 | -0.15 | 1.882 | 0.817 | 69.54 | 16.2 |
| 8.5 | 2.98 | 2.76 | 2.56 | -0.32 | -0.01 | 0.01 | 2.92 | 2.97 | 3.24 | -0.06 | -0.02 | -0.10 | 1.854 | 0.820 | 70.67 | 16.0 |
| 8.6 | 3.01 | 2.83 | 2.55 | -0.21 | 0.04 | -0.04 | 2.95 | 2.85 | 3.08 | -0.08 | -0.05 | -0.08 | 1.853 | 0.799 | 69.60 | 15.6 |
| 8.7 | 2.88 | 2.96 | 2.58 | -0.11 | 0.03 | -0.02 | 3.00 | 2.91 | 3.08 | -0.05 | -0.01 | -0.10 | 1.859 | 0.806 | 71.08 | 15.8 |
| 8.8 | 2.83 | 2.97 | 2.57 | -0.08 | 0.02 | -0.06 | 2.91 | 3.06 | 3.08 | 0.05 | -0.05 | -0.09 | 1.857 | 0.811 | 72.37 | 15.8 |
| 8.9 | 2.85 | 2.87 | 2.51 | -0.14 | 0.07 | -0.02 | 2.80 | 3.11 | 3.03 | 0.07 | -0.06 | -0.16 | 1.843 | 0.809 | 72.96 | 15.6 |
| 9.0 | 3.04 | 2.89 | 2.62 | -0.11 | 0.10 | 0.02 | 2.69 | 3.07 | 2.89 | 0.08 | -0.01 | -0.11 | 1.858 | 0.776 | 70.80 | 15.3 |
| 9.1 | 3.34 | 2.94 | 2.82 | -0.17 | 0.09 | 0.01 | 2.81 | 3.17 | 2.98 | 0.12 | 0.01 | -0.13 | 1.909 | 0.782 | 72.14 | 15.9 |
| 9.2 | 3.53 | 2.94 | 2.90 | -0.22 | 0.10 | 0.03 | 3.12 | 3.21 | 3.13 | 0.07 | 0.06 | -0.15 | 1.944 | 0.811 | 75.62 | 16.7 |
| 9.3 | 3.55 | 3.07 | 2.94 | -0.21 | 0.04 | 0.11 | 3.56 | 3.38 | 3.35 | 0.06 | 0.10 | -0.17 | 1.983 | 0.864 | 81.43 | 17.8 |
| 9.4 | 3.28 | 2.98 | 2.89 | -0.28 | -0.01 | 0.19 | 3.91 | 3.68 | 3.58 | 0.03 | 0.08 | -0.04 | 1.982 | 0.939 | 89.46 | 18.9 |
| 9.5 | 3.03 | 2.73 | 2.73 | -0.25 | -0.04 | 0.10 | 4.02 | 3.82 | 3.80 | -0.08 | 0.09 | 0.03 | 1.954 | 0.993 | 95.66 | 19.5 |
| 9.6 | 2.86 | 2.62 | 2.48 | -0.17 | -0.13 | 0.06 | 4.16 | 3.82 | 3.91 | -0.10 | 0.04 | 0.03 | 1.927 | 1.028 | 100.07 | 19.9 |
| 9.7 | 2.68 | 2.55 | 2.27 | -0.12 | -0.13 | 0.03 | 4.32 | 3.99 | 3.91 | -0.03 | -0.07 | 0.00 | 1.907 | 1.067 | 104.92 | 20.5 |
| 9.8 | 2.44 | 2.36 | 2.15 | -0.19 | -0.05 | 0.06 | 4.50 | 4.19 | 3.84 | -0.01 | -0.13 | -0.02 | 1.884 | 1.109 | 110.14 | 21.0 |
| 9.9 | 2.00 | 1.96 | 2.15 | -0.26 | 0.03 | 0.10 | 4.70 | 4.32 | 3.91 | -0.06 | -0.14 | 0.00 | 1.845 | 1.168 | 117.24 | 22.0 |
| 10.0 | 1.47 | 1.58 | 1.94 | -0.24 | 0.04 | 0.06 | 4.52 | 4.16 | 4.04 | -0.22 | -0.08 | 0.12 | 1.763 | 1.202 | 121.78 | 22.3 |
| 10.1 | 1.25 | 1.42 | 1.76 | -0.08 | 0.07 | -0.05 | 4.20 | 3.94 | 4.05 | -0.24 | -0.11 | 0.07 | 1.703 | 1.193 | 122.14 | 22.0 |
| 10.2 | 1.17 | 1.32 | 1.53 | -0.03 | 0.10 | -0.03 | 3.99 | 3.79 | 4.03 | -0.19 | -0.07 | 0.02 | 1.658 | 1.187 | 122.72 | 21.7 |
| 10.3 | 1.07 | 1.23 | 1.38 | 0.00 | 0.12 | -0.02 | 3.90 | 3.64 | 3.98 | -0.17 | -0.08 | 0.02 | 1.621 | 1.185 | 123.67 | 21.6 |
| 10.4 | 0.92 | 1.24 | 1.16 | 0.04 | 0.18 | -0.05 | 3.70 | 3.49 | 3.88 | -0.14 | -0.02 | 0.01 | 1.575 | 1.172 | 123.51 | 21.3 |
| 10.5 | 0.91 | 1.22 | 1.08 | 0.04 | 0.16 | -0.02 | 3.57 | 3.46 | 3.76 | -0.08 | 0.06 | -0.02 | 1.553 | 1.158 | 123.29 | 21.0 |
| 10.6 | 0.81 | 1.21 | 0.94 | 0.00 | 0.12 | -0.02 | 3.38 | 3.38 | 3.67 | -0.05 | 0.09 | 0.00 | 1.517 | 1.145 | 123.03 | 20.7 |
| 10.7 | 0.92 | 1.28 | 0.87 | -0.01 | 0.07 | -0.02 | 3.26 | 3.43 | 3.56 | -0.13 | 0.13 | -0.02 | 1.514 | 1.128 | 122.29 | 20.3 |
| 10.8 | 0.90 | 1.10 | 0.76 | 0.11 | -0.01 | -0.02 | 3.24 | 3.56 | 3.43 | -0.10 | 0.10 | -0.01 | 1.491 | 1.143 | 125.08 | 20.6 |
| 10.9 | 0.90 | 0.87 | 0.77 | 0.07 | 0.01 | -0.02 | 3.20 | 3.46 | 3.28 | 0.00 | 0.05 | -0.02 | 1.461 | 1.134 | 125.30 | 20.4 |
| 11.0 | 0.83 | 0.77 | 0.78 | 0.05 | 0.00 | -0.02 | 3.20 | 3.33 | 3.26 | -0.03 | 0.09 | -0.02 | 1.440 | 1.133 | 126.31 | 20.4 |
| 11.1 | 0.68 | 0.67 | 0.68 | 0.08 | -0.07 | -0.02 | 3.16 | 3.19 | 3.25 | 0.00 | 0.05 | -0.02 | 1.405 | 1.138 | 128.05 | 20.6 |
| 11.2 | 0.54 | 0.63 | 0.56 | 0.06 | -0.04 | -0.03 | 2.95 | 3.05 | 3.12 | 0.03 | -0.03 | -0.03 | 1.355 | 1.122 | 127.40 | 20.4 |
| 11.3 | 0.64 | 0.59 | 0.54 | 0.05 | 0.01 | -0.01 | 2.71 | 2.91 | 2.96 | 0.05 | -0.02 | -0.07 | 1.325 | 1.080 | 123.72 | 19.4 |
| 11.4 | 0.74 | 0.62 | 0.55 | 0.03 | 0.03 | 0.03 | 2.68 | 2.74 | 2.87 | 0.07 | 0.00 | -0.05 | 1.318 | 1.048 | 121.14 | 18.5 |
| 11.5 | 0.78 | 0.73 | 0.56 | -0.01 | 0.02 | 0.03 | 2.65 | 2.68 | 2.78 | 0.08 | 0.04 | 0.00 | 1.319 | 1.024 | 119.34 | 17.9 |
| 11.6 | 0.80 | 0.75 | 0.58 | -0.03 | -0.02 | -0.03 | 2.64 | 2.71 | 2.75 | 0.06 | 0.02 | -0.01 | 1.324 | 1.020 | 119.97 | 17.8 |
| 11.7 | 0.81 | 0.68 | 0.51 | -0.01 | 0.00 | -0.01 | 2.63 | 2.68 | 2.70 | 0.06 | -0.02 | -0.07 | 1.307 | 1.021 | 121.06 | 17.9 |
| 11.8 | 0.75 | 0.63 | 0.49 | -0.03 | 0.04 | 0.04 | 2.62 | 2.61 | 2.55 | 0.07 | 0.00 | -0.04 | 1.283 | 1.011 | 120.88 | 17.7 |
| 11.9 | 0.76 | 0.59 | 0.58 | -0.04 | 0.00 | 0.02 | 2.51 | 2.44 | 2.45 | 0.06 | 0.03 | -0.03 | 1.265 | 0.976 | 117.75 | 16.8 |
| 12.0 | 0.79 | 0.74 | 0.61 | -0.04 | -0.01 | 0.04 | 2.52 | 2.31 | 2.46 | 0.08 | -0.02 | -0.05 | 1.274 | 0.954 | 116.02 | 16.2 |
| 12.1 | 0.75 | 0.86 | 0.62 | -0.08 | 0.03 | 0.06 | 2.48 | 2.35 | 2.37 | 0.08 | -0.01 | -0.02 | 1.275 | 0.940 | 115.29 | 15.9 |
| 12.2 | 0.78 | 0.87 | 0.70 | -0.09 | 0.03 | 0.06 | 2.39 | 2.40 | 2.36 | 0.08 | 0.02 | 0.00 | 1.283 | 0.928 | 114.71 | 15.5 |
| 12.3 | 0.86 | 0.87 | 0.71 | -0.15 | 0.01 | 0.04 | 2.39 | 2.41 | 2.38 | 0.08 | 0.02 | 0.03 | 1.293 | 0.926 | 115.39 | 15.5 |
| 12.4 | 0.89 | 0.87 | 0.71 | -0.19 | 0.01 | 0.01 | 2.43 | 2.41 | 2.37 | -0.01 | 0.02 | 0.03 | 1.296 | 0.927 | 116.50 | 15.5 |
| 12.5 | 0.87 | 0.90 | 0.70 | -0.13 | -0.02 | -0.02 | 2.49 | 2.41 | 2.34 | -0.07 | 0.00 | 0.00 | 1.299 | 0.929 | 117.66 | 15.5 |
| 12.6 | 0.81 | 0.91 | 0.78 | -0.09 | 0.02 | -0.01 | 2.52 | 2.52 | 2.35 | -0.07 | -0.04 | -0.05 | 1.310 | 0.940 | 120.03 | 15.8 |
| 13.0 | 0.62 | 0.59 | 0.53 | -0.04 | 0.06 | 0.01 | 2.42 | 2.30 | 2.35 | 0.00 | 0.00 | 0.04 | 1.226 | 0.961 | 126.62 | 16.6 |
| 13.5 | 0.52 | 0.60 | 0.51 | -0.10 | 0.01 | 0.02 | 2.16 | 2.11 | 2.10 | 0.05 | 0.04 | 0.00 | 1.169 | 0.907 | 124.16 | 15.4 |
| 14.0 | 0.65 | 0.68 | 0.62 | -0.14 | 0.01 | 0.01 | 1.86 | 1.92 | 1.87 | -0.10 | 0.03 | 0.03 | 1.148 | 0.819 | 116.27 | 13.2 |
| 14.5 | 0.53 | 0.61 | 0.51 | 0.04 | 0.00 | -0.05 | 1.83 | 1.85 | 1.90 | -0.14 | 0.01 | 0.01 | 1.116 | 0.835 | 122.66 | 13.7 |
| 15.0 | 0.66 | 0.65 | 0.60 | 0.04 | -0.01 | 0.02 | 1.75 | 1.83 | 1.70 | -0.09 | -0.01 | -0.01 | 1.120 | 0.786 | 119.53 | 12.4 |
| 15.5 | 0.73 | 0.67 | 0.69 | 0.00 | -0.02 | -0.03 | 1.76 | 1.77 | 1.74 | -0.07 | -0.02 | 0.00 | 1.138 | 0.773 | 121.51 | 11.9 |
| 16.0 | 0.74 | 0.67 | 0.62 | 0.09 | 0.00 | 0.04 | 1.83 | 1.66 | 1.69 | -0.07 | 0.01 | 0.00 | 1.126 | 0.767 | 124.37 | 11.8 |
| 16.5 | 0.61 | 0.76 | 0.60 | 0.00 | 0.01 | 0.03 | 1.91 | 1.86 | 1.76 | -0.06 | 0.02 | 0.02 | 1.144 | 0.807 | 135.01 | 12.8 |
| 17.0 | 0.44 | 0.39 | 0.38 | 0.08 | 0.01 | -0.04 | 1.75 | 1.89 | 1.72 | -0.10 | 0.02 | 0.01 | 1.057 | 0.844 | 145.47 | 14.5 |
| 17.5 | 0.40 | 0.46 | 0.51 | 0.06 | 0.02 | -0.04 | 1.66 | 1.62 | 1.57 | 0.00 | 0.02 | -0.01 | 1.033 | 0.782 | 138.68 | 12.9 |
| 18.0 | 0.38 | 0.49 | 0.50 | 0.10 | -0.01 | 0.00 | 1.56 | 1.60 | 1.55 | 0.01 | 0.00 | -0.03 | 1.022 | 0.768 | 140.12 | 12.7 |
| 18.5 | 0.43 | 0.50 | 0.45 | 0.06 | 0.01 | 0.00 | 1.53 | 1.56 | 1.53 | 0.04 | 0.00 | -0.04 | 1.016 | 0.757 | 141.89 | 12.4 |
| 19.0 | 0.38 | 0.47 | 0.45 | 0.12 | 0.00 | 0.03 | 1.59 | 1.70 | 1.55 | 0.05 | 0.01 | -0.01 | 1.025 | 0.787 | 151.64 | 13.2 |
| 19.5 | 0.26 | 0.25 | 0.30 | 0.03 | 0.00 | -0.01 | 1.42 | 1.47 | 1.45 | 0.09 | -0.02 | -0.01 | 0.933 | 0.775 | 153.09 | 14.0 |
| 20.0 | 0.32 | 0.26 | 0.23 | 0.00 | 0.02 | -0.02 | 1.24 | 1.33 | 1.29 | 0.06 | 0.01 | -0.01 | 0.891 | 0.722 | 146.46 | 13.0 |
| 20.5 | 0.27 | 0.17 | 0.25 | 0.03 | 0.01 | 0.01 | 1.30 | 1.41 | 1.31 | 0.12 | 0.01 | 0.03 | 0.892 | 0.752 | 156.15 | 13.9 |
| 21.0 | 0.24 | 0.16 | 0.23 | -0.12 | -0.01 | 0.02 | 1.29 | 1.28 | 1.26 | 0.04 | 0.02 | 0.01 | 0.866 | 0.736 | 156.69 | 14.0 |
| 21.5 | 0.20 | 0.16 | 0.26 | -0.06 | 0.00 | -0.01 | 1.24 | 1.12 | 1.22 | -0.05 | 0.00 | 0.01 | 0.842 | 0.709 | 154.52 | 13.6 |
| 22.0 | 0.15 | 0.15 | 0.19 | -0.01 | 0.01 | -0.01 | 1.15 | 1.08 | 1.17 | 0.01 | -0.02 | 0.02 | 0.809 | 0.701 | 156.24 | 14.0 |
| 22.5 | 0.14 | 0.26 | 0.15 | -0.02 | 0.00 | 0.00 | 1.03 | 1.01 | 1.07 | 0.01 | 0.00 | 0.01 | 0.788 | 0.659 | 150.24 | 13.2 |
| 23.0 | 0.26 | 0.31 | 0.28 | -0.08 | 0.00 | 0.00 | 1.05 | 1.10 | 1.04 | 0.04 | 0.00 | -0.02 | 0.832 | 0.639 | 148.98 | 11.6 |
| 23.5 | 0.25 | 0.13 | 0.27 | -0.09 | -0.03 | 0.01 | 1.14 | 1.18 | 1.12 | -0.08 | 0.02 | 0.02 | 0.831 | 0.689 | 164.10 | 13.3 |
| 24.0 | 0.05 | 0.06 | 0.10 | -0.02 | -0.02 | -0.02 | 1.18 | 1.09 | 1.18 | -0.12 | 0.00 | 0.00 | 0.783 | 0.734 | 178.65 | 15.8 |
| 24.5 | -0.09 | -0.03 | -0.09 | 0.05 | -0.01 | 0.01 | 1.15 | 1.17 | 1.14 | -0.14 | 0.00 | -0.01 | 0.736 | 0.783 | 194.48 | 18.8 |
| 25.0 | -0.15 | -0.19 | -0.16 | 0.10 | 0.01 | 0.01 | 0.90 | 0.86 | 0.88 | 0.04 | -0.01 | 0.01 | 0.605 | 0.727 | 184.32 | 22.2 |

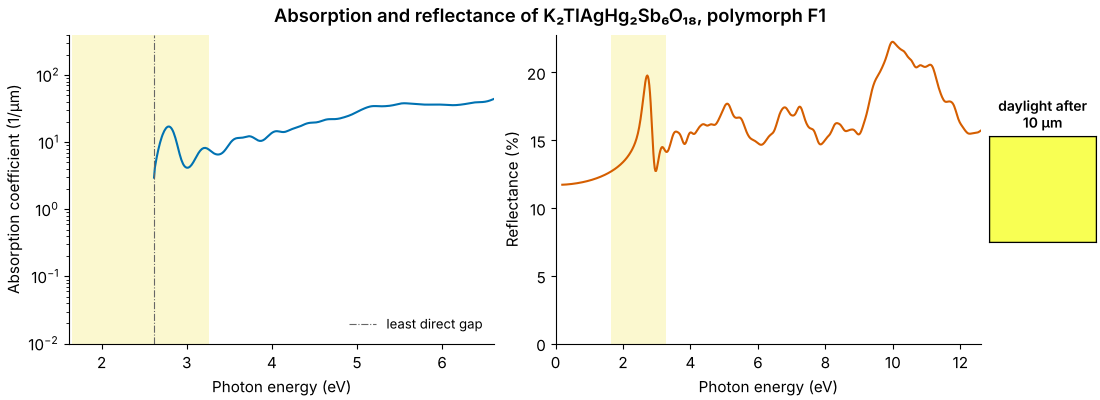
Ordering F1-1 (P1). The absorption coefficient of the mean permittivity (left), and the reflectance face on as a mean over polarisations, smoothed by 0.05 eV (middle), moved up by 0.62 eV to HSE06's gap. Yellow marks the visible range. The square is the colour of daylight after 10 µm of the crystal, with no loss to reflection.

Daylight that has passed 10 µm of the crystal has the CIELAB coordinates L* 99, a* -26, b* 80, which is yellow. With no shift it has L* 29, a* 75, b* 51, which is dark red. Daylight and the eye are the CIE's standards, D65 and the observer of 1931.

These are the most prominent peaks of the mean ε₂ between bands below 13 eV, after smoothing by 0.1 eV. The shares are those of the transitions within 0.25 eV of each, by the shells on which they start and end.

| Energy (eV) | ε₂ | Largest shares |
| --- | --- | --- |
| 2.78 | 1.87 | O p → Hg s 18%, O p → O p 13% and Ag d → Hg s 11% |
| 5.22 | 2.78 | O p → O p 22%, O p → Hg s 14% and O p → Sb s 11% |
| 7.26 | 3.28 | O p → O p 23% and O p → Sb s 15% |
| 9.92 | 4.23 | O p → O p 17% and O p → Sb p 15% |

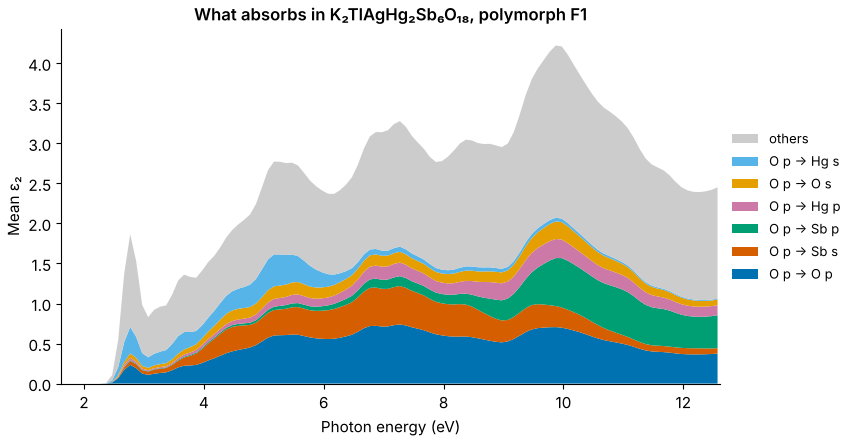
Ordering F1-1 (P1). The mean ε₂, moved up by 0.62 eV to HSE06's gap, smoothed by 0.1 eV and split by the shells on which its transitions start and end. The shares are those at the coarser mesh's points, by the states' weights in the atoms' spheres.

#### Energy loss and films

A fast electron loses energy in proportion to −Im(1/ε), which peaks at a plasmon, where ε₁ passes through zero. A peak at which ε₁ stays far from zero comes from transitions between bands, and the main plasmon can lie above the range shown. Local fields, which are left out, move such peaks, and transitions above 30 eV count here only by their static part. The curve is highest near the end of its range, and isn't reliable there, since local fields can damp such a rise strongly and the calculated bands are running out.

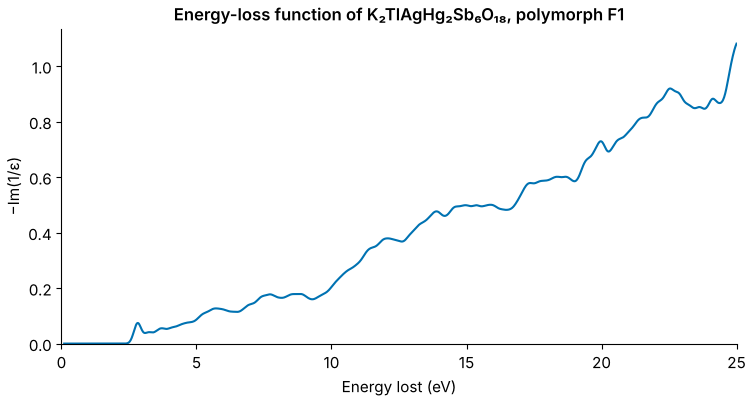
Ordering F1-1 (P1). The loss function of the mean permittivity, as fast electrons would see it at small angles, moved up by 0.62 eV to HSE06's gap, smoothed by 0.1 eV.

A free-standing film of thickness d passes the share |(1 − r²) e^(iδ) / (1 − r² e^(2iδ))|² of the light, with r = (√ε − 1)/(√ε + 1) and δ = 2π √ε d/λ. The table gives it in %, for the mean permittivity.

| Wavelength (nm) | 50 nm | 200 nm | 1000 nm |
| --- | --- | --- | --- |
| 193 | 11.0 | 0.0 | 0.0 |
| 248 | 19.2 | 0.3 | 0.0 |
| 355 | 41.8 | 11.3 | 0.0 |
| 405 | 48.4 | 30.5 | 0.7 |
| 486 | 49.7 | 100.0 | 99.3 |
| 589 | 61.8 | 57.8 | 60.9 |
| 656 | 66.3 | 68.4 | 59.0 |
| 1064 | 82.8 | 79.4 | 93.4 |
| 1550 | 90.9 | 62.2 | 67.2 |
| 2500 | 96.2 | 69.3 | 66.6 |

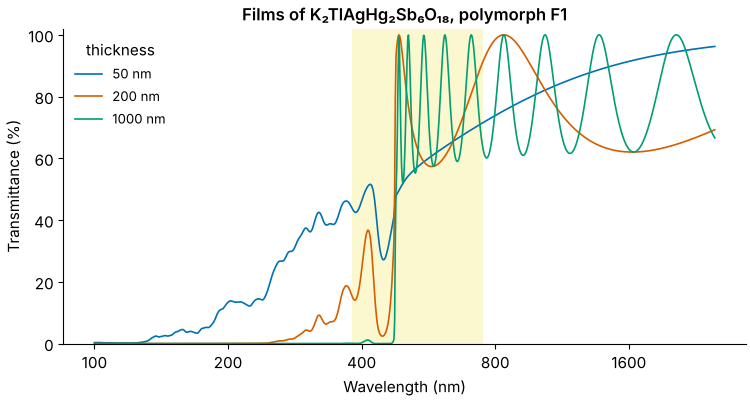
Ordering F1-1 (P1). The transmittance of free-standing films of fine grains, with their interference fringes, moved up by 0.62 eV to HSE06's gap. Yellow marks the visible range.

#### Refractive index

Under the gap the principal indices are the roots of the tensor's eigenvalues, and the birefringence is the greatest less the least. The lattice's part, which lowers the index in the infrared, is left out.

| Wavelength (nm) | Least | Middle | Greatest | Mean | Birefringence |
| --- | --- | --- | --- | --- | --- |
| 589 | 2.094 | 2.157 | 2.269 | 2.173 | 0.175 |
| 656 | 2.072 | 2.125 | 2.211 | 2.136 | 0.138 |
| 1064 | 2.027 | 2.064 | 2.119 | 2.070 | 0.092 |
| 1550 | 2.014 | 2.048 | 2.097 | 2.053 | 0.083 |
| 2500 | 2.008 | 2.040 | 2.087 | 2.045 | 0.079 |
| 5000 | 2.005 | 2.036 | 2.082 | 2.041 | 0.077 |

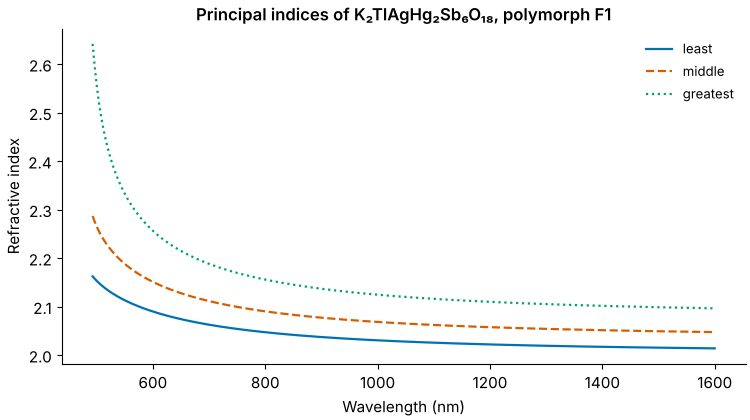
Ordering F1-1 (P1). The three principal refractive indices where the crystal doesn't absorb by direct transitions, moved up by 0.62 eV to HSE06's gap. The lattice's part is left out.

Up to 1.96 eV the mean permittivity fits Sellmeier's form n² = 3.1637 + 0.9987 λ²/(λ² − 0.12394), with λ in µm, and misses by 6.1e-04 as a root mean square. From it come the group index, n − λ dn/dλ, and the dispersion of the group velocity, λ³/(2πc²) d²n/dλ². The lattice's part, which turns the dispersion negative in the infrared, is left out.

| Wavelength (nm) | Index | Group index | Dispersion (fs²/mm) |
| --- | --- | --- | --- |
| 656 | 2.137 | 2.402 | 1386 |
| 1064 | 2.070 | 2.137 | 434 |
| 1550 | 2.053 | 2.081 | 245 |
| 2500 | 2.045 | 2.055 | 137 |

#### Excitons

The gap is indirect, so this is the exciton between the two band edges, and not the one that light makes directly. The band structure's run gave the edges' curvatures along x, y and z, as inverse masses in units of the free electron's: 1.381, 0.047, 0.010 for holes and 1.932, 1.879, 0.850 for electrons. Their means are 0.479 and 1.554, so the reduced mass is μ = 1/(0.479 + 1.554) = 0.492. With the electronic permittivity ε = 4.16, the hydrogen model binds an exciton by 13.606 eV × μ/ε² = 386 meV, at a radius of 0.529 Å × ε/μ = 4.5 Å. That radius is under 8 Å, the least at which the model is trusted here, so the number only says that the exciton is tightly bound.

#### As a solar absorber

A film of thickness d with a mirror behind it absorbs the share 1 − exp(−2αd) of each energy in the standard spectrum AM1.5G (ASTM G173, 1000 W/m²), which gives its short-circuit current J. Its dark current is taken as the emission of a perfect absorber with its gap of 2.2488 eV, without spin–orbit coupling, at 300 K: J₀ = 2πq (kT)³ (x² + 2x + 2) exp(−x)/(h³c²) = 3.53e-32 mA/cm², with q the electron's charge and x the gap over kT. So a weak edge lowers the current, and isn't allowed to raise the open-circuit voltage, V = kT ln(J/J₀ + 1)/q. The efficiency is the greatest power on the diode's curve, J × V × the fill factor, over the sunlight's. All the sunlight above the gap would give 9.8 mA/cm² and 17.6%, which is Shockley and Queisser's limit. Defects, reflection and transport are left out.

| Thickness (nm) | J (mA/cm²) | Share of the light above the gap (%) | V (V) | Fill factor | Efficiency (%) |
| --- | --- | --- | --- | --- | --- |
| 50 | 2.80 | 29 | 1.899 | 0.929 | 4.9 |
| 100 | 3.86 | 39 | 1.907 | 0.929 | 6.8 |
| 200 | 4.56 | 47 | 1.911 | 0.929 | 8.1 |
| 500 | 4.85 | 50 | 1.913 | 0.929 | 8.6 |
| 1000 | 4.86 | 50 | 1.913 | 0.929 | 8.6 |
| 2000 | 4.86 | 50 | 1.913 | 0.929 | 8.6 |
| 5000 | 4.86 | 50 | 1.913 | 0.929 | 8.6 |

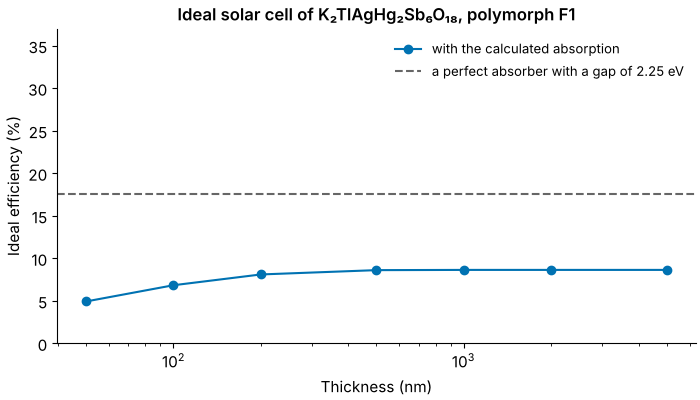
Ordering F1-1 (P1). An ideal solar cell's efficiency against the film's thickness, with two passes of the light and a perfect absorber's dark current.

#### Error bars

Each value was found again from the coarser mesh's spectrum, and with the gap raised by its own error bar. Its error bar is the root of the sum of the two changes' squares. That covers the sampling of the Brillouin zone alone. The last column has each value with r²SCAN+rVV10's own gap, and so shows how much it hangs on the functional. Neither covers excitons, local fields or the lattice's motion.

|  | Finer mesh | Coarser mesh | Gap raised by its error bar | ± | With no shift |
| --- | --- | --- | --- | --- | --- |
| Mean electronic permittivity after the shift | 4.162 | 4.162 | 4.155 | 0.006 | 4.473 |
| Least principal permittivity | 4.015 | 4.026 | 4.010 | 0.012 | 4.285 |
| Greatest principal permittivity | 4.328 | 4.306 | 4.321 | 0.024 | 4.687 |
| Mean index at 589 nm | 2.1735 | 2.1781 | 2.1696 | 0.0060 | – |
| Birefringence at 589 nm without local fields | 0.1748 | 0.1831 | 0.1715 | 0.0089 | – |
| Energy at which absorption first reaches 1 per µm (eV) | 2.616 | 2.616 | 2.630 | 0.015 | 1.995 |
| Absorption 0.5 eV above the least direct gap (1/µm) | 6.18 | 7.29 | 6.21 | 1.12 | 4.88 |
| Absorption 1 eV above the least direct gap (1/µm) | 11.58 | 10.59 | 11.63 | 0.99 | 9.48 |
| Ideal solar efficiency of a 500 nm film (%) | 8.61 | 8.48 | 8.40 | 0.24 | 17.68 |
| Ideal solar efficiency of a 2 µm film (%) | 8.64 | 8.64 | 8.43 | 0.20 | 17.82 |
| Solar limit of a perfect absorber with the same gap (%) | 17.56 | 17.56 | 17.25 | 0.31 | 30.18 |
| Reflectance at 589 nm (%) | 13.67 | 13.74 | 13.61 | 0.09 | 20.54 |

The error bar of HSE06's gaps is the 0.0146 eV between its two meshes, and covers the mesh alone.

### Ordering F1-26 (P1)

#### Set-up

The cell has 60 atoms, and these vectors in Å, which fix the axes x, y and z and all fractional coordinates: a₁ = (7.3627, -0.0015, 0.0009); a₂ = (0.0017, 10.4001, 0.0029); a₃ = (3.6618, 5.1974, 11.0439). The ground state is that of r²SCAN+rVV10 in VASP, at 600 eV on a 3×2×2 mesh, with 580 valence electrons.

```
       N       E                     dE             d eps       ncg     rms          rms(c)
DAV:   1    -0.969516290355E+03   -0.96952E+03   -0.22963E+01  9920   0.385E+01    0.635E+00
DAV:   2    -0.969047299315E+03    0.46899E+00   -0.26245E+00 10272   0.195E+01    0.361E+00
DAV:   3    -0.969057036426E+03   -0.97371E-02   -0.10079E+00 11008   0.624E+00    0.222E+00
DAV:   4    -0.969055189354E+03    0.18471E-02   -0.22821E-01 10976   0.620E+00    0.105E+00
DAV:   5    -0.969050032824E+03    0.51565E-02   -0.75522E-02 10968   0.261E+00    0.411E-01
DAV:   6    -0.969050936180E+03   -0.90336E-03   -0.31636E-02 10912   0.149E+00    0.329E-01
DAV:   7    -0.969051233914E+03   -0.29773E-03   -0.73518E-03 10800   0.626E-01    0.199E-01
DAV:   8    -0.969051306823E+03   -0.72910E-04   -0.28453E-03 10016   0.521E-01    0.100E-01
DAV:   9    -0.969051323780E+03   -0.16957E-04   -0.11498E-03  9504   0.335E-01    0.369E-02
DAV:  10    -0.969051380234E+03   -0.56454E-04   -0.62557E-04  8552   0.159E-01    0.314E-02
DAV:  11    -0.969051388435E+03   -0.82011E-05   -0.15114E-04  6032   0.109E-01
   1 F= -.96905139E+03 E0= -.96905139E+03  d E =-.134348E-34
```

Its density was then held while many empty bands were found on other meshes. ε₂ is the sum of the squared dipoles of all the vertical transitions at each energy, broadened by Gaussians of 0.1 eV, since tetrahedra need too much memory in so large a cell. This treats electrons and holes as independent, so it has no excitons, no local fields and no transitions that need a phonon. These are the optical run's main settings.

```
ENCUT = 600
NBANDS = 530
ISMEAR = 0
SIGMA = 0.1
METAGGA = R2SCAN
LUSE_VDW = True
BPARAM = 11.95
CPARAM = 0.0093
ICHARG = 11
LOPTICS = True
OMEGAMAX = 120
NEDOS = 12001
CSHIFT = 1e-06
```

#### Convergence

Both meshes are moved off Γ by half a step, along each axis that has more than one point. A point that lies right on a light band's edge gives that edge too much weight. Here the edge isn't at Γ, so the mesh whose least direct gap is nearer the true one may overshoot, and the other fall short.

On the 2×2×1 mesh VASP's real part begins with the static tensor:

```
  frequency dependent      REAL DIELECTRIC FUNCTION (independent particle, no local field effects) density-density
     E(ev)        X           Y           Z
    0.000000    4.366415    4.302914    4.863305
```

On the 3×3×2 mesh VASP's real part begins with the static tensor:

```
  frequency dependent      REAL DIELECTRIC FUNCTION (independent particle, no local field effects) density-density
     E(ev)        X           Y           Z
    0.000000    4.349888    4.311159    4.941106
```

| Mesh | Distinct points | Bands | Complete to (eV) | Least direct gap (eV) | ε₁(0) along x | Along y | Along z | Mean |
| --- | --- | --- | --- | --- | --- | --- | --- | --- |
| 2×2×1 | 2 | 544 | 24.53 | 1.894 | 4.365 | 4.302 | 4.862 | 4.510 |
| 3×3×2 | 9 | 544 | 24.46 | 1.742 | 4.349 | 4.311 | 4.940 | 4.533 |

A run is complete up to its top band's lowest level, measured from the valence top. VASP rounds the number of bands up to suit its processors, so two meshes can have unlike numbers. The finer mesh is the one used from here on. As a check, the static limit was also summed directly from the dipoles at the mesh's points, as ε = 1 + (8π e²/V) Σ w r²/ΔE, where r² is the squared dipole as a mean over x, y and z, with e² = 14.400 eV Å, V = 845.51 Å³ and w each point's weight with its spins. That gives 4.533, against 4.534 from VASP. Up to 22 eV, where both runs are complete, this sum is 4.352 on the coarser mesh and 4.375 on the finer. The table shows how this sum and the oscillator strengths build up with the transitions' energy.

| Up to (eV) | ε₁(0) so far | Electrons' worth of strength |
| --- | --- | --- |
| 2 | 1.189 | 0.37 |
| 3 | 1.394 | 1.21 |
| 4 | 1.675 | 3.29 |
| 5 | 2.033 | 7.75 |
| 6 | 2.340 | 13.39 |
| 7 | 2.634 | 21.00 |
| 8 | 2.889 | 29.80 |
| 9 | 3.140 | 41.03 |
| 10 | 3.400 | 55.37 |
| 12 | 3.724 | 78.95 |
| 14 | 3.930 | 100.08 |
| 16 | 4.081 | 120.96 |
| 18 | 4.209 | 143.50 |
| 20 | 4.305 | 164.82 |
| 22 | 4.375 | 183.51 |
| 24 | 4.436 | 203.40 |
| 26 | 4.475 | 218.17 |
| 28 | 4.493 | 225.94 |
| 30 | 4.502 | 230.94 |
| all | 4.533 | 265.72 |

A complete set of bands would give about the cell's 580 electrons, so 314 are missing, all in transitions above 24.46 eV. One electron's strength at the energy ΔE adds (4π e² ħ²/mV)/ΔE² = 1.63 eV²/ΔE² to the static permittivity. So the permittivity here is too low, by at most 314 × 1.63/24.46² = 0.86, and by less as far as those transitions lie higher.

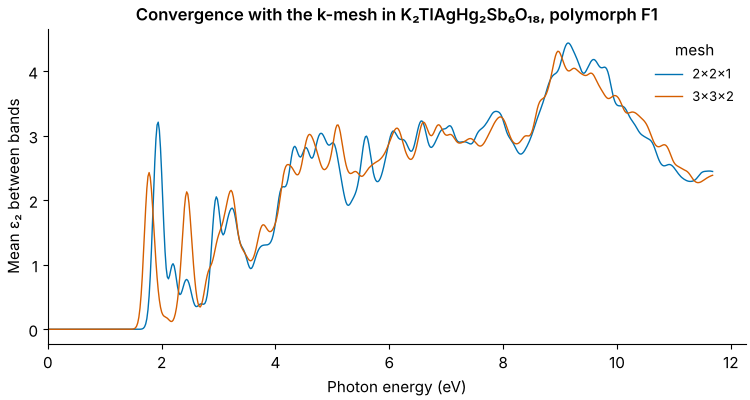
Ordering F1-26 (P1). The mean ε₂ of transitions between bands on each k-mesh, as calculated, with no shift and no further smoothing.

#### The gap

The band edges were sought on the finer mesh and in a further run at the held density, at Γ and at the band edges' own points. These are VASP's levels in eV round the gap, where the edges and the least direct gap lie.

```
 k-point     2 :      -0.2500    0.3333    0.0000
  band No.  band energies     occupation
    289       3.7838      2.00000
    290       4.3147      2.00000
    291       6.2521      0.00000
    292       6.5861      0.00000
 k-point     3 :       0.0000    0.0000    0.5000
  band No.  band energies     occupation
    289       3.6504      2.00000
    290       4.1364      2.00000
    291       5.8192      0.00000
    292       6.6583      0.00000
```

So r²SCAN+rVV10 has the valence top at (-0.25, 0.333, 0) and the conduction bottom at (0, 0, 0.5), and its gap is 5.8192 − 4.3147 = 1.505 eV. The least direct gap is 1.683 eV, at (0, 0, 0.5).

A semilocal functional tends to make gaps too narrow, so the levels were calculated again in the hybrid HSE06. A gap needs fewer k-points than a spectrum does. It was run at 500 eV on a 2×2×1 mesh, with the band edges' own points added at no weight where the mesh lacks them. r²SCAN was run first with the same settings and no rVV10, to give the starting orbitals and a gap to compare with.

```
 k-point     5 :      -0.2500    0.3333    0.0000
  band No.  band energies     occupation
    289       3.8017      2.00000
    290       4.3299      2.00000
    291       6.2859      0.00000
    292       6.6190      0.00000
 k-point     6 :       0.0000    0.0000    0.5000
  band No.  band energies     occupation
    289       3.6662      2.00000
    290       4.1550      2.00000
    291       5.8551      0.00000
    292       6.6902      0.00000
 k-point     3 :       0.0000    0.5000    0.0000
  band No.  band energies     occupation
    289       3.7098      2.00000
    290       4.2900      2.00000
    291       5.9477      0.00000
    292       6.7123      0.00000
```

Its gap is 5.8551 − 4.3299 = 1.525 eV, and its least direct gap among these few points 1.658 eV. The hybrid then took these settings and cycles.

```
ENCUT = 500
NBANDS = 304
GGA = PE
LHFCALC = True
HFSCREEN = 0.20787
PRECFOCK = Fast
```

```
       N       E                     dE             d eps       ncg     rms          rms(c)
DAV:   1    -0.407030059167E+03   -0.40703E+03   -0.77482E+00  6592   0.156E+01    0.176E+00
DAV:   2    -0.407159290008E+03   -0.12923E+00   -0.10191E+00  7152   0.673E+00    0.221E+00
DAV:   3    -0.407170200545E+03   -0.10911E-01   -0.17666E-01  6256   0.245E+00    0.179E+00
DAV:   4    -0.407172902053E+03   -0.27015E-02   -0.68058E-02  5392   0.155E+00    0.149E+00
DAV:   5    -0.407174585106E+03   -0.16831E-02   -0.28767E-02  4832   0.103E+00    0.107E+00
DAV:   6    -0.407174683717E+03   -0.98611E-04   -0.88635E-03  3544   0.803E-01    0.822E-01
DAV:   7    -0.407174257402E+03    0.42631E-03   -0.20123E-03  2144   0.602E-01
   1 F= -.40717426E+03 E0= -.40717426E+03  d E =-.943845-113
```

These are its levels at every point that was run.

```
 k-point     1 :       0.0000    0.0000    0.0000
  band No.  band energies     occupation
    289       3.2068      2.00000
    290       3.7281      2.00000
    291       6.1920      0.00000
    292       6.4641      0.00000
 k-point     2 :       0.5000    0.0000    0.0000
  band No.  band energies     occupation
    289       3.7516      2.00000
    290       3.7559      2.00000
    291       6.9974      0.00000
    292       7.0115      0.00000
 k-point     3 :       0.0000    0.5000    0.0000
  band No.  band energies     occupation
    289       3.0099      2.00000
    290       3.8347      2.00000
    291       6.2094      0.00000
    292       6.9662      0.00000
 k-point     4 :       0.5000    0.5000    0.0000
  band No.  band energies     occupation
    289       3.7564      2.00000
    290       3.7716      2.00000
    291       6.9855      0.00000
    292       7.0309      0.00000
 k-point     5 :      -0.2500    0.3333    0.0000
  band No.  band energies     occupation
    289       3.3134      2.00000
    290       3.8773      2.00000
    291       6.5748      0.00000
    292       6.8349      0.00000
 k-point     6 :       0.0000    0.0000    0.5000
  band No.  band energies     occupation
    289       3.1423      2.00000
    290       3.7145      2.00000
    291       6.0791      0.00000
    292       6.9818      0.00000
```

The valence top lies at (-0.25, 0.333, 0) and the conduction bottom at (0, 0, 0.5), so the gap is 6.0791 − 3.8773 = 2.202 eV. Among these points the least direct gap is 2.365 eV, at (0, 0, 0.5). At the same settings the hybrid thus changes the gap by +0.677 eV. Those settings, with no rVV10, a lower cutoff and fewer points, take the gap from r²SCAN+rVV10's 1.505 to 1.525 eV, which no error bar here covers. Against the gap of the spectrum's own bands, HSE06's lies 2.2018 − 1.5045 = 0.6973 eV higher. Moving all their empty levels up by that puts their least direct gap at 1.683 + 0.697 = 2.38 eV.

For an error bar both were run again on a 2×1×1 mesh. First r²SCAN, then HSE06:

```
 k-point     3 :      -0.2500    0.3333    0.0000
  band No.  band energies     occupation
    289       3.7896      2.00000
    290       4.3162      2.00000
    291       6.2796      0.00000
    292       6.6190      0.00000
 k-point     4 :       0.0000    0.0000    0.5000
  band No.  band energies     occupation
    289       3.6525      2.00000
    290       4.1422      2.00000
    291       5.8517      0.00000
    292       6.6813      0.00000
```

```
 k-point     3 :      -0.2500    0.3333    0.0000
  band No.  band energies     occupation
    289       3.3099      2.00000
    290       3.8756      2.00000
    291       6.5679      0.00000
    292       6.8349      0.00000
 k-point     4 :       0.0000    0.0000    0.5000
  band No.  band energies     occupation
    289       3.1333      2.00000
    290       3.7056      2.00000
    291       6.0753      0.00000
    292       6.9839      0.00000
```

Here the gaps are 5.8517 − 4.3162 = 1.535 eV and 6.0753 − 3.8756 = 2.200 eV, so the hybrid's change is +0.664 eV. HSE06's gaps on the two meshes differ by |2.2018 − 2.1997| = 0.0021 eV.

Heavy atoms' orbitals make up part of the band edges, so r²SCAN was also run with spinors and spin–orbit coupling, self-consistently on a 2×2×1 mesh with the band edges' own points added. These are the edges without the coupling, and then with it, where each level holds one electron.

```
 k-point     5 :      -0.2500    0.3333    0.0000
  band No.  band energies     occupation
    289       3.8007      2.00000
    290       4.3288      2.00000
    291       6.2851      0.00000
    292       6.6186      0.00000
 k-point     6 :       0.0000    0.0000    0.5000
  band No.  band energies     occupation
    289       3.6651      2.00000
    290       4.1540      2.00000
    291       5.8547      0.00000
    292       6.6893      0.00000
```

```
 k-point     5 :      -0.2500    0.3333    0.0000
  band No.  band energies     occupation
    577       3.8039      1.00000
    578       3.8110      1.00000
    579       4.3345      1.00000
    580       4.3367      1.00000
    581       6.2671      0.00000
    582       6.2761      0.00000
    583       6.6003      0.00000
    584       6.6174      0.00000
 k-point     6 :       0.0000    0.0000    0.5000
  band No.  band energies     occupation
    577       3.7202      1.00000
    578       3.7202      1.00000
    579       4.1619      1.00000
    580       4.1619      1.00000
    581       5.8466      0.00000
    582       5.8466      0.00000
    583       6.6689      0.00000
    584       6.6689      0.00000
```

The gap goes from 5.8547 − 4.3288 = 1.526 eV to 5.8466 − 4.3367 = 1.510 eV, a change of -0.016 eV. Added to HSE06's gap, that gives 2.19 eV. The spectrum below leaves the coupling out.

#### Which transitions are allowed

A transition's oscillator strength along an axis is f = ΔE |r|² / (ħ²/2m), with r the dipole between its two states, read from VASP's file WAVEDER. It is added up over degenerate levels, for one spin. ħ²/2m is 3.810 eV Å². Here and below, physical constants are CODATA's. V1 is the highest filled band and C1 the lowest empty one. Here a transition counts as allowed if f reaches 0.05 along some axis, as forbidden if it stays under 0.001, and as weak in between. These are the lowest at the points of the further run, among those from at most the 11 highest filled bands to at most the 7 lowest empty ones, with r²SCAN+rVV10's own energies.

At (0.167, 0.5, 0.25):

| ΔE (eV) | From | To | r² along x, y, z (Å²) | f along x | f along y | f along z | Kind |
| --- | --- | --- | --- | --- | --- | --- | --- |
| 1.742 | V1 (O p 41%, Ag d 29% and Hg s 18%) | C1 (Hg s 42% and O p 28%) | 0.0043, 0.0241, 1.5384 | 0.0020 | 0.0110 | 0.7032 | allowed |
| 2.381 | V2 (O p 56% and Ag d 41%) | C1 (Hg s 42% and O p 28%) | 0.0004, 0.0022, 0.0029 | 0.0003 | 0.0014 | 0.0018 | weak |
| 2.388 | V1 (O p 41%, Ag d 29% and Hg s 18%) | C2 (O p 31%, Hg s 27% and Sb s 19%) | 0.0810, 0.3208, 0.0001 | 0.0508 | 0.2011 | 0.0001 | allowed |
| 2.443 | V3 (O p 53%, Hg s 15% and Ag d 11%) | C1 (Hg s 42% and O p 28%) | 0.0006, 0.0499, 0.0054 | 0.0004 | 0.0320 | 0.0034 | weak |
| 2.486 | V4 (O p 52% and Ag d 36%) | C1 (Hg s 42% and O p 28%) | 0.0017, 0.0381, 0.0612 | 0.0011 | 0.0249 | 0.0399 | weak |
| 2.536 | V1 (O p 41%, Ag d 29% and Hg s 18%) | C3 (O p 31%, Sb s 25% and Hg s 21%) | 0.1015, 0.2618, 0.0007 | 0.0675 | 0.1742 | 0.0005 | allowed |
| 2.537 | V5 (O p 54% and Ag d 41%) | C1 (Hg s 42% and O p 28%) | 0.0132, 0.0118, 0.0017 | 0.0088 | 0.0079 | 0.0012 | weak |
| 2.607 | V6 (O p 51% and Ag d 44%) | C1 (Hg s 42% and O p 28%) | 0.0010, 0.0888, 0.0001 | 0.0007 | 0.0608 | 0.0000 | allowed |
| 2.737 | V7 (O p 83%) | C1 (Hg s 42% and O p 28%) | 0.0023, 0.0084, 0.0271 | 0.0017 | 0.0060 | 0.0194 | weak |
| 2.754 | V8 (O p 73% and Tl s 15%) | C1 (Hg s 42% and O p 28%) | 0.0020, 0.0192, 0.0456 | 0.0014 | 0.0139 | 0.0330 | weak |
| 2.815 | V9 (O p 66% and Tl s 18%) | C1 (Hg s 42% and O p 28%) | 0.0014, 0.0842, 0.0037 | 0.0010 | 0.0622 | 0.0027 | allowed |
| 2.828 | V1 (O p 41%, Ag d 29% and Hg s 18%) | C4 (O p 34%, Sb s 34% and O s 14%) | 0.0796, 0.7816, 0.0059 | 0.0591 | 0.5800 | 0.0043 | allowed |

At (-0.25, 0.333, 0):

| ΔE (eV) | From | To | r² along x, y, z (Å²) | f along x | f along y | f along z | Kind |
| --- | --- | --- | --- | --- | --- | --- | --- |
| 1.937 | V1 (O p 41%, Ag d 27% and Hg s 18%) | C1 (Hg s 45% and O p 31%) | 0.0024, 0.0254, 1.2986 | 0.0012 | 0.0129 | 0.6604 | allowed |
| 2.271 | V1 (O p 41%, Ag d 27% and Hg s 18%) | C2 (Sb s 36%, O p 32% and O s 13%) | 0.5045, 0.2244, 0.0003 | 0.3008 | 0.1338 | 0.0002 | allowed |
| 2.468 | V2 (O p 49%, Hg s 18% and Ag d 13%) | C1 (Hg s 45% and O p 31%) | 0.0022, 0.0150, 0.0019 | 0.0014 | 0.0097 | 0.0013 | weak |
| 2.480 | V1 (O p 41%, Ag d 27% and Hg s 18%) | C3 (Hg s 42% and O p 30%) | 0.0538, 0.0548, 0.0044 | 0.0350 | 0.0357 | 0.0029 | weak |
| 2.616 | V3 (O p 55% and Ag d 41%) | C1 (Hg s 45% and O p 31%) | 0.0002, 0.0036, 0.0204 | 0.0001 | 0.0024 | 0.0140 | weak |
| 2.730 | V4 (O p 54% and Ag d 40%) | C1 (Hg s 45% and O p 31%) | 0.0042, 0.0443, 0.0061 | 0.0030 | 0.0317 | 0.0044 | weak |
| 2.747 | V5 (O p 50% and Ag d 43%) | C1 (Hg s 45% and O p 31%) | 0.0043, 0.0062, 0.0281 | 0.0031 | 0.0045 | 0.0203 | weak |
| 2.802 | V2 (O p 49%, Hg s 18% and Ag d 13%) | C2 (Sb s 36%, O p 32% and O s 13%) | 0.0130, 0.0119, 0.1144 | 0.0096 | 0.0087 | 0.0841 | allowed |
| 2.821 | V6 (O p 50% and Ag d 44%) | C1 (Hg s 45% and O p 31%) | 0.0011, 0.0348, 0.0087 | 0.0008 | 0.0258 | 0.0065 | weak |
| 2.893 | V7 (O p 81%) | C1 (Hg s 45% and O p 31%) | 0.0011, 0.0020, 0.0159 | 0.0008 | 0.0015 | 0.0121 | weak |
| 2.906 | V8 (O p 77%) | C1 (Hg s 45% and O p 31%) | 0.0031, 0.0009, 0.0128 | 0.0024 | 0.0007 | 0.0098 | weak |
| 2.950 | V3 (O p 55% and Ag d 41%) | C2 (Sb s 36%, O p 32% and O s 13%) | 0.0015, 0.0014, 0.0062 | 0.0011 | 0.0011 | 0.0048 | weak |

At (0, 0, 0.5):

| ΔE (eV) | From | To | r² along x, y, z (Å²) | f along x | f along y | f along z | Kind |
| --- | --- | --- | --- | --- | --- | --- | --- |
| 1.683 | V1 (O p 37%, Ag d 29% and Hg s 17%) | C1 (Hg s 28%, O p 26%, Sb s 19% and O s 14%) | 0.0000, 0.0000, 2.9560 | 0.0000 | 0.0000 | 1.3056 | allowed |
| 2.169 | V2 (O p 55% and Ag d 31%) | C1 (Hg s 28%, O p 26%, Sb s 19% and O s 14%) | 0.0000, 0.0036, 0.0002 | 0.0000 | 0.0021 | 0.0001 | weak |
| 2.213 | V3 (O p 55% and Ag d 26%) | C1 (Hg s 28%, O p 26%, Sb s 19% and O s 14%) | 0.0000, 0.0063, 0.0004 | 0.0000 | 0.0037 | 0.0002 | weak |
| 2.234 | V4 (O p 59% and Ag d 39%) | C1 (Hg s 28%, O p 26%, Sb s 19% and O s 14%) | 0.0390, 0.0000, 0.0057 | 0.0229 | 0.0000 | 0.0034 | weak |
| 2.311 | V5 (O p 58% and Ag d 29%) | C1 (Hg s 28%, O p 26%, Sb s 19% and O s 14%) | 0.0000, 0.1018, 0.0005 | 0.0000 | 0.0618 | 0.0003 | allowed |
| 2.349 | V6 (O p 48% and Ag d 46%) | C1 (Hg s 28%, O p 26%, Sb s 19% and O s 14%) | 0.0002, 0.0001, 0.2951 | 0.0001 | 0.0001 | 0.1819 | allowed |
| 2.522 | V1 (O p 37%, Ag d 29% and Hg s 17%) | C2 (Hg s 53% and O p 26%) | 0.0000, 0.0205, 0.0000 | 0.0000 | 0.0135 | 0.0000 | weak |
| 2.571 | V7 (O p 96%) | C1 (Hg s 28%, O p 26%, Sb s 19% and O s 14%) | 0.0039, 0.0001, 0.0013 | 0.0026 | 0.0001 | 0.0009 | weak |
| 2.574 | V8 (O p 93%) | C1 (Hg s 28%, O p 26%, Sb s 19% and O s 14%) | 0.0001, 0.0070, 0.0001 | 0.0001 | 0.0047 | 0.0001 | weak |
| 2.607 | V9 (O p 59% and Tl s 18%) | C1 (Hg s 28%, O p 26%, Sb s 19% and O s 14%) | 0.0000, 0.0000, 0.0005 | 0.0000 | 0.0000 | 0.0003 | forbidden |
| 2.610 | V1 (O p 37%, Ag d 29% and Hg s 17%) | C3 (Sb s 42%, O p 33% and O s 12%) | 0.0004, 0.0000, 0.0713 | 0.0003 | 0.0000 | 0.0488 | weak |
| 2.650 | V10 (O p 65% and Tl s 20%) | C1 (Hg s 28%, O p 26%, Sb s 19% and O s 14%) | 0.0097, 0.0000, 0.3462 | 0.0067 | 0.0000 | 0.2408 | allowed |

At Γ:

| ΔE (eV) | From | To | r² along x, y, z (Å²) | f along x | f along y | f along z | Kind |
| --- | --- | --- | --- | --- | --- | --- | --- |
| 1.849 | V1 (O p 37%, Ag d 26% and Hg s 15%) | C1 (Sb s 37%, O p 29%, O s 12% and Hg s 11%) | 0.0044, 0.0000, 0.4894 | 0.0021 | 0.0000 | 0.2375 | allowed |
| 2.021 | V1 (O p 37%, Ag d 26% and Hg s 15%) | C2 (Hg s 34%, O p 30% and Sb s 15%) | 0.0000, 0.0000, 0.9574 | 0.0000 | 0.0000 | 0.5080 | allowed |
| 2.320 | V2 (O p 62%, Hg s 12% and Tl s 11%) | C1 (Sb s 37%, O p 29%, O s 12% and Hg s 11%) | 0.0000, 0.0009, 0.0000 | 0.0000 | 0.0006 | 0.0000 | forbidden |
| 2.383 | V3 (O p 52% and Ag d 46%) | C1 (Sb s 37%, O p 29%, O s 12% and Hg s 11%) | 0.0000, 0.0001, 0.0000 | 0.0000 | 0.0001 | 0.0000 | forbidden |
| 2.493 | V1 (O p 37%, Ag d 26% and Hg s 15%) | C3 (Hg s 52% and O p 25%) | 0.0000, 0.1135, 0.0001 | 0.0000 | 0.0742 | 0.0000 | allowed |
| 2.493 | V2 (O p 62%, Hg s 12% and Tl s 11%) | C2 (Hg s 34%, O p 30% and Sb s 15%) | 0.0000, 0.0052, 0.0000 | 0.0000 | 0.0034 | 0.0000 | weak |
| 2.517 | V4 (O p 52% and Ag d 45%) | C1 (Sb s 37%, O p 29%, O s 12% and Hg s 11%) | 0.0002, 0.0000, 0.0002 | 0.0001 | 0.0000 | 0.0001 | forbidden |
| 2.556 | V3 (O p 52% and Ag d 46%) | C2 (Hg s 34%, O p 30% and Sb s 15%) | 0.0000, 0.0001, 0.0000 | 0.0000 | 0.0001 | 0.0000 | forbidden |
| 2.568 | V5 (Ag d 50% and O p 45%) | C1 (Sb s 37%, O p 29%, O s 12% and Hg s 11%) | 0.0001, 0.0000, 0.0014 | 0.0001 | 0.0000 | 0.0009 | forbidden |
| 2.590 | V6 (O p 50% and Ag d 43%) | C1 (Sb s 37%, O p 29%, O s 12% and Hg s 11%) | 0.0000, 0.0014, 0.0000 | 0.0000 | 0.0009 | 0.0000 | forbidden |
| 2.658 | V7 (O p 96%) | C1 (Sb s 37%, O p 29%, O s 12% and Hg s 11%) | 0.0023, 0.0000, 0.0006 | 0.0016 | 0.0000 | 0.0004 | weak |
| 2.690 | V4 (O p 52% and Ag d 45%) | C2 (Hg s 34%, O p 30% and Sb s 15%) | 0.0003, 0.0000, 0.0003 | 0.0002 | 0.0000 | 0.0002 | forbidden |

The lowest transition, at (0, 0, 0.5), goes from O p 37%, Ag d 29% and Hg s 17% to Hg s 28%, O p 26%, Sb s 19% and O s 14%. It is allowed, with f = 1.306 along z.

#### The spectrum

These are rows of VASP's imaginary part, every 0.1 eV and then every 0.5, on the 3×3×2 mesh, from just under the gap, before any shift.

```
  frequency dependent IMAGINARY DIELECTRIC FUNCTION (independent particle, no local field effects) density-density
     E(ev)      X         Y         Z
    1.400000    0.000000    0.000001    0.000027
    1.500000    0.000084    0.000242    0.009991
    1.600000    0.006639    0.015208    0.531561
    1.700000    0.094045    0.156818    4.355061
    1.800000    0.269441    0.313261    6.479751
    1.900000    0.235089    0.183553    2.644069
    2.000000    0.167490    0.062359    0.590030
    2.100000    0.229962    0.047050    0.253613
    2.200000    0.198234    0.073559    0.135727
    2.300000    0.476468    0.414010    0.905577
    2.400000    0.445935    0.900805    4.285741
    2.500000    0.404674    1.048255    3.865613
    2.600000    0.318168    0.770217    0.780366
    2.700000    0.147058    0.618682    0.346521
    2.800000    0.380626    1.634219    0.434663
    2.900000    1.154634    1.215368    0.921389
    3.000000    1.466895    0.605137    2.321736
    3.100000    1.932303    1.077622    2.268254
    3.200000    2.461182    2.237867    1.717252
    3.300000    1.534253    2.429172    1.375513
    3.400000    1.158540    1.649866    1.044564
    3.500000    1.272038    1.168220    0.923111
    3.600000    0.901036    1.509430    0.875763
    3.700000    1.009106    2.427304    0.868431
    3.800000    1.273207    2.400422    1.167371
    3.900000    1.333032    1.479457    1.701813
    4.000000    1.703011    1.289347    2.000430
    4.100000    2.226213    2.258983    2.045068
    4.200000    2.455233    2.809489    2.324833
    4.300000    2.547083    2.525790    2.401335
    4.400000    2.711699    2.214870    2.301434
    4.500000    3.510270    2.317399    2.353776
    4.600000    4.128919    2.474131    2.444021
    4.700000    3.595174    2.370349    2.551782
    4.800000    2.980572    2.103865    2.603148
    4.900000    3.123604    1.862897    2.569402
    5.000000    4.244338    1.672831    2.584783
    5.100000    4.891491    1.807213    2.720303
    5.200000    3.775726    1.944862    2.428589
    5.300000    3.214408    2.048276    2.031449
    5.400000    3.359083    2.153373    1.808580
    5.500000    3.054130    2.240703    1.828176
    5.600000    2.966534    2.384772    2.024726
    5.700000    2.983530    2.392782    2.307026
    5.800000    2.880924    2.349874    2.589964
    5.900000    2.817883    2.629166    2.613187
    6.000000    3.095221    2.869778    2.714475
    6.100000    3.359483    2.993074    2.927680
    6.200000    3.117873    3.067452    2.854803
    6.300000    2.417742    3.051858    2.715502
    6.400000    2.349944    2.906222    2.679433
    6.500000    2.807097    3.122306    2.865256
    6.600000    2.978277    3.336015    3.327789
    6.700000    2.735581    3.143283    3.161939
    6.800000    2.812711    3.252925    3.179493
    6.900000    2.708615    3.476980    3.287481
    7.000000    2.386883    3.489967    3.140911
    7.100000    2.391478    3.424014    3.221318
    7.200000    2.345712    3.053036    3.295060
    7.300000    2.345515    3.184794    3.232519
    7.400000    2.458414    3.186807    3.211868
    7.500000    2.465998    2.883060    3.332674
    7.600000    2.438061    2.814058    3.287508
    7.700000    2.597194    2.969084    3.303802
    7.800000    2.861058    3.113123    3.364625
    7.900000    3.161451    3.218637    3.416063
    8.000000    3.141807    3.289015    3.361958
    8.100000    2.623384    3.233652    3.280621
    8.200000    2.544109    2.897363    3.194866
    8.300000    2.704058    2.788579    3.212477
    8.400000    2.733403    2.893925    3.365506
    8.500000    2.885432    3.000391    3.295941
    8.600000    3.389419    3.312538    3.531870
    8.700000    3.474756    3.435886    3.857373
    8.800000    3.625513    3.741407    3.945924
    8.900000    3.981145    4.167593    4.330287
    9.000000    4.056200    4.323255    4.449986
    9.100000    3.901079    4.224743    4.011538
    9.200000    4.012111    4.048405    3.998703
    9.300000    4.187505    3.917172    3.960437
    9.400000    4.178507    3.931147    3.743763
    9.500000    4.093323    3.886818    3.905906
    9.600000    4.176009    3.731747    3.898289
    9.700000    4.185122    3.626231    3.414118
    9.800000    3.846416    3.575954    3.412086
    9.900000    3.635379    3.504442    3.652361
   10.000000    3.693716    3.539253    3.593289
   10.100000    3.409343    3.435171    3.491950
   10.200000    3.213012    3.406174    3.443590
   10.300000    3.217427    3.360771    3.532208
   10.400000    3.110553    3.283352    3.483226
   10.500000    3.022714    3.302510    3.289922
   10.600000    2.863788    3.093338    3.074599
   10.700000    2.711590    2.863701    2.937954
   10.800000    2.821970    2.879343    2.872050
   10.900000    2.851399    2.839737    2.696700
   11.000000    2.633393    2.581691    2.547731
   11.100000    2.466392    2.537451    2.531357
   11.200000    2.380751    2.547740    2.445540
   11.300000    2.281103    2.465895    2.372111
   11.400000    2.129192    2.391888    2.327474
   11.500000    2.211402    2.433809    2.249833
   11.600000    2.308603    2.433993    2.331230
   12.000000    2.439181    2.443237    2.401085
   12.500000    2.330034    2.291093    2.331469
   13.000000    1.992652    2.097669    1.970069
   13.500000    1.971795    1.977652    1.787665
   14.000000    1.845253    1.975407    1.972140
   14.500000    1.737648    1.778134    1.633780
   15.000000    1.666503    1.617201    1.626521
   15.500000    2.003554    1.763893    1.776302
   16.000000    1.985358    1.865037    1.931232
   16.500000    1.800007    1.769592    1.643813
   17.000000    1.619762    1.680623    1.647267
   17.500000    1.755279    1.626279    1.675904
   18.000000    1.504120    1.573551    1.536291
   18.500000    1.521117    1.586156    1.530486
   19.000000    1.454796    1.410865    1.450254
   19.500000    1.356344    1.383070    1.382471
   20.000000    1.333584    1.261746    1.267602
   20.500000    1.270584    1.251251    1.192358
   21.000000    1.169879    1.100034    1.101049
   21.500000    1.058839    1.104028    1.053072
   22.000000    1.039441    0.969937    1.005271
   22.500000    1.107956    1.064270    0.981877
   23.000000    1.084072    1.146175    1.174868
   23.500000    1.052828    1.026433    1.138817
   24.000000    1.126855    1.111013    1.203076
```

Every transition under 30 eV was moved up by the 0.697 eV that brings the gap to HSE06's, with its dipole kept, and ε₁ was found again. That takes the mean static permittivity from 4.53 to 4.17, with principal values from 4.00 to 4.46.

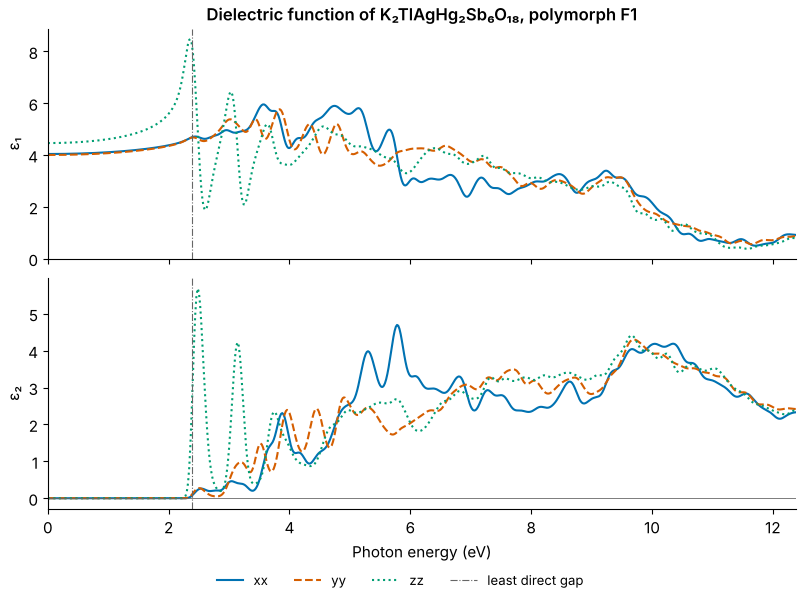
Ordering F1-26 (P1). The real (top) and imaginary (bottom) diagonal parts of the dielectric tensor from independent transitions in r²SCAN+rVV10, moved up by 0.70 eV to HSE06's gap, smoothed by 0.05 eV.

The table gives the tensor that results, in the axes above, each value as a mean over 0.02 eV. The complex index is n + ik = √ε, the absorption coefficient is α = 4πk/λ, and the reflectance face on is |(√ε − 1)/(√ε + 1)|². In the table n, k and α are those of the mean of the tensor's diagonal, and R is the mean over its three principal polarisations.

| Energy (eV) | ε₁ xx | ε₁ yy | ε₁ zz | ε₁ xy | ε₁ xz | ε₁ yz | ε₂ xx | ε₂ yy | ε₂ zz | ε₂ xy | ε₂ xz | ε₂ yz | n | k | α (1/µm) | R (%) |
| --- | --- | --- | --- | --- | --- | --- | --- | --- | --- | --- | --- | --- | --- | --- | --- | --- |
| 0.0 | 4.04 | 4.00 | 4.46 | 0.00 | -0.01 | 0.00 | 0.00 | 0.00 | 0.00 | 0.00 | 0.00 | 0.00 | 2.042 | 0.000 | 0.00 | 11.7 |
| 0.5 | 4.06 | 4.02 | 4.50 | 0.00 | -0.01 | 0.00 | 0.00 | 0.00 | 0.00 | 0.00 | 0.00 | 0.00 | 2.047 | 0.000 | 0.00 | 11.8 |
| 1.0 | 4.11 | 4.07 | 4.61 | 0.00 | -0.01 | 0.00 | 0.00 | 0.00 | 0.00 | 0.00 | 0.00 | 0.00 | 2.065 | 0.000 | 0.00 | 12.1 |
| 1.4 | 4.18 | 4.15 | 4.80 | 0.00 | -0.01 | 0.00 | 0.00 | 0.00 | 0.00 | 0.00 | 0.00 | 0.00 | 2.092 | 0.000 | 0.00 | 12.5 |
| 1.5 | 4.20 | 4.17 | 4.87 | 0.00 | -0.01 | 0.00 | 0.00 | 0.00 | 0.00 | 0.00 | 0.00 | 0.00 | 2.101 | 0.000 | 0.00 | 12.6 |
| 1.6 | 4.23 | 4.20 | 4.96 | 0.00 | -0.01 | 0.00 | 0.00 | 0.00 | 0.00 | 0.00 | 0.00 | 0.00 | 2.112 | 0.000 | 0.00 | 12.7 |
| 1.7 | 4.26 | 4.23 | 5.06 | 0.00 | -0.02 | 0.00 | 0.00 | 0.00 | 0.00 | 0.00 | 0.00 | 0.00 | 2.125 | 0.000 | 0.00 | 12.9 |
| 1.8 | 4.29 | 4.26 | 5.19 | 0.00 | -0.02 | 0.00 | 0.00 | 0.00 | 0.00 | 0.00 | 0.00 | 0.00 | 2.140 | 0.000 | 0.00 | 13.1 |
| 1.9 | 4.33 | 4.30 | 5.35 | 0.00 | -0.02 | 0.00 | 0.00 | 0.00 | 0.00 | 0.00 | 0.00 | 0.00 | 2.159 | 0.000 | 0.00 | 13.4 |
| 2.0 | 4.37 | 4.35 | 5.58 | 0.00 | -0.02 | 0.00 | 0.00 | 0.00 | 0.00 | 0.00 | 0.00 | 0.00 | 2.183 | 0.000 | 0.00 | 13.8 |
| 2.1 | 4.43 | 4.40 | 5.92 | 0.00 | -0.02 | -0.01 | 0.00 | 0.00 | 0.00 | 0.00 | 0.00 | 0.00 | 2.218 | 0.000 | 0.00 | 14.2 |
| 2.2 | 4.49 | 4.48 | 6.56 | 0.00 | -0.03 | -0.01 | 0.00 | 0.00 | 0.00 | 0.00 | 0.00 | 0.00 | 2.275 | 0.000 | 0.00 | 15.0 |
| 2.3 | 4.59 | 4.59 | 8.10 | 0.00 | -0.06 | -0.02 | 0.00 | 0.00 | 0.00 | 0.00 | 0.00 | 0.00 | 2.400 | 0.000 | 0.00 | 16.5 |
| 2.4 | 4.72 | 4.71 | 8.80 | -0.02 | -0.02 | 0.00 | 0.10 | 0.16 | 4.47 | 0.00 | -0.15 | -0.04 | 2.486 | 0.317 | 7.71 | 18.5 |
| 2.5 | 4.70 | 4.60 | 3.69 | 0.03 | 0.26 | 0.06 | 0.28 | 0.32 | 6.40 | -0.05 | 0.00 | -0.01 | 2.150 | 0.542 | 13.74 | 18.3 |
| 2.6 | 4.60 | 4.51 | 1.43 | 0.07 | -0.03 | -0.01 | 0.24 | 0.18 | 2.61 | 0.05 | 0.33 | 0.09 | 1.893 | 0.267 | 7.04 | 13.6 |
| 2.7 | 4.71 | 4.66 | 2.78 | 0.00 | -0.29 | -0.10 | 0.18 | 0.06 | 0.55 | 0.08 | 0.01 | -0.01 | 2.013 | 0.065 | 1.79 | 11.3 |
| 2.8 | 4.75 | 4.85 | 3.95 | -0.10 | -0.07 | 0.00 | 0.22 | 0.05 | 0.24 | 0.09 | -0.17 | -0.09 | 2.125 | 0.040 | 1.13 | 12.9 |
| 2.9 | 4.94 | 5.14 | 4.96 | -0.17 | 0.02 | 0.04 | 0.21 | 0.09 | 0.13 | -0.06 | -0.04 | -0.02 | 2.240 | 0.032 | 0.94 | 14.6 |
| 3.0 | 4.96 | 5.44 | 6.55 | -0.01 | -0.07 | 0.02 | 0.49 | 0.46 | 1.00 | -0.21 | -0.02 | 0.00 | 2.381 | 0.136 | 4.15 | 16.7 |
| 3.1 | 4.83 | 5.27 | 6.03 | 0.15 | -0.06 | -0.01 | 0.42 | 0.89 | 4.40 | -0.08 | -0.15 | -0.01 | 2.354 | 0.404 | 12.71 | 18.0 |
| 3.2 | 4.93 | 5.03 | 1.91 | 0.14 | 0.12 | 0.03 | 0.40 | 1.03 | 3.71 | 0.05 | -0.11 | -0.03 | 2.033 | 0.421 | 13.66 | 16.4 |
| 3.3 | 4.94 | 4.79 | 2.31 | 0.01 | 0.08 | 0.03 | 0.31 | 0.77 | 0.73 | 0.13 | 0.01 | 0.02 | 2.008 | 0.150 | 5.03 | 11.3 |
| 3.4 | 5.31 | 5.43 | 3.68 | -0.07 | 0.03 | 0.00 | 0.15 | 0.68 | 0.34 | 0.03 | 0.00 | 0.02 | 2.193 | 0.089 | 3.06 | 13.9 |
| 3.5 | 5.84 | 5.23 | 4.37 | -0.04 | 0.05 | 0.00 | 0.41 | 1.68 | 0.43 | -0.05 | -0.01 | -0.01 | 2.276 | 0.185 | 6.56 | 15.5 |
| 3.6 | 6.03 | 4.42 | 5.28 | 0.06 | 0.07 | 0.03 | 1.20 | 1.12 | 0.95 | -0.04 | 0.03 | 0.00 | 2.301 | 0.236 | 8.62 | 15.9 |
| 3.7 | 5.59 | 5.07 | 4.98 | 0.03 | 0.07 | 0.01 | 1.42 | 0.59 | 2.39 | 0.08 | 0.04 | 0.03 | 2.306 | 0.318 | 11.93 | 16.6 |
| 3.8 | 5.81 | 5.82 | 3.71 | -0.06 | 0.05 | -0.01 | 1.96 | 1.11 | 2.24 | 0.03 | 0.13 | 0.03 | 2.294 | 0.385 | 14.84 | 16.8 |
| 3.9 | 4.68 | 5.66 | 3.68 | -0.05 | -0.04 | -0.03 | 2.48 | 2.27 | 1.67 | -0.03 | 0.12 | 0.01 | 2.215 | 0.483 | 19.08 | 16.1 |
| 4.0 | 4.11 | 4.44 | 3.56 | 0.04 | -0.08 | -0.02 | 1.49 | 2.43 | 1.39 | -0.07 | 0.10 | -0.01 | 2.055 | 0.431 | 17.46 | 13.6 |
| 4.1 | 4.68 | 4.13 | 3.77 | 0.05 | -0.15 | -0.02 | 1.17 | 1.61 | 1.04 | 0.05 | 0.06 | -0.02 | 2.071 | 0.308 | 12.78 | 13.1 |
| 4.2 | 4.61 | 4.61 | 4.05 | -0.04 | -0.15 | 0.00 | 1.26 | 1.17 | 0.92 | 0.05 | -0.07 | -0.05 | 2.120 | 0.263 | 11.21 | 13.5 |
| 4.3 | 4.82 | 5.25 | 4.29 | -0.05 | -0.03 | 0.06 | 0.89 | 1.51 | 0.88 | -0.01 | -0.12 | -0.04 | 2.201 | 0.249 | 10.83 | 14.6 |
| 4.4 | 5.30 | 5.08 | 4.65 | -0.01 | 0.03 | 0.06 | 1.02 | 2.42 | 0.86 | -0.03 | -0.06 | 0.05 | 2.261 | 0.317 | 14.16 | 15.9 |
| 4.5 | 5.39 | 4.05 | 5.08 | 0.00 | 0.03 | -0.02 | 1.27 | 2.39 | 1.18 | -0.05 | -0.05 | 0.04 | 2.230 | 0.362 | 16.51 | 15.9 |
| 4.6 | 5.61 | 4.04 | 5.12 | 0.05 | 0.09 | -0.01 | 1.33 | 1.47 | 1.74 | -0.02 | -0.03 | 0.00 | 2.244 | 0.337 | 15.73 | 15.6 |
| 4.7 | 5.91 | 4.87 | 4.84 | 0.02 | 0.08 | 0.01 | 1.70 | 1.28 | 2.00 | 0.01 | 0.08 | 0.00 | 2.310 | 0.359 | 17.11 | 16.7 |
| 4.8 | 5.88 | 5.38 | 4.79 | 0.03 | 0.02 | 0.02 | 2.22 | 2.27 | 2.04 | 0.03 | 0.09 | 0.03 | 2.359 | 0.462 | 22.45 | 17.9 |
| 4.9 | 5.64 | 4.48 | 4.71 | -0.01 | -0.03 | -0.03 | 2.47 | 2.85 | 2.33 | 0.04 | 0.07 | 0.05 | 2.293 | 0.556 | 27.61 | 17.8 |
| 5.0 | 5.54 | 4.04 | 4.40 | -0.03 | -0.02 | -0.06 | 2.55 | 2.51 | 2.40 | 0.03 | 0.04 | -0.04 | 2.230 | 0.558 | 28.29 | 17.0 |
| 5.1 | 5.80 | 4.04 | 4.32 | -0.08 | 0.04 | 0.03 | 2.72 | 2.21 | 2.29 | 0.00 | 0.04 | -0.05 | 2.237 | 0.537 | 27.77 | 16.8 |
| 5.2 | 5.81 | 4.20 | 4.35 | -0.02 | 0.03 | 0.02 | 3.56 | 2.35 | 2.36 | -0.07 | 0.20 | 0.01 | 2.270 | 0.607 | 32.00 | 17.7 |
| 5.3 | 4.85 | 3.92 | 4.26 | 0.02 | -0.15 | 0.01 | 4.13 | 2.49 | 2.44 | -0.04 | 0.20 | 0.00 | 2.195 | 0.688 | 36.98 | 17.7 |
| 5.4 | 4.07 | 3.66 | 4.19 | 0.02 | -0.19 | 0.03 | 3.59 | 2.36 | 2.55 | -0.01 | 0.10 | 0.01 | 2.104 | 0.673 | 36.86 | 16.6 |
| 5.5 | 4.25 | 3.56 | 4.01 | 0.01 | -0.20 | 0.02 | 2.96 | 2.07 | 2.60 | -0.04 | 0.09 | 0.04 | 2.077 | 0.612 | 34.10 | 15.5 |
| 5.6 | 4.92 | 3.67 | 3.88 | 0.08 | -0.32 | -0.03 | 3.11 | 1.85 | 2.56 | -0.03 | 0.04 | 0.07 | 2.122 | 0.591 | 33.52 | 15.8 |
| 5.7 | 5.06 | 3.90 | 3.88 | 0.07 | -0.31 | -0.12 | 4.20 | 1.68 | 2.61 | 0.09 | -0.17 | -0.01 | 2.169 | 0.653 | 37.70 | 16.9 |
| 5.8 | 3.58 | 4.15 | 3.55 | -0.05 | -0.17 | 0.01 | 4.93 | 1.83 | 2.72 | 0.07 | -0.25 | -0.12 | 2.082 | 0.759 | 44.64 | 17.7 |
| 5.9 | 2.66 | 4.16 | 3.28 | -0.04 | -0.08 | 0.10 | 3.79 | 1.94 | 2.41 | 0.00 | -0.23 | 0.02 | 1.961 | 0.692 | 41.39 | 15.8 |
| 6.0 | 3.08 | 4.25 | 3.32 | -0.05 | -0.01 | 0.00 | 3.21 | 2.03 | 2.01 | 0.02 | -0.23 | 0.08 | 1.981 | 0.611 | 37.16 | 14.7 |
| 6.1 | 3.07 | 4.25 | 3.63 | -0.06 | 0.07 | -0.06 | 3.38 | 2.15 | 1.81 | -0.06 | -0.20 | 0.03 | 2.006 | 0.610 | 37.70 | 15.1 |
| 6.2 | 2.91 | 4.26 | 3.95 | 0.05 | 0.10 | -0.03 | 3.04 | 2.26 | 1.83 | -0.08 | -0.10 | -0.02 | 2.014 | 0.590 | 37.05 | 15.0 |
| 6.3 | 3.10 | 4.22 | 4.19 | 0.05 | 0.07 | -0.03 | 2.96 | 2.39 | 2.03 | 0.01 | -0.06 | 0.01 | 2.048 | 0.600 | 38.29 | 15.4 |
| 6.4 | 3.08 | 4.14 | 4.29 | 0.03 | 0.03 | -0.06 | 2.99 | 2.37 | 2.30 | -0.02 | -0.05 | -0.04 | 2.055 | 0.621 | 40.28 | 15.7 |
| 6.5 | 3.03 | 4.28 | 4.20 | 0.07 | 0.07 | -0.01 | 2.88 | 2.36 | 2.59 | 0.06 | -0.07 | -0.08 | 2.059 | 0.634 | 41.77 | 15.8 |
| 6.6 | 3.19 | 4.39 | 4.03 | -0.06 | 0.09 | 0.05 | 2.83 | 2.65 | 2.64 | 0.08 | -0.01 | -0.05 | 2.073 | 0.653 | 43.66 | 16.1 |
| 6.7 | 3.26 | 4.23 | 4.06 | -0.06 | 0.05 | 0.06 | 3.11 | 2.87 | 2.73 | -0.03 | 0.06 | 0.00 | 2.083 | 0.697 | 47.32 | 16.7 |
| 6.8 | 2.92 | 4.11 | 3.88 | -0.02 | -0.06 | 0.03 | 3.36 | 3.00 | 2.94 | -0.03 | 0.05 | 0.05 | 2.051 | 0.755 | 52.06 | 17.2 |
| 6.9 | 2.33 | 3.92 | 3.64 | 0.00 | -0.06 | -0.03 | 3.09 | 3.09 | 2.85 | -0.05 | -0.07 | 0.03 | 1.970 | 0.764 | 53.40 | 16.5 |
| 7.0 | 2.48 | 3.72 | 3.67 | 0.04 | 0.02 | -0.01 | 2.40 | 3.05 | 2.70 | -0.04 | -0.04 | -0.03 | 1.944 | 0.699 | 49.58 | 15.1 |
| 7.1 | 3.02 | 3.76 | 3.80 | 0.05 | -0.02 | 0.04 | 2.36 | 2.90 | 2.68 | 0.01 | -0.01 | -0.01 | 1.992 | 0.664 | 47.80 | 15.2 |
| 7.2 | 3.19 | 3.89 | 4.02 | 0.01 | -0.03 | 0.02 | 2.81 | 3.12 | 2.86 | 0.04 | -0.04 | 0.04 | 2.052 | 0.714 | 52.12 | 16.5 |
| 7.3 | 2.78 | 3.61 | 3.82 | -0.01 | 0.00 | -0.03 | 2.97 | 3.33 | 3.33 | 0.00 | -0.06 | 0.02 | 2.011 | 0.799 | 59.08 | 17.1 |
| 7.4 | 2.72 | 3.47 | 3.44 | 0.02 | 0.01 | 0.02 | 2.75 | 3.16 | 3.19 | 0.00 | -0.02 | -0.01 | 1.953 | 0.776 | 58.19 | 16.2 |
| 7.5 | 2.70 | 3.58 | 3.55 | 0.01 | -0.04 | 0.01 | 2.82 | 3.27 | 3.18 | 0.02 | -0.04 | 0.05 | 1.972 | 0.784 | 59.57 | 16.5 |
| 7.6 | 2.46 | 3.37 | 3.33 | 0.00 | 0.02 | -0.04 | 2.69 | 3.46 | 3.27 | 0.03 | -0.07 | 0.02 | 1.927 | 0.815 | 62.77 | 16.5 |
| 7.7 | 2.56 | 3.16 | 3.30 | -0.03 | 0.00 | -0.02 | 2.38 | 3.50 | 3.15 | 0.04 | -0.01 | 0.01 | 1.905 | 0.790 | 61.66 | 15.8 |
| 7.8 | 2.73 | 2.80 | 3.31 | -0.05 | -0.04 | -0.06 | 2.39 | 3.41 | 3.22 | -0.01 | -0.04 | 0.00 | 1.891 | 0.795 | 62.89 | 15.8 |
| 7.9 | 2.77 | 2.83 | 3.20 | -0.01 | -0.01 | -0.04 | 2.35 | 3.04 | 3.30 | -0.03 | -0.07 | -0.06 | 1.878 | 0.771 | 61.73 | 15.3 |
| 8.0 | 2.92 | 2.98 | 3.07 | 0.02 | 0.00 | 0.01 | 2.33 | 3.17 | 3.21 | -0.02 | -0.05 | -0.05 | 1.891 | 0.768 | 62.26 | 15.4 |
| 8.1 | 3.00 | 2.71 | 3.17 | 0.04 | -0.01 | 0.03 | 2.46 | 3.18 | 3.22 | 0.02 | -0.09 | -0.03 | 1.890 | 0.781 | 64.16 | 15.7 |
| 8.2 | 2.95 | 2.69 | 3.06 | -0.02 | 0.06 | 0.01 | 2.48 | 2.89 | 3.35 | 0.05 | -0.09 | 0.00 | 1.871 | 0.777 | 64.59 | 15.4 |
| 8.3 | 3.09 | 2.92 | 2.93 | -0.03 | 0.07 | 0.01 | 2.44 | 2.81 | 3.28 | 0.00 | -0.03 | -0.01 | 1.884 | 0.754 | 63.45 | 15.2 |
| 8.4 | 3.24 | 3.05 | 2.98 | -0.05 | 0.05 | 0.02 | 2.59 | 2.98 | 3.28 | 0.01 | 0.00 | -0.01 | 1.919 | 0.768 | 65.38 | 15.8 |
| 8.5 | 3.28 | 3.01 | 2.93 | -0.03 | 0.00 | 0.01 | 2.88 | 3.13 | 3.37 | -0.11 | 0.02 | 0.00 | 1.930 | 0.809 | 69.73 | 16.5 |
| 8.6 | 3.06 | 2.89 | 2.81 | 0.11 | -0.03 | 0.00 | 3.17 | 3.22 | 3.42 | -0.03 | -0.02 | 0.00 | 1.911 | 0.855 | 74.54 | 17.0 |
| 8.7 | 2.57 | 2.78 | 2.69 | 0.03 | -0.03 | 0.01 | 3.13 | 3.28 | 3.36 | 0.09 | -0.05 | -0.03 | 1.857 | 0.878 | 77.38 | 16.8 |
| 8.8 | 2.54 | 2.51 | 2.65 | -0.06 | -0.01 | 0.05 | 2.61 | 3.22 | 3.28 | 0.04 | -0.10 | 0.00 | 1.809 | 0.840 | 74.94 | 15.8 |
| 8.9 | 2.91 | 2.51 | 2.69 | -0.05 | 0.06 | 0.02 | 2.55 | 2.90 | 3.20 | -0.04 | -0.09 | 0.03 | 1.824 | 0.790 | 71.31 | 15.2 |
| 9.0 | 3.04 | 2.76 | 2.81 | 0.01 | 0.07 | 0.01 | 2.71 | 2.79 | 3.24 | -0.04 | -0.03 | 0.05 | 1.865 | 0.780 | 71.20 | 15.4 |
| 9.1 | 3.10 | 2.92 | 2.77 | 0.02 | 0.02 | -0.04 | 2.73 | 2.90 | 3.37 | -0.02 | -0.04 | 0.04 | 1.887 | 0.795 | 73.31 | 15.9 |
| 9.2 | 3.41 | 3.11 | 2.82 | 0.04 | 0.06 | -0.06 | 2.89 | 3.00 | 3.29 | 0.01 | -0.06 | -0.01 | 1.933 | 0.791 | 73.73 | 16.3 |
| 9.3 | 3.35 | 3.15 | 3.03 | -0.03 | 0.07 | -0.02 | 3.41 | 3.32 | 3.54 | 0.03 | -0.03 | -0.08 | 1.980 | 0.865 | 81.54 | 17.8 |
| 9.4 | 3.09 | 3.10 | 2.85 | 0.00 | 0.07 | 0.06 | 3.47 | 3.43 | 3.84 | -0.03 | -0.03 | -0.04 | 1.961 | 0.913 | 86.98 | 18.3 |
| 9.5 | 3.16 | 3.17 | 2.76 | 0.02 | 0.10 | 0.04 | 3.62 | 3.75 | 3.95 | 0.02 | -0.01 | 0.03 | 1.984 | 0.951 | 91.54 | 19.1 |
| 9.6 | 2.96 | 2.93 | 2.61 | -0.02 | 0.10 | 0.00 | 4.00 | 4.19 | 4.35 | -0.01 | 0.05 | 0.05 | 1.985 | 1.053 | 102.41 | 20.8 |
| 9.7 | 2.53 | 2.41 | 1.94 | 0.01 | 0.03 | -0.04 | 4.06 | 4.33 | 4.44 | -0.02 | 0.10 | 0.01 | 1.890 | 1.131 | 111.15 | 21.5 |
| 9.8 | 2.40 | 2.06 | 1.71 | 0.04 | -0.03 | 0.01 | 3.91 | 4.22 | 4.01 | 0.01 | 0.07 | -0.03 | 1.817 | 1.114 | 110.67 | 20.9 |
| 9.9 | 2.40 | 1.84 | 1.77 | 0.01 | -0.04 | 0.04 | 4.02 | 4.05 | 4.02 | 0.03 | 0.03 | 0.01 | 1.803 | 1.117 | 112.10 | 20.9 |
| 10.0 | 2.16 | 1.77 | 1.49 | 0.00 | -0.05 | 0.00 | 4.19 | 3.90 | 3.96 | 0.03 | -0.01 | 0.06 | 1.762 | 1.139 | 115.48 | 21.1 |
| 10.1 | 1.86 | 1.70 | 1.51 | -0.04 | -0.03 | -0.08 | 4.17 | 3.93 | 3.74 | 0.05 | -0.04 | 0.02 | 1.729 | 1.142 | 116.86 | 21.0 |
| 10.2 | 1.72 | 1.49 | 1.55 | -0.09 | 0.00 | -0.01 | 4.08 | 3.88 | 3.92 | -0.03 | -0.04 | -0.07 | 1.710 | 1.157 | 119.61 | 21.2 |
| 10.3 | 1.59 | 1.38 | 1.06 | 0.01 | 0.02 | 0.05 | 4.17 | 3.73 | 3.87 | -0.08 | -0.03 | 0.01 | 1.657 | 1.183 | 123.54 | 21.7 |
| 10.4 | 1.20 | 1.33 | 1.09 | 0.03 | 0.01 | -0.04 | 4.20 | 3.64 | 3.41 | 0.00 | 0.00 | 0.04 | 1.604 | 1.169 | 123.18 | 21.2 |
| 10.5 | 0.90 | 1.26 | 1.35 | 0.00 | 0.00 | -0.05 | 3.84 | 3.57 | 3.41 | -0.02 | -0.01 | -0.05 | 1.575 | 1.145 | 121.86 | 20.7 |
| 10.6 | 1.00 | 1.26 | 1.29 | 0.05 | -0.02 | 0.04 | 3.64 | 3.50 | 3.66 | -0.01 | -0.01 | -0.07 | 1.576 | 1.142 | 122.66 | 20.6 |
| 10.7 | 0.85 | 1.18 | 1.04 | 0.00 | -0.03 | 0.06 | 3.69 | 3.54 | 3.60 | 0.03 | -0.05 | 0.01 | 1.545 | 1.168 | 126.67 | 21.2 |
| 10.8 | 0.64 | 1.05 | 0.97 | 0.01 | 0.02 | 0.01 | 3.40 | 3.44 | 3.49 | -0.01 | -0.06 | 0.03 | 1.490 | 1.155 | 126.44 | 20.9 |
| 10.9 | 0.77 | 1.04 | 0.96 | 0.02 | 0.03 | 0.00 | 3.21 | 3.41 | 3.44 | 0.02 | -0.06 | 0.00 | 1.483 | 1.130 | 124.86 | 20.3 |
| 11.0 | 0.74 | 0.91 | 0.88 | 0.01 | 0.06 | 0.01 | 3.21 | 3.35 | 3.53 | 0.03 | -0.05 | 0.01 | 1.468 | 1.146 | 127.72 | 20.7 |
| 11.1 | 0.68 | 0.89 | 0.61 | -0.01 | 0.09 | 0.00 | 3.11 | 3.29 | 3.49 | 0.03 | 0.00 | 0.01 | 1.431 | 1.151 | 129.51 | 20.9 |
| 11.2 | 0.64 | 0.73 | 0.44 | -0.01 | 0.02 | 0.00 | 3.02 | 3.30 | 3.28 | 0.02 | 0.05 | 0.00 | 1.389 | 1.152 | 130.76 | 21.0 |
| 11.3 | 0.58 | 0.55 | 0.41 | -0.04 | -0.02 | 0.01 | 2.86 | 3.08 | 3.06 | 0.03 | -0.01 | 0.01 | 1.333 | 1.125 | 128.79 | 20.5 |
| 11.4 | 0.71 | 0.64 | 0.44 | -0.04 | 0.02 | -0.01 | 2.72 | 2.86 | 2.93 | -0.02 | -0.03 | 0.02 | 1.322 | 1.073 | 123.99 | 19.2 |
| 11.5 | 0.78 | 0.70 | 0.41 | 0.01 | 0.04 | -0.03 | 2.82 | 2.88 | 2.87 | -0.01 | -0.02 | -0.01 | 1.333 | 1.071 | 124.79 | 19.1 |
| 11.6 | 0.58 | 0.56 | 0.35 | -0.03 | 0.03 | 0.01 | 2.85 | 2.84 | 2.70 | 0.02 | 0.00 | -0.03 | 1.292 | 1.081 | 127.15 | 19.6 |
| 11.7 | 0.48 | 0.57 | 0.46 | -0.04 | 0.03 | 0.02 | 2.63 | 2.58 | 2.55 | -0.05 | 0.00 | 0.01 | 1.252 | 1.032 | 122.40 | 18.4 |
| 11.8 | 0.53 | 0.71 | 0.50 | 0.03 | 0.02 | -0.02 | 2.47 | 2.53 | 2.53 | -0.05 | 0.02 | 0.02 | 1.256 | 0.999 | 119.49 | 17.5 |
| 11.9 | 0.59 | 0.72 | 0.51 | 0.02 | 0.00 | -0.03 | 2.39 | 2.55 | 2.45 | 0.00 | -0.01 | -0.01 | 1.254 | 0.982 | 118.42 | 17.0 |
| 12.0 | 0.59 | 0.69 | 0.55 | 0.01 | 0.02 | -0.01 | 2.27 | 2.47 | 2.37 | -0.01 | -0.02 | -0.03 | 1.237 | 0.958 | 116.53 | 16.5 |
| 12.1 | 0.76 | 0.79 | 0.61 | 0.01 | 0.02 | 0.02 | 2.12 | 2.39 | 2.32 | -0.01 | -0.01 | -0.04 | 1.247 | 0.913 | 112.00 | 15.2 |
| 12.2 | 0.94 | 0.85 | 0.69 | 0.01 | 0.02 | 0.04 | 2.21 | 2.43 | 2.25 | 0.01 | -0.01 | 0.01 | 1.279 | 0.899 | 111.14 | 14.8 |
| 12.3 | 0.94 | 0.83 | 0.82 | 0.00 | 0.02 | -0.01 | 2.31 | 2.43 | 2.33 | 0.01 | -0.01 | 0.02 | 1.299 | 0.908 | 113.17 | 15.0 |
| 12.5 | 0.90 | 0.88 | 0.75 | 0.02 | 0.01 | 0.01 | 2.28 | 2.56 | 2.41 | 0.00 | -0.01 | 0.02 | 1.304 | 0.927 | 117.39 | 15.4 |
| 13.0 | 0.58 | 0.73 | 0.68 | -0.04 | 0.07 | 0.01 | 2.48 | 2.28 | 2.22 | 0.00 | 0.06 | -0.01 | 1.242 | 0.937 | 123.42 | 15.9 |
| 13.5 | 0.52 | 0.51 | 0.45 | -0.02 | -0.03 | 0.01 | 2.02 | 2.25 | 2.07 | 0.02 | 0.01 | -0.01 | 1.154 | 0.915 | 125.26 | 15.7 |
| 14.0 | 0.78 | 0.52 | 0.59 | 0.01 | -0.03 | 0.00 | 1.98 | 2.03 | 1.83 | 0.02 | -0.02 | 0.01 | 1.156 | 0.840 | 119.25 | 13.7 |
| 14.5 | 0.62 | 0.70 | 0.71 | 0.00 | 0.06 | -0.03 | 1.89 | 1.86 | 1.84 | -0.02 | -0.03 | 0.00 | 1.154 | 0.809 | 118.84 | 12.8 |
| 15.0 | 0.67 | 0.47 | 0.54 | 0.02 | -0.02 | -0.01 | 1.78 | 1.92 | 1.71 | 0.02 | 0.01 | 0.00 | 1.106 | 0.816 | 124.13 | 13.3 |
| 15.5 | 0.69 | 0.56 | 0.70 | 0.00 | 0.05 | 0.00 | 1.68 | 1.64 | 1.62 | 0.00 | 0.02 | -0.01 | 1.101 | 0.749 | 117.66 | 11.5 |
| 16.0 | 0.87 | 0.79 | 0.77 | 0.00 | 0.02 | 0.02 | 1.86 | 1.65 | 1.80 | -0.01 | -0.02 | 0.00 | 1.174 | 0.754 | 122.31 | 11.3 |
| 16.5 | 0.68 | 0.68 | 0.72 | 0.00 | 0.08 | -0.01 | 1.95 | 1.85 | 1.87 | 0.02 | 0.00 | 0.01 | 1.164 | 0.812 | 135.84 | 12.9 |
| 17.0 | 0.42 | 0.51 | 0.45 | 0.02 | 0.01 | 0.01 | 1.77 | 1.81 | 1.80 | 0.00 | 0.01 | 0.00 | 1.075 | 0.834 | 143.78 | 14.0 |
| 17.5 | 0.40 | 0.45 | 0.53 | -0.01 | 0.00 | 0.01 | 1.65 | 1.74 | 1.67 | 0.00 | 0.01 | 0.00 | 1.051 | 0.802 | 142.26 | 13.3 |
| 18.0 | 0.56 | 0.43 | 0.45 | -0.02 | -0.02 | 0.00 | 1.64 | 1.70 | 1.66 | 0.00 | 0.02 | -0.01 | 1.052 | 0.793 | 144.64 | 13.1 |
| 18.5 | 0.28 | 0.30 | 0.29 | 0.00 | 0.01 | -0.01 | 1.57 | 1.59 | 1.62 | 0.01 | -0.02 | -0.01 | 0.977 | 0.816 | 153.07 | 14.6 |
| 19.0 | 0.35 | 0.33 | 0.33 | 0.01 | 0.01 | 0.02 | 1.47 | 1.64 | 1.51 | 0.00 | 0.02 | 0.00 | 0.979 | 0.786 | 151.45 | 13.6 |
| 19.5 | 0.34 | 0.22 | 0.27 | -0.01 | 0.01 | -0.01 | 1.47 | 1.46 | 1.51 | 0.00 | 0.02 | 0.00 | 0.944 | 0.785 | 155.11 | 14.1 |
| 20.0 | 0.26 | 0.23 | 0.27 | -0.01 | 0.04 | 0.00 | 1.37 | 1.36 | 1.42 | 0.00 | 0.01 | 0.00 | 0.910 | 0.759 | 153.91 | 13.9 |
| 20.5 | 0.25 | 0.12 | 0.16 | 0.00 | -0.05 | 0.00 | 1.38 | 1.31 | 1.30 | 0.01 | 0.05 | 0.01 | 0.871 | 0.763 | 158.55 | 14.7 |
| 21.0 | 0.15 | 0.17 | 0.13 | -0.02 | -0.09 | 0.00 | 1.33 | 1.22 | 1.24 | 0.00 | -0.03 | 0.00 | 0.843 | 0.749 | 159.34 | 14.8 |
| 21.5 | 0.16 | 0.13 | 0.14 | 0.00 | -0.01 | -0.01 | 1.23 | 1.17 | 1.22 | 0.00 | -0.03 | 0.00 | 0.824 | 0.732 | 159.53 | 14.7 |
| 22.0 | 0.14 | 0.24 | 0.20 | 0.00 | 0.00 | 0.00 | 1.07 | 1.07 | 0.99 | 0.00 | 0.00 | 0.00 | 0.791 | 0.659 | 146.86 | 13.1 |
| 22.5 | 0.21 | 0.19 | 0.22 | 0.00 | 0.00 | -0.01 | 1.04 | 1.05 | 1.00 | 0.00 | 0.01 | 0.00 | 0.792 | 0.649 | 148.02 | 12.8 |
| 23.0 | 0.26 | 0.30 | 0.26 | 0.00 | 0.00 | 0.00 | 0.94 | 1.04 | 0.97 | -0.01 | 0.00 | -0.01 | 0.805 | 0.611 | 142.43 | 11.3 |
| 23.5 | 0.23 | 0.29 | 0.43 | -0.01 | -0.06 | 0.00 | 1.14 | 1.16 | 1.13 | 0.01 | 0.06 | 0.01 | 0.868 | 0.660 | 157.20 | 11.6 |
| 24.0 | 0.15 | 0.06 | 0.14 | 0.01 | -0.05 | 0.01 | 1.07 | 1.11 | 1.16 | 0.01 | 0.00 | 0.02 | 0.787 | 0.708 | 172.27 | 14.8 |
| 24.5 | 0.01 | 0.08 | 0.04 | 0.00 | 0.03 | 0.00 | 1.24 | 1.21 | 1.34 | 0.00 | -0.08 | 0.00 | 0.809 | 0.781 | 194.06 | 16.6 |
| 25.0 | -0.18 | -0.10 | -0.23 | 0.01 | 0.03 | 0.00 | 0.97 | 0.96 | 1.02 | 0.00 | 0.05 | 0.00 | 0.645 | 0.764 | 193.70 | 21.6 |

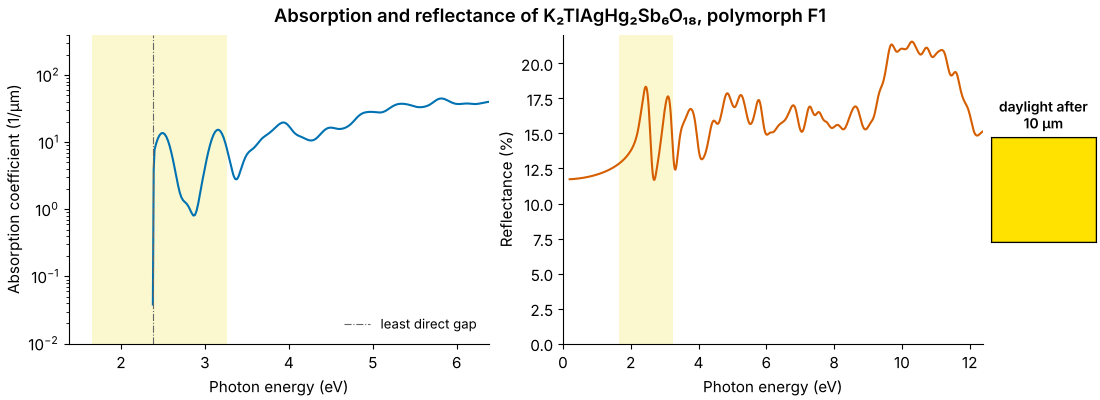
Ordering F1-26 (P1). The absorption coefficient of the mean permittivity (left), and the reflectance face on as a mean over polarisations, smoothed by 0.05 eV (middle), moved up by 0.70 eV to HSE06's gap. Yellow marks the visible range. The square is the colour of daylight after 10 µm of the crystal, with no loss to reflection.

Daylight that has passed 10 µm of the crystal has the CIELAB coordinates L* 92, a* 1, b* 144, which is yellow. With no shift it has L* 0, a* 0, b* 1, which is black. Daylight and the eye are the CIE's standards, D65 and the observer of 1931.

These are the most prominent peaks of the mean ε₂ between bands below 12 eV, after smoothing by 0.1 eV. The shares are those of the transitions within 0.25 eV of each, by the shells on which they start and end.

| Energy (eV) | ε₂ | Largest shares |
| --- | --- | --- |
| 2.50 | 1.49 | O p → Hg s 16%, O p → O p 12% and Ag d → Hg s 11% |
| 3.14 | 1.45 | O p → O p 14%, O p → Hg s 13% and Ag d → O p 9% |
| 3.90 | 1.87 | O p → O p 19%, O p → Hg s 14% and O p → Sb s 12% |
| 5.78 | 2.89 | O p → O p 23%, O p → Sb s 14% and O p → Hg s 11% |
| 9.70 | 4.15 | O p → O p 18%, O p → Sb p 11% and O p → Sb s 8% |

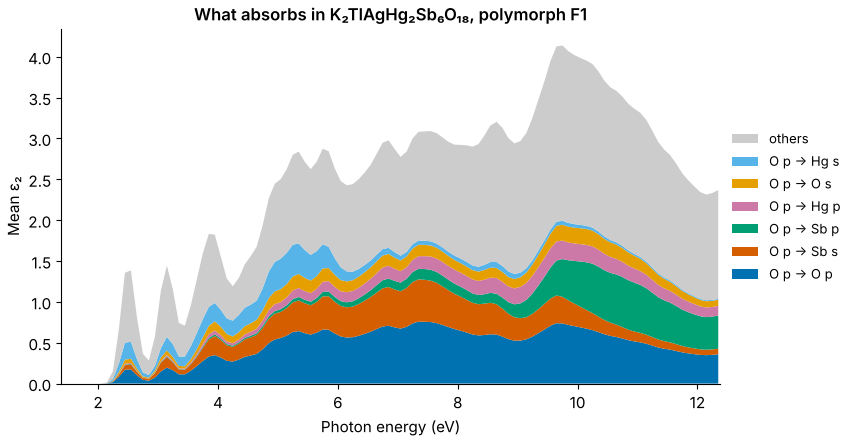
Ordering F1-26 (P1). The mean ε₂, moved up by 0.70 eV to HSE06's gap, smoothed by 0.1 eV and split by the shells on which its transitions start and end. The shares are those at the coarser mesh's points, by the states' weights in the atoms' spheres.

#### Energy loss and films

A fast electron loses energy in proportion to −Im(1/ε), which peaks at a plasmon, where ε₁ passes through zero. A peak at which ε₁ stays far from zero comes from transitions between bands, and the main plasmon can lie above the range shown. Local fields, which are left out, move such peaks, and transitions above 30 eV count here only by their static part. The curve is highest near the end of its range, and isn't reliable there, since local fields can damp such a rise strongly and the calculated bands are running out.

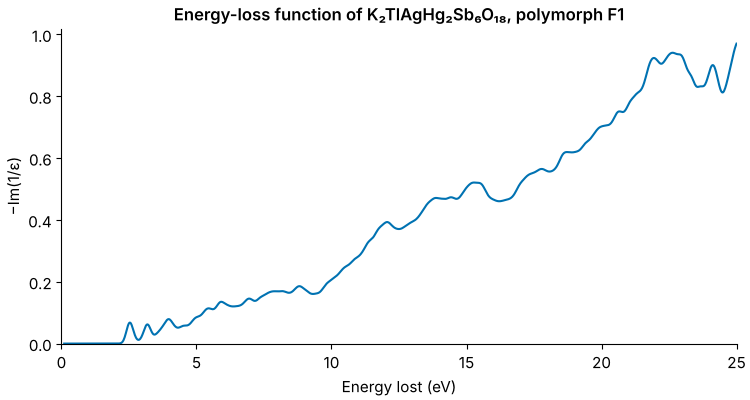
Ordering F1-26 (P1). The loss function of the mean permittivity, as fast electrons would see it at small angles, moved up by 0.70 eV to HSE06's gap, smoothed by 0.1 eV.

| Peak (eV) | −Im(1/ε) | ε₁ there | ε₂ there |
| --- | --- | --- | --- |
| 22.64 | 0.94 | 0.23 | 1.00 |

A free-standing film of thickness d passes the share |(1 − r²) e^(iδ) / (1 − r² e^(2iδ))|² of the light, with r = (√ε − 1)/(√ε + 1) and δ = 2π √ε d/λ. The table gives it in %, for the mean permittivity.

| Wavelength (nm) | 50 nm | 200 nm | 1000 nm |
| --- | --- | --- | --- |
| 193 | 10.4 | 0.0 | 0.0 |
| 248 | 19.4 | 0.3 | 0.0 |
| 355 | 46.7 | 18.9 | 0.1 |
| 405 | 37.5 | 10.6 | 0.0 |
| 486 | 40.0 | 8.4 | 0.0 |
| 589 | 59.8 | 56.1 | 56.4 |
| 656 | 65.4 | 66.6 | 59.7 |
| 1064 | 82.7 | 79.5 | 94.2 |
| 1550 | 90.8 | 62.1 | 67.4 |
| 2500 | 96.2 | 69.2 | 66.6 |

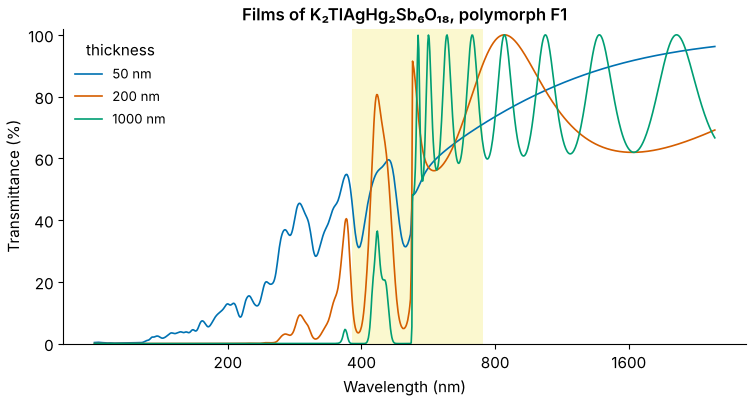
Ordering F1-26 (P1). The transmittance of free-standing films of fine grains, with their interference fringes, moved up by 0.70 eV to HSE06's gap. Yellow marks the visible range.

#### Refractive index

Under the gap the principal indices are the roots of the tensor's eigenvalues, and the birefringence is the greatest less the least. The lattice's part, which lowers the index in the infrared, is left out.

| Wavelength (nm) | Least | Middle | Greatest | Mean | Birefringence |
| --- | --- | --- | --- | --- | --- |
| 589 | 2.099 | 2.104 | 2.438 | 2.214 | 0.339 |
| 656 | 2.073 | 2.080 | 2.309 | 2.154 | 0.236 |
| 1064 | 2.025 | 2.033 | 2.163 | 2.074 | 0.138 |
| 1550 | 2.012 | 2.020 | 2.134 | 2.055 | 0.123 |
| 2500 | 2.005 | 2.014 | 2.120 | 2.046 | 0.116 |
| 5000 | 2.002 | 2.011 | 2.114 | 2.042 | 0.113 |

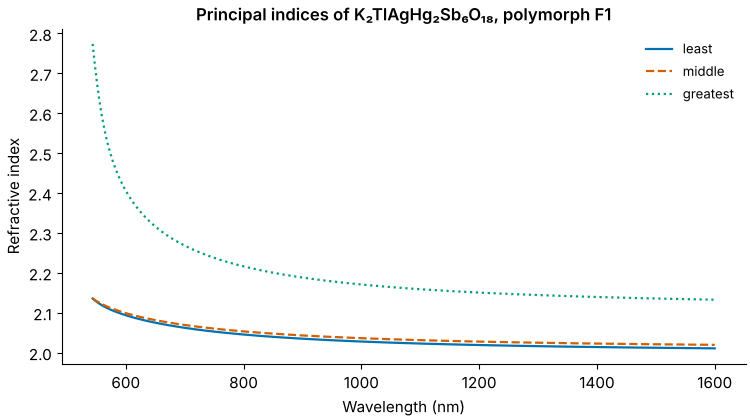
Ordering F1-26 (P1). The three principal refractive indices where the crystal doesn't absorb by direct transitions, moved up by 0.70 eV to HSE06's gap. The lattice's part is left out.

Up to 1.79 eV the mean permittivity fits Sellmeier's form n² = 3.3135 + 0.8555 λ²/(λ² − 0.15351), with λ in µm, and misses by 6.4e-04 as a root mean square. From it come the group index, n − λ dn/dλ, and the dispersion of the group velocity, λ³/(2πc²) d²n/dλ². The lattice's part, which turns the dispersion negative in the infrared, is left out.

| Wavelength (nm) | Index | Group index | Dispersion (fs²/mm) |
| --- | --- | --- | --- |
| 1064 | 2.074 | 2.149 | 506 |
| 1550 | 2.056 | 2.086 | 271 |
| 2500 | 2.047 | 2.058 | 148 |

#### Excitons

The gap is indirect, so this is the exciton between the two band edges, and not the one that light makes directly. The band structure's run gave the edges' curvatures along x, y and z, as inverse masses in units of the free electron's: 0.525, 0.331, 0.037 for holes and 2.110, 0.126, 0.808 for electrons. Their means are 0.298 and 1.015, so the reduced mass is μ = 1/(0.298 + 1.015) = 0.762. With the electronic permittivity ε = 4.17, the hydrogen model binds an exciton by 13.606 eV × μ/ε² = 597 meV, at a radius of 0.529 Å × ε/μ = 2.9 Å. That radius is under 8 Å, the least at which the model is trusted here, so the number only says that the exciton is tightly bound.

#### As a solar absorber

A film of thickness d with a mirror behind it absorbs the share 1 − exp(−2αd) of each energy in the standard spectrum AM1.5G (ASTM G173, 1000 W/m²), which gives its short-circuit current J. Its dark current is taken as the emission of a perfect absorber with its gap of 2.2018 eV, without spin–orbit coupling, at 300 K: J₀ = 2πq (kT)³ (x² + 2x + 2) exp(−x)/(h³c²) = 2.09e-31 mA/cm², with q the electron's charge and x the gap over kT. So a weak edge lowers the current, and isn't allowed to raise the open-circuit voltage, V = kT ln(J/J₀ + 1)/q. The efficiency is the greatest power on the diode's curve, J × V × the fill factor, over the sunlight's. All the sunlight above the gap would give 10.6 mA/cm² and 18.5%, which is Shockley and Queisser's limit. Defects, reflection and transport are left out.

| Thickness (nm) | J (mA/cm²) | Share of the light above the gap (%) | V (V) | Fill factor | Efficiency (%) |
| --- | --- | --- | --- | --- | --- |
| 50 | 3.39 | 32 | 1.858 | 0.927 | 5.8 |
| 100 | 4.83 | 46 | 1.867 | 0.928 | 8.4 |
| 200 | 6.01 | 57 | 1.873 | 0.928 | 10.4 |
| 500 | 7.08 | 67 | 1.877 | 0.928 | 12.3 |
| 1000 | 7.55 | 71 | 1.879 | 0.928 | 13.2 |
| 2000 | 7.73 | 73 | 1.879 | 0.928 | 13.5 |
| 5000 | 7.76 | 73 | 1.879 | 0.928 | 13.5 |

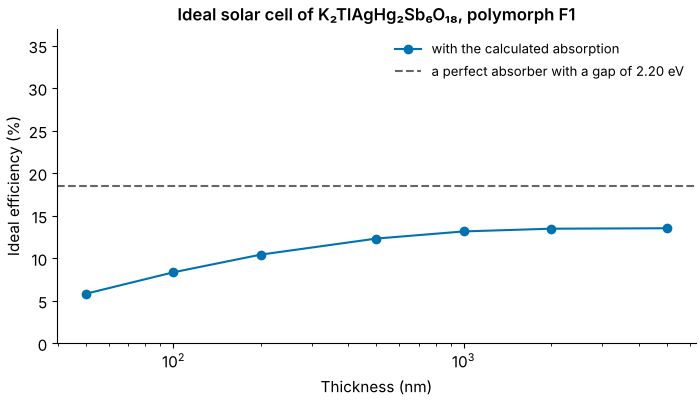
Ordering F1-26 (P1). An ideal solar cell's efficiency against the film's thickness, with two passes of the light and a perfect absorber's dark current.

#### Error bars

Each value was found again from the coarser mesh's spectrum, and with the gap raised by its own error bar. Its error bar is the root of the sum of the two changes' squares. That covers the sampling of the Brillouin zone alone. The last column has each value with r²SCAN+rVV10's own gap, and so shows how much it hangs on the functional. Neither covers excitons, local fields or the lattice's motion.

|  | Finer mesh | Coarser mesh | Gap raised by its error bar | ± | With no shift |
| --- | --- | --- | --- | --- | --- |
| Mean electronic permittivity after the shift | 4.168 | 4.150 | 4.167 | 0.018 | 4.533 |
| Least principal permittivity | 4.003 | 3.990 | 4.002 | 0.013 | 4.311 |
| Greatest principal permittivity | 4.462 | 4.416 | 4.461 | 0.046 | 4.940 |
| Mean index at 589 nm | 2.2140 | 2.1910 | 2.2130 | 0.0230 | – |
| Birefringence at 589 nm without local fields | 0.3390 | 0.2708 | 0.3373 | 0.0682 | – |
| Energy at which absorption first reaches 1 per µm (eV) | 2.383 | 2.442 | 2.383 | 0.060 | 1.684 |
| Absorption 0.5 eV above the least direct gap (1/µm) | 0.81 | 7.10 | 0.82 | 6.29 | 0.61 |
| Absorption 1 eV above the least direct gap (1/µm) | 2.79 | 3.05 | 2.79 | 0.27 | 2.18 |
| Ideal solar efficiency of a 500 nm film (%) | 12.32 | 12.28 | 12.32 | 0.04 | 22.51 |
| Ideal solar efficiency of a 2 µm film (%) | 13.48 | 13.07 | 13.46 | 0.41 | 25.20 |
| Solar limit of a perfect absorber with the same gap (%) | 18.55 | 18.55 | 18.50 | 0.04 | 32.04 |
| Reflectance at 589 nm (%) | 14.25 | 13.92 | 14.23 | 0.33 | 13.56 |

The error bar of HSE06's gaps is the 0.0021 eV between its two meshes, and covers the mesh alone.

### Means over the orderings

The weights are scaled to add to one: 0.708 and 0.292. The spread is the weighted standard deviation, and the error bar is the weighted mean of the orderings' own.

|  | F1-1 (P1) | F1-26 (P1) | Weighted mean | Spread |
| --- | --- | --- | --- | --- |
| Gap in r²SCAN+rVV10 (eV) | 1.63 | 1.50 | 1.59 | 0.06 |
| Least direct gap in r²SCAN+rVV10 (eV) | 1.99 | 1.68 | 1.90 | 0.14 |
| Gap in HSE06 (eV) | 2.25 | 2.20 | 2.24 ± 0.01 | 0.02 |
| Least direct gap after the shift (eV) | 2.62 | 2.38 | 2.55 ± 0.01 | 0.11 |
| Change of the gap by spin–orbit coupling (eV) | -0.01 | -0.02 | -0.01 | 0.00 |
| Gap in HSE06 with r²SCAN's spin–orbit change (eV) | 2.24 | 2.19 | 2.22 ± 0.01 | 0.02 |
| Mean electronic permittivity after the shift | 4.16 | 4.17 | 4.16 ± 0.01 | 0.00 |
| Most that the missing bands could add to it, by the sum rule | 0.85 | 0.86 | 0.86 | 0.00 |
| Least principal permittivity | 4.02 | 4.00 | 4.01 ± 0.01 | 0.01 |
| Greatest principal permittivity | 4.33 | 4.46 | 4.37 ± 0.03 | 0.06 |
| Mean permittivity with no shift | 4.47 | 4.53 | 4.49 | 0.03 |
| Mean index at 589 nm | 2.173 | 2.214 | 2.185 ± 0.011 | 0.018 |
| Birefringence at 589 nm without local fields | 0.175 | 0.339 | 0.223 ± 0.026 | 0.075 |
| Energy at which absorption first reaches 1 per µm (eV) | 2.62 | 2.38 | 2.55 ± 0.03 | 0.11 |
| Absorption 0.5 eV above the least direct gap (1/µm) | 6.2 | 0.8 | 4.6 ± 2.6 | 2.4 |
| Absorption 1 eV above the least direct gap (1/µm) | 11.6 | 2.8 | 9.0 ± 0.8 | 4.0 |
| Exciton's radius in the hydrogen model (Å) | 4.5 | 2.9 | 4.0 | 0.7 |
| Ideal solar efficiency of a 500 nm film (%) | 8.6 | 12.3 | 9.7 ± 0.2 | 1.7 |
| Ideal solar efficiency of a 2 µm film (%) | 8.6 | 13.5 | 10.1 ± 0.3 | 2.2 |
| Solar limit of a perfect absorber with the same gap (%) | 17.6 | 18.5 | 17.8 ± 0.2 | 0.4 |
| Reflectance at 589 nm (%) | 13.7 | 14.2 | 13.8 ± 0.2 | 0.3 |

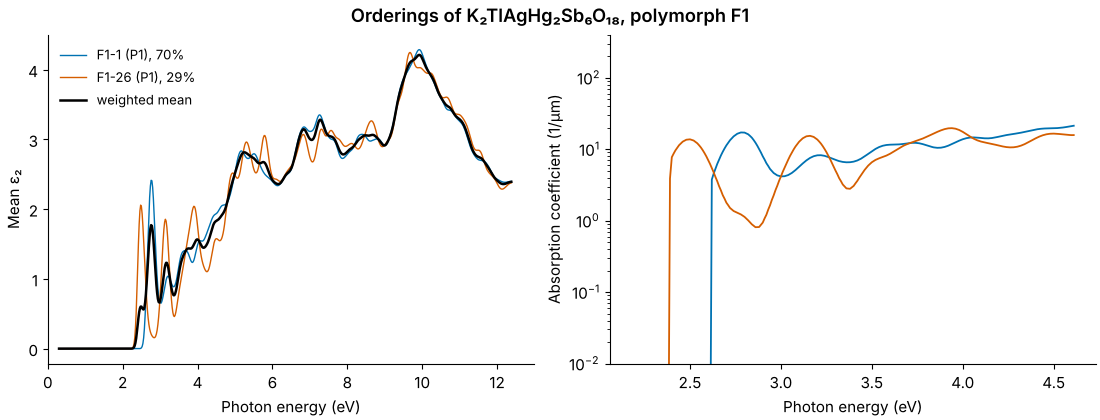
The mean ε₂ of each ordering, with the weight that it stands for at 300 K, and their weighted mean, smoothed by 0.05 eV (left), and each one's absorption near its edge (right). Any shift is each ordering's own.

### Limits

The least gap is 0.37 eV under the least direct one, and absorption between the two, which needs a phonon, is left out.

The shift rests on HSE06. Another hybrid can give another gap, which the error bars don't cover.

The exciton's radius is too small for the hydrogen model, so its binding is only a rough size.

Local fields differ between the axes, so they can change the birefringence by far more than its error bar here. A self-consistent response to a field includes them, and this spectrum doesn't.

Gaussians at a few k-points give the absorption just above the edge as separate bumps, and what they spill under the least direct gap is cut from ε₂ but kept in ε₁. So the onset and any thin film's efficiency are rough.



Further known sources of error: the limited number of empty bands.

## Carrier masses, polarons and mobility of K2TlAgHg2Sb6O18 (F1)

The bands are VASP's, in r²SCAN, with a Hubbard U where the polymorph has one.

The values are those of one ordering, F1-1, which stands for 70% of the polymorph at 300 K. The other orderings are left out, and so is the scattering by disorder.

### The bands

The cell, in Å, is the one relaxed in r²SCAN+rVV10, with 60 atoms. Tensors below are in its Cartesian frame, directions in square brackets are the nearest short multiples of its vectors, within 8°, and k-points are fractions of its reciprocal vectors.

```
    7.3781     0.0023    -0.0031
   -0.0222    10.3833    -0.0023
   -3.6871    -5.1875    11.0477
```

The density was found in r²SCAN without spin–orbit coupling, in VASP, with plane waves to 500 eV on a 4×3×3 mesh. rVV10, which serves the forces, is left out.

VASP printed these iterations, with the energy, its change and the residuals:

```
       N       E                     dE             d eps       ncg     rms          rms(c)
DAV:   1    -0.985357580447E+03   -0.98536E+03   -0.14893E+01 23925   0.310E+01    0.440E+00
DAV:   2    -0.985314712076E+03    0.42868E-01   -0.16705E+00 25470   0.121E+01    0.302E+00
DAV:   3    -0.985308625611E+03    0.60865E-02   -0.34917E-01 26220   0.495E+00    0.171E+00
DAV:   4    -0.985314054756E+03   -0.54291E-02   -0.11685E-01 26100   0.408E+00    0.552E-01
DAV:   5    -0.985316476763E+03   -0.24220E-02   -0.33226E-02 26220   0.173E+00    0.320E-01
DAV:   6    -0.985316973266E+03   -0.49650E-03   -0.88055E-03 25935   0.745E-01    0.279E-01
DAV:   7    -0.985317000815E+03   -0.27550E-04   -0.20675E-03 19230   0.314E-01    0.154E-01
DAV:   8    -0.985316925091E+03    0.75725E-04   -0.70092E-04 13950   0.311E-01    0.225E-02
DAV:   9    -0.985316935530E+03   -0.10440E-04   -0.21037E-04 10830   0.181E-01    0.201E-02
DAV:  10    -0.985316943518E+03   -0.79879E-05   -0.10313E-04  9975   0.165E-01
   1 F= -.98531694E+03 E0= -.98531694E+03  d E =-.284849E-16
```

Transport needs the bands' slopes within a few kT of each edge, which a uniform mesh smooths over where a valley is narrow. So the levels were found on a 6×6×4 mesh, and its spacing was then halved, up to three times, wherever a band bends sharply near an edge. That gave 217 distinct k-points, 76 of them on the uniform mesh. 11 valence and 4 conduction bands come within 1.2 eV of the edges, and BoltzTraP2 fitted each by a Fourier series that reaches 104 Å in real space. The density, the levels and the fit took 12433 s on 60 CPUs (AMD EPYC).

These are the levels in eV that VASP returned at the 160 k-points that come nearest to either edge, with the nearest first. V1 is the highest valence level and C1 the lowest conduction level.

| k | V3 | V2 | V1 | C1 | C2 | C3 |
| --- | --- | --- | --- | --- | --- | --- |
| (0, 0, 0) | 3.6817 | 3.8226 | 3.9296 | 6.0055 | 6.4795 | 6.7459 |
| (0.5, 0.333, 0.25) | 3.5993 | 3.9099 | 4.3756 | 6.4166 | 7.0264 | 7.1828 |
| (0.5, 0.333, 0.375) | 3.5951 | 3.9100 | 4.3751 | 6.3951 | 7.0227 | 7.2471 |
| (0.5, 0.5, 0) | 3.6002 | 3.9235 | 4.3749 | 6.4152 | 7.0388 | 7.1594 |
| (0.5, 0.25, 0.375) | 3.5986 | 3.8973 | 4.3747 | 6.4224 | 7.0078 | 7.2275 |
| (0.5, 0.417, 0.375) | 3.5894 | 3.9214 | 4.3741 | 6.3733 | 7.0335 | 7.2751 |
| (0.5, 0.5, 0.25) | 3.5836 | 3.9267 | 4.3735 | 6.3844 | 7.0374 | 7.2395 |
| (0.5, 0.25, 0.25) | 3.5998 | 3.9001 | 4.3733 | 6.4415 | 7.0149 | 7.1677 |
| (0.5, 0.167, 0.375) | 3.5979 | 3.8866 | 4.3730 | 6.4484 | 6.9938 | 7.2154 |
| (0.5, 0.5, 0.375) | 3.5865 | 3.9280 | 4.3722 | 6.3626 | 7.0377 | 7.3092 |
| (0.5, 0.333, 0.5) | 3.5958 | 3.9137 | 4.3716 | 6.3803 | 7.0244 | 7.3095 |
| (0.5, 0.25, 0.5) | 3.5985 | 3.8999 | 4.3716 | 6.4076 | 7.0094 | 7.2888 |
| (0.5, 0.5, 0.5) | 3.5924 | 3.9283 | 4.3715 | 6.3535 | 7.0382 | 7.3388 |
| (0.5, 0.417, 0.5) | 3.5934 | 3.9244 | 4.3715 | 6.3607 | 7.0347 | 7.3296 |
| (0.5, 0.167, 0.5) | 3.5985 | 3.8871 | 4.3714 | 6.4358 | 6.9938 | 7.2711 |
| (0.5, 0, 0.5) | 3.5943 | 3.8756 | 4.3712 | 6.4649 | 6.9779 | 7.2529 |
| (0.5, 0.083, 0.5) | 3.5959 | 3.8785 | 4.3712 | 6.4570 | 6.9821 | 7.2580 |
| (0.5, 0.083, 0.375) | 3.5953 | 3.8802 | 4.3706 | 6.4656 | 6.9850 | 7.2120 |
| (0.5, 0.417, −0.375) | 3.5888 | 3.9275 | 4.3698 | 6.3653 | 7.0348 | 7.3386 |
| (0.5, 0.417, −0.25) | 3.5770 | 3.9286 | 4.3698 | 6.3848 | 7.0335 | 7.2797 |
| (0.5, 0.167, 0.25) | 3.5964 | 3.8921 | 4.3693 | 6.4644 | 7.0039 | 7.1611 |
| (0.5, 0.333, 0) | 3.5891 | 3.9195 | 4.3691 | 6.4344 | 7.0275 | 7.1700 |
| (0.5, 0.25, 0.125) | 3.5945 | 3.9068 | 4.3685 | 6.4548 | 7.0211 | 7.1456 |
| (0.5, 0, 0.375) | 3.5952 | 3.8789 | 4.3680 | 6.4688 | 6.9835 | 7.2217 |
| (0.417, −0.25, −0.375) | 3.5998 | 3.8646 | 4.3678 | 6.4184 | 6.9185 | 7.1432 |
| (0.5, 0.333, −0.375) | 3.5939 | 3.9196 | 4.3675 | 6.3810 | 7.0262 | 7.3434 |
| (0.417, −0.333, −0.375) | 3.5953 | 3.8765 | 4.3662 | 6.3930 | 6.9461 | 7.1947 |
| (0.5, 0.083, −0.375) | 3.5981 | 3.8835 | 4.3662 | 6.4569 | 6.9891 | 7.2464 |
| (0.5, 0.333, −0.125) | 3.5722 | 3.9241 | 4.3661 | 6.4196 | 7.0237 | 7.2340 |
| (0.5, 0.25, −0.375) | 3.5987 | 3.9070 | 4.3660 | 6.4058 | 7.0137 | 7.3191 |
| (0.5, 0.333, −0.25) | 3.5804 | 3.9241 | 4.3654 | 6.3972 | 7.0248 | 7.3192 |
| (0.417, −0.25, −0.125) | 3.6045 | 3.8787 | 4.3654 | 6.4488 | 6.9232 | 7.0325 |
| (0.5, 0.167, −0.375) | 3.6003 | 3.8936 | 4.3654 | 6.4336 | 7.0001 | 7.2821 |
| (0.5, 0.083, 0.25) | 3.5938 | 3.8874 | 4.3647 | 6.4785 | 6.9958 | 7.1669 |
| (0.417, −0.167, −0.375) | 3.6004 | 3.8603 | 4.3639 | 6.4424 | 6.8950 | 7.1073 |
| (0.5, 0.25, 0) | 3.5790 | 3.9141 | 4.3632 | 6.4543 | 7.0150 | 7.1815 |
| (0.417, −0.167, −0.25) | 3.6041 | 3.8687 | 4.3630 | 6.4547 | 6.8934 | 7.0465 |
| (0.5, 0.167, 0.125) | 3.5885 | 3.9006 | 4.3627 | 6.4758 | 7.0088 | 7.1497 |
| (0, 0, 0.125) | 3.6818 | 3.8206 | 3.9381 | 6.0223 | 6.4835 | 6.7471 |
| (0.417, −0.25, 0.5) | 3.5986 | 3.8650 | 4.3620 | 6.4088 | 6.9203 | 7.2515 |
| (0.5, 0.25, −0.25) | 3.5906 | 3.9144 | 4.3614 | 6.4187 | 7.0134 | 7.3305 |
| (0.5, 0, 0.25) | 3.5958 | 3.8872 | 4.3607 | 6.4793 | 6.9923 | 7.1903 |
| (0.417, −0.333, 0.5) | 3.5970 | 3.8797 | 4.3604 | 6.3826 | 6.9470 | 7.3051 |
| (0.5, 0.25, −0.125) | 3.5720 | 3.9173 | 4.3603 | 6.4392 | 7.0112 | 7.2597 |
| (0.417, −0.167, 0.5) | 3.5977 | 3.8573 | 4.3591 | 6.4363 | 6.8977 | 7.2041 |
| (0, 0.083, 0) | 3.6812 | 3.8065 | 3.9492 | 6.0257 | 6.4679 | 6.7528 |
| (0.5, 0.167, −0.25) | 3.5983 | 3.9025 | 4.3589 | 6.4441 | 7.0022 | 7.2864 |
| (0.417, −0.417, −0.375) | 3.5899 | 3.8933 | 4.3589 | 6.3735 | 6.9702 | 7.2570 |
| (0.5, 0.083, −0.25) | 3.5995 | 3.8924 | 4.3586 | 6.4665 | 6.9945 | 7.2323 |
| (0.5, 0.083, 0.125) | 3.5888 | 3.8961 | 4.3572 | 6.4895 | 6.9973 | 7.1664 |
| (0.5, 0.167, 0) | 3.5763 | 3.9073 | 4.3571 | 6.4753 | 7.0013 | 7.1956 |
| (0.417, −0.167, −0.125) | 3.6018 | 3.8779 | 4.3571 | 6.4681 | 6.8902 | 7.0287 |
| (0.417, −0.083, −0.375) | 3.5993 | 3.8635 | 4.3556 | 6.4568 | 6.8870 | 7.0846 |
| (0.417, −0.333, 0.375) | 3.5923 | 3.8871 | 4.3555 | 6.3868 | 6.9524 | 7.3326 |
| (0.5, 0.167, −0.125) | 3.5884 | 3.9082 | 4.3555 | 6.4619 | 6.9991 | 7.2678 |
| (0.417, −0.25, 0.375) | 3.5961 | 3.8725 | 4.3553 | 6.4114 | 6.9249 | 7.3285 |
| (0.417, −0.333, 0.25) | 3.5805 | 3.8937 | 4.3545 | 6.4041 | 6.9581 | 7.2109 |
| (0.417, −0.417, 0.5) | 3.5946 | 3.8970 | 4.3543 | 6.3646 | 6.9729 | 7.3412 |
| (0, 0.083, −0.125) | 3.6816 | 3.8068 | 3.9440 | 6.0307 | 6.4850 | 6.7395 |
| (0.5, 0, 0.125) | 3.5960 | 3.8955 | 4.3536 | 6.4916 | 6.9906 | 7.1977 |
| (0.417, −0.25, 0.125) | 3.5789 | 3.8877 | 4.3534 | 6.4437 | 6.9273 | 7.1091 |
| (0.5, 0.083, −0.125) | 3.5974 | 3.8998 | 4.3530 | 6.4813 | 6.9913 | 7.2390 |
| (0.417, −0.083, 0.5) | 3.5950 | 3.8581 | 4.3528 | 6.4562 | 6.8864 | 7.1711 |
| (0.5, 0.083, 0) | 3.5908 | 3.9013 | 4.3525 | 6.4913 | 6.9905 | 7.2099 |
| (0.417, −0.083, −0.25) | 3.6031 | 3.8729 | 4.3522 | 6.4657 | 6.8866 | 7.0350 |
| (0.417, −0.417, 0.375) | 3.5881 | 3.9015 | 4.3519 | 6.3724 | 6.9784 | 7.3145 |
| (0.417, −0.25, 0.25) | 3.5838 | 3.8824 | 4.3519 | 6.4258 | 6.9280 | 7.2181 |
| (0.417, −0.167, 0.375) | 3.5969 | 3.8627 | 4.3515 | 6.4399 | 6.9011 | 7.3010 |
| (0.5, 0, 0) | 3.5971 | 3.8989 | 4.3508 | 6.4974 | 6.9864 | 7.2170 |
| (0.417, −0.167, 0) | 3.5903 | 3.8834 | 4.3498 | 6.4746 | 6.8898 | 7.0523 |
| (0.417, 0.5, −0.375) | 3.5887 | 3.9097 | 4.3477 | 6.3645 | 6.9897 | 7.3102 |
| (0.417, −0.167, 0.25) | 3.5900 | 3.8734 | 4.3458 | 6.4528 | 6.9012 | 7.2285 |
| (0.417, 0.5, 0.5) | 3.5928 | 3.9112 | 4.3454 | 6.3589 | 6.9948 | 7.3282 |
| (0.417, −0.083, 0.375) | 3.5941 | 3.8606 | 4.3453 | 6.4639 | 6.8868 | 7.2726 |
| (0.417, −0.167, 0.125) | 3.5769 | 3.8820 | 4.3452 | 6.4680 | 6.8959 | 7.1189 |
| (0.417, 0, −0.375) | 3.5998 | 3.8726 | 4.3450 | 6.4572 | 6.9026 | 7.0713 |
| (0.417, 0, 0.5) | 3.5937 | 3.8658 | 4.3448 | 6.4622 | 6.8931 | 7.1533 |
| (0.417, −0.083, −0.125) | 3.6005 | 3.8814 | 4.3448 | 6.4803 | 6.8792 | 7.0292 |
| (0.417, 0, −0.25) | 3.6043 | 3.8822 | 4.3395 | 6.4642 | 6.9068 | 7.0283 |
| (0.417, 0, 0.375) | 3.5904 | 3.8660 | 4.3387 | 6.4756 | 6.8867 | 7.2558 |
| (0.083, 0, 0) | 3.6704 | 3.8166 | 3.9686 | 6.0464 | 6.4884 | 6.7618 |
| (0.083, 0, −0.125) | 3.6707 | 3.8130 | 3.9770 | 6.0465 | 6.4944 | 6.7625 |
| (0.417, −0.083, 0.25) | 3.5934 | 3.8703 | 4.3379 | 6.4775 | 6.8840 | 7.2466 |
| (0.417, −0.083, 0) | 3.5906 | 3.8848 | 4.3378 | 6.4916 | 6.8731 | 7.0643 |
| (0.417, 0.417, −0.25) | 3.5779 | 3.9201 | 4.3373 | 6.3859 | 6.9937 | 7.2967 |
| (0.417, 0.083, 0.5) | 3.5950 | 3.8779 | 4.3369 | 6.4533 | 6.9182 | 7.1487 |
| (0.417, 0.417, 0.5) | 3.5927 | 3.9181 | 4.3364 | 6.3662 | 7.0091 | 7.2800 |
| (0.417, 0.417, −0.375) | 3.5920 | 3.9206 | 4.3357 | 6.3675 | 7.0049 | 7.2875 |
| (0.417, −0.083, 0.125) | 3.5876 | 3.8804 | 4.3349 | 6.4900 | 6.8770 | 7.1386 |
| (0.417, 0.083, −0.375) | 3.6022 | 3.8859 | 4.3345 | 6.4449 | 6.9406 | 7.0656 |
| (0.417, 0.083, 0.375) | 3.5891 | 3.8760 | 4.3332 | 6.4717 | 6.9025 | 7.2516 |
| (0, 0.083, 0.125) | 3.6811 | 3.8033 | 3.9663 | 6.0523 | 6.4638 | 6.7676 |
| (0.417, 0, −0.125) | 3.6022 | 3.8897 | 4.3315 | 6.4816 | 6.8919 | 7.0381 |
| (0.417, 0.167, 0.5) | 3.5969 | 3.8923 | 4.3309 | 6.4334 | 6.9551 | 7.1566 |
| (0.417, 0, 0.25) | 3.5913 | 3.8738 | 4.3306 | 6.4918 | 6.8806 | 7.2744 |
| (0.417, 0.333, 0.5) | 3.5947 | 3.9160 | 4.3303 | 6.3842 | 7.0100 | 7.2242 |
| (0.417, 0.167, 0.375) | 3.5908 | 3.8882 | 4.3302 | 6.4545 | 6.9309 | 7.2555 |
| (0.417, 0.25, 0.5) | 3.5969 | 3.9062 | 4.3284 | 6.4084 | 6.9908 | 7.1803 |
| (0.417, 0.25, 0.25) | 3.5882 | 3.9003 | 4.3277 | 6.4539 | 6.9460 | 7.2782 |
| (0.417, 0.083, −0.25) | 3.6063 | 3.8956 | 4.3276 | 6.4522 | 6.9495 | 7.0288 |
| (0.417, 0.333, −0.375) | 3.5972 | 3.9224 | 4.3268 | 6.3811 | 7.0153 | 7.2030 |
| (0.417, 0.167, −0.375) | 3.6035 | 3.9013 | 4.3266 | 6.4247 | 6.9896 | 7.0731 |
| (0.417, 0.333, −0.125) | 3.5690 | 3.9233 | 4.3262 | 6.4224 | 6.9748 | 7.2925 |
| (0.417, 0.083, 0.25) | 3.5863 | 3.8819 | 4.3258 | 6.4914 | 6.8921 | 7.3011 |
| (0.417, 0, 0) | 3.5965 | 3.8909 | 4.3257 | 6.4988 | 6.8758 | 7.0893 |
| (0.083, 0.083, −0.125) | 3.6719 | 3.8273 | 3.9557 | 6.0594 | 6.4973 | 6.7597 |
| (0.417, 0, 0.125) | 3.5940 | 3.8845 | 4.3253 | 6.5026 | 6.8740 | 7.1737 |
| (0.417, 0.333, −0.25) | 3.5889 | 3.9257 | 4.3253 | 6.3967 | 6.9972 | 7.2375 |
| (0.417, 0.167, 0.25) | 3.5848 | 3.8915 | 4.3249 | 6.4770 | 6.9159 | 7.3019 |
| (0.417, 0.25, −0.375) | 3.6017 | 3.9150 | 4.3236 | 6.4018 | 7.0161 | 7.1201 |
| (0.083, −0.083, 0) | 3.6681 | 3.7860 | 4.0022 | 6.0614 | 6.4763 | 6.7626 |
| (0.417, 0.083, −0.125) | 3.6043 | 3.9019 | 4.3204 | 6.4728 | 6.9185 | 7.0648 |
| (0, 0.083, −0.25) | 3.6818 | 3.8029 | 3.9550 | 6.0645 | 6.5131 | 6.7298 |
| (0.417, 0.167, −0.25) | 3.6057 | 3.9104 | 4.3199 | 6.4340 | 6.9888 | 7.0580 |
| (0.333, −0.333, −0.25) | 3.5962 | 3.8178 | 4.3196 | 6.4086 | 6.7941 | 7.0329 |
| (0.417, 0.083, 0.125) | 3.5903 | 3.8924 | 4.3192 | 6.5018 | 6.8861 | 7.2262 |
| (0.417, 0.25, −0.25) | 3.5999 | 3.9219 | 4.3188 | 6.4141 | 6.9978 | 7.1373 |
| (0.417, 0.25, 0) | 3.5707 | 3.9164 | 4.3187 | 6.4619 | 6.9402 | 7.2764 |
| (0.417, 0.167, 0.125) | 3.5800 | 3.9010 | 4.3184 | 6.4886 | 6.9088 | 7.2786 |
| (0, 0, 0.25) | 3.6820 | 3.8142 | 3.9590 | 6.0672 | 6.4967 | 6.7501 |
| (0.417, 0.083, 0) | 3.5984 | 3.9008 | 4.3170 | 6.4944 | 6.8926 | 7.1347 |
| (0.417, 0.25, −0.125) | 3.5882 | 3.9228 | 4.3170 | 6.4392 | 6.9620 | 7.2069 |
| (0.333, −0.333, 0) | 3.6008 | 3.8340 | 4.3152 | 6.4375 | 6.7857 | 6.9518 |
| (0.417, 0.167, −0.125) | 3.6008 | 3.9145 | 4.3150 | 6.4573 | 6.9440 | 7.1209 |
| (0.417, 0.167, 0) | 3.5895 | 3.9107 | 4.3143 | 6.4808 | 6.9159 | 7.2034 |
| (0.083, 0.083, 0) | 3.6706 | 3.8300 | 3.9581 | 6.0714 | 6.4800 | 6.7726 |
| (0.083, −0.083, −0.125) | 3.6679 | 3.7853 | 4.0154 | 6.0725 | 6.4727 | 6.7763 |
| (0.333, −0.167, −0.25) | 3.6047 | 3.8265 | 4.3100 | 6.4366 | 6.6815 | 6.9811 |
| (0, 0.167, −0.125) | 3.6804 | 3.7743 | 3.9754 | 6.0783 | 6.4639 | 6.7450 |
| (0.083, 0, −0.25) | 3.6696 | 3.8091 | 3.9930 | 6.0790 | 6.5091 | 6.7648 |
| (0.083, 0, 0.125) | 3.6688 | 3.8181 | 3.9732 | 6.0794 | 6.4909 | 6.7629 |
| (0.083, 0.083, −0.25) | 3.6712 | 3.8195 | 3.9683 | 6.0798 | 6.5266 | 6.7490 |
| (0.333, −0.333, 0.5) | 3.5981 | 3.8202 | 4.3038 | 6.3851 | 6.8199 | 7.2426 |
| (0.083, −0.083, 0.125) | 3.6671 | 3.7875 | 3.9967 | 6.0821 | 6.4916 | 6.7510 |
| (0.333, −0.167, 0.5) | 3.5937 | 3.8126 | 4.3008 | 6.4279 | 6.7447 | 7.1029 |
| (0.333, −0.333, 0.25) | 3.5842 | 3.8397 | 4.3004 | 6.4110 | 6.8303 | 7.0457 |
| (0, 0.167, 0) | 3.6797 | 3.7726 | 3.9897 | 6.0852 | 6.4392 | 6.7694 |
| (0.333, 0.5, 0) | 3.5884 | 3.8475 | 4.2971 | 6.4278 | 6.8769 | 7.0447 |
| (0.333, −0.167, 0) | 3.6037 | 3.8422 | 4.2970 | 6.4732 | 6.6498 | 6.9655 |
| (0.333, 0.5, −0.25) | 3.5794 | 3.8541 | 4.2899 | 6.3885 | 6.8697 | 7.2053 |
| (0, 0.167, −0.25) | 3.6810 | 3.7717 | 3.9735 | 6.0960 | 6.5120 | 6.7237 |
| (0.333, −0.167, 0.25) | 3.5839 | 3.8313 | 4.2877 | 6.4553 | 6.7318 | 7.0443 |
| (0.333, 0.5, 0.25) | 3.5836 | 3.8578 | 4.2859 | 6.4059 | 6.9000 | 7.1015 |
| (0, 0.083, 0.25) | 3.6812 | 3.7964 | 3.9865 | 6.0999 | 6.4771 | 6.7814 |
| (0.333, 0.5, 0.5) | 3.5913 | 3.8630 | 4.2778 | 6.3678 | 6.8955 | 7.2277 |
| (0.333, 0, 0.5) | 3.5923 | 3.8426 | 4.2738 | 6.4399 | 6.7345 | 7.0388 |
| (0.083, 0.167, −0.125) | 3.6708 | 3.8129 | 3.9694 | 6.1112 | 6.4786 | 6.7688 |
| (0.083, −0.083, −0.25) | 3.6669 | 3.7835 | 4.0294 | 6.1113 | 6.4834 | 6.7908 |
| (0, 0.083, −0.375) | 3.6819 | 3.7948 | 3.9764 | 6.1122 | 6.5440 | 6.7304 |
| (0.083, 0.083, 0.125) | 3.6688 | 3.8242 | 3.9752 | 6.1124 | 6.4773 | 6.7861 |
| (0.333, 0, −0.25) | 3.6126 | 3.8597 | 4.2718 | 6.4209 | 6.6883 | 6.9672 |
| (0, 0.167, 0.125) | 3.6794 | 3.7670 | 4.0083 | 6.1146 | 6.4413 | 6.7958 |
| (0.083, 0.167, −0.25) | 3.6712 | 3.8073 | 3.9701 | 6.1159 | 6.5239 | 6.7468 |
| (0.083, −0.167, 0) | 3.6647 | 3.7532 | 4.0417 | 6.1161 | 6.4479 | 6.7712 |
| (0, 0, 0.375) | 3.6822 | 3.8055 | 3.9805 | 6.1187 | 6.5187 | 6.7529 |
| (0.083, −0.167, 0.125) | 3.6643 | 3.7532 | 4.0295 | 6.1229 | 6.4745 | 6.7496 |
| (0.083, 0.083, −0.375) | 3.6694 | 3.8094 | 3.9884 | 6.1233 | 6.5626 | 6.7444 |
| (0.083, −0.083, 0.25) | 3.6662 | 3.7872 | 4.0034 | 6.1258 | 6.5177 | 6.7446 |
| (0.333, 0, 0.25) | 3.5862 | 3.8508 | 4.2586 | 6.4976 | 6.7009 | 7.0810 |
| (0.333, 0.333, 0.25) | 3.5811 | 3.8705 | 4.2574 | 6.4382 | 6.8472 | 7.2403 |

BoltzTraP2 returned 4.3792 eV for the valence band's top and 6.0055 eV for the conduction band's bottom. Their difference is a gap of 1.626 eV, against 1.627 eV in the run that relaxed the cell, which had rVV10 and other settings. A semilocal gap is too narrow, and a hybrid functional widens it by mixing in exact exchange. In separate runs in our DFT code, the dielectric-dependent hybrid of r²SCAN made this state's gap 1.484 eV wider than r²SCAN did, so for transport the two sides were moved that much further apart. That matters only for carriers that heat excites across it, and leaves the masses as they are.

A series can swing between its points, so 40 further k-points beside the edges were calculated and kept out of the fit:

| k | V1 calculated | V1 fitted | C1 calculated | C1 fitted |
| --- | --- | --- | --- | --- |
| (−0.005, −0.005, 0.018) | 3.9298 | 3.9298 | 6.0058 | 6.0058 |
| (0.026, −0.028, 0.013) | 3.9393 | 3.9387 | 6.0116 | 6.0118 |
| (0.016, 0.079, −0.048) | 3.9400 | 3.9405 | 6.0232 | 6.0231 |
| (0.068, 0.021, −0.088) | 3.9548 | 3.9550 | 6.0318 | 6.0321 |
| (−0.005, −0.005, 0.268) | 3.9616 | 3.9615 | 6.0723 | 6.0724 |
| (0.026, −0.028, 0.263) | 3.9625 | 3.9625 | 6.0802 | 6.0799 |
| (0.016, 0.079, 0.202) | 3.9745 | 3.9746 | 6.0846 | 6.0845 |
| (0.068, 0.021, 0.162) | 3.9655 | 3.9660 | 6.0824 | 6.0823 |
| (−0.005, −0.005, −0.482) | 3.9895 | 3.9895 | 6.1423 | 6.1422 |
| (0.026, −0.028, −0.487) | 3.9949 | 3.9946 | 6.1462 | 6.1457 |
| (0.016, 0.079, 0.452) | 3.9955 | 3.9954 | 6.1503 | 6.1497 |
| (0.068, 0.021, 0.412) | 4.0023 | 4.0026 | 6.1669 | 6.1656 |
| (−0.005, 0.162, 0.018) | 3.9918 | 3.9917 | 6.0834 | 6.0832 |
| (0.026, 0.139, 0.013) | 3.9700 | 3.9697 | 6.0703 | 6.0704 |
| (0.016, 0.246, −0.048) | 4.0188 | 4.0187 | 6.1682 | 6.1677 |
| (0.068, 0.188, −0.088) | 3.9786 | 3.9784 | 6.1223 | 6.1226 |
| (−0.005, 0.162, −0.232) | 3.9733 | 3.9732 | 6.0904 | 6.0904 |
| (0.026, 0.139, −0.237) | 3.9579 | 3.9580 | 6.0764 | 6.0766 |
| (0.016, 0.246, −0.298) | 3.9952 | 3.9952 | 6.1576 | 6.1573 |
| (0.068, 0.188, −0.338) | 3.9794 | 3.9794 | 6.1364 | 6.1364 |
| (0.495, −0.005, −0.482) | 4.3711 | 4.3711 | 6.4650 | 6.4649 |
| (−0.474, −0.028, −0.487) | 4.3676 | 4.3676 | 6.4643 | 6.4642 |
| (−0.484, 0.079, 0.452) | 4.3724 | 4.3724 | 6.4597 | 6.4596 |
| (−0.432, 0.021, 0.412) | 4.3560 | 4.3560 | 6.4608 | 6.4607 |
| (0.495, 0.162, −0.482) | 4.3699 | 4.3699 | 6.4361 | 6.4361 |
| (−0.474, 0.139, −0.487) | 4.3721 | 4.3721 | 6.4438 | 6.4436 |
| (−0.484, 0.246, 0.452) | 4.3757 | 4.3757 | 6.4132 | 6.4132 |
| (−0.432, 0.188, 0.412) | 4.3699 | 4.3698 | 6.4347 | 6.4345 |
| (0.495, 0.329, 0.268) | 4.3745 | 4.3745 | 6.4154 | 6.4155 |
| (−0.474, 0.306, 0.263) | 4.3791 | 4.3790 | 6.4201 | 6.4199 |
| (−0.484, 0.412, 0.202) | 4.3772 | 4.3771 | 6.4040 | 6.4036 |
| (−0.432, 0.354, 0.162) | 4.3727 | 4.3726 | 6.4202 | 6.4189 |
| (0.495, 0.495, 0.018) | 4.3748 | 4.3748 | 6.4152 | 6.4151 |
| (−0.474, 0.472, 0.013) | 4.3737 | 4.3737 | 6.4159 | 6.4155 |
| (−0.484, −0.421, −0.048) | 4.3715 | 4.3714 | 6.4209 | 6.4210 |
| (−0.432, −0.479, −0.088) | 4.3571 | 4.3571 | 6.4176 | 6.4175 |
| (0.495, 0.495, 0.268) | 4.3733 | 4.3733 | 6.3816 | 6.3817 |
| (−0.474, 0.472, 0.263) | 4.3735 | 4.3734 | 6.3833 | 6.3830 |
| (−0.484, −0.421, 0.202) | 4.3680 | 4.3680 | 6.3933 | 6.3932 |
| (−0.432, −0.479, 0.162) | 4.3573 | 4.3572 | 6.4003 | 6.3996 |

Over all the bands, weighted by how near each level is to its edge, the root mean square miss is 0.2 meV. The series overshoots the calculated edges by 4 meV at most.

### Valleys and band edges

A valley is a minimum of a band's distance from the gap. Minima with a barrier of under 15 meV between them count as one valley, which is placed at a point of symmetry if it holds one, and its depth is that of its lowest point. These lie within 0.3 eV of their edge. Copies are those that symmetry makes, less any that are joined in that way, and more copies or bands hold more carriers at the same energy.

| Carriers | k | Depth (eV) | Copies | Bands |
| --- | --- | --- | --- | --- |
| holes | (0.5, 0.5, 0) | 0.000 | 1 | 1 |
| electrons | (0, 0, 0) | 0.000 | 1 | 1 |

The highest valence band is 0.45 eV wide among the calculated points, and the lowest conduction band 0.50 eV.

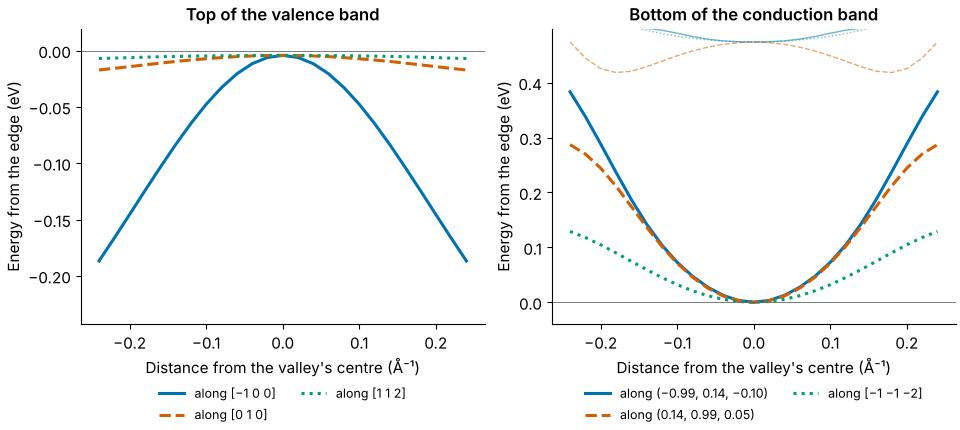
The interpolated bands of K2TlAgHg2Sb6O18 (F1) near each edge, in r²SCAN, along the three principal axes of that side's conductivity. Thick lines are the band at the edge, and thin ones any of the next three that come into view. The two panels have their own scales.

The band at the holes' edge, in eV from that edge, through k = (0.5, 0.5, 0):

| Distance (Å⁻¹) | Along [−1 0 0] | Along [0 1 0] | Along [1 1 2] |
| --- | --- | --- | --- |
| −0.24 | −0.1868 | −0.0173 | −0.0071 |
| −0.22 | −0.1664 | −0.0158 | −0.0067 |
| −0.20 | −0.1455 | −0.0143 | −0.0063 |
| −0.18 | −0.1244 | −0.0127 | −0.0059 |
| −0.16 | −0.1037 | −0.0112 | −0.0055 |
| −0.14 | −0.0836 | −0.0097 | −0.0052 |
| −0.12 | −0.0648 | −0.0084 | −0.0050 |
| −0.10 | −0.0477 | −0.0073 | −0.0048 |
| −0.08 | −0.0329 | −0.0063 | −0.0046 |
| −0.06 | −0.0207 | −0.0054 | −0.0045 |
| −0.04 | −0.0117 | −0.0048 | −0.0044 |
| −0.02 | −0.0062 | −0.0045 | −0.0043 |
| 0.00 | −0.0043 | −0.0043 | −0.0043 |
| 0.02 | −0.0062 | −0.0045 | −0.0043 |
| 0.04 | −0.0117 | −0.0048 | −0.0044 |
| 0.06 | −0.0207 | −0.0054 | −0.0045 |
| 0.08 | −0.0329 | −0.0063 | −0.0046 |
| 0.10 | −0.0477 | −0.0073 | −0.0048 |
| 0.12 | −0.0648 | −0.0084 | −0.0050 |
| 0.14 | −0.0836 | −0.0097 | −0.0052 |
| 0.16 | −0.1037 | −0.0112 | −0.0055 |
| 0.18 | −0.1244 | −0.0127 | −0.0059 |
| 0.20 | −0.1455 | −0.0143 | −0.0063 |
| 0.22 | −0.1664 | −0.0158 | −0.0067 |
| 0.24 | −0.1868 | −0.0173 | −0.0071 |

Its rise is its mean move away from the gap at ±0.04 Å⁻¹, and a parabola has m/mₑ = 3.81 eV Å² × k² over that rise. These masses are the fitted series' at this one point, and the next section's average over all the warm carriers.

| Along | Rise (meV) | Mass (mₑ) |
| --- | --- | --- |
| [−1 0 0] | 7.40 | 0.82 |
| [0 1 0] | 0.50 | 12 |
| [1 1 2] | 0.10 | flat |

The band at the electrons' edge, in eV from that edge, through k = (0, 0, 0):

| Distance (Å⁻¹) | Along (−0.99, 0.14, −0.10) | Along (0.14, 0.99, 0.05) | Along [−1 −1 −2] |
| --- | --- | --- | --- |
| −0.24 | 0.3834 | 0.2871 | 0.1290 |
| −0.22 | 0.3383 | 0.2700 | 0.1179 |
| −0.20 | 0.2883 | 0.2443 | 0.1046 |
| −0.18 | 0.2368 | 0.2115 | 0.0899 |
| −0.16 | 0.1872 | 0.1744 | 0.0745 |
| −0.14 | 0.1423 | 0.1368 | 0.0593 |
| −0.12 | 0.1041 | 0.1017 | 0.0449 |
| −0.10 | 0.0727 | 0.0710 | 0.0319 |
| −0.08 | 0.0474 | 0.0456 | 0.0208 |
| −0.06 | 0.0273 | 0.0257 | 0.0118 |
| −0.04 | 0.0125 | 0.0114 | 0.0053 |
| −0.02 | 0.0032 | 0.0029 | 0.0013 |
| 0.00 | 0.0000 | 0.0000 | 0.0000 |
| 0.02 | 0.0032 | 0.0029 | 0.0013 |
| 0.04 | 0.0125 | 0.0114 | 0.0053 |
| 0.06 | 0.0273 | 0.0257 | 0.0118 |
| 0.08 | 0.0474 | 0.0456 | 0.0208 |
| 0.10 | 0.0727 | 0.0710 | 0.0319 |
| 0.12 | 0.1041 | 0.1017 | 0.0449 |
| 0.14 | 0.1423 | 0.1368 | 0.0593 |
| 0.16 | 0.1872 | 0.1744 | 0.0745 |
| 0.18 | 0.2368 | 0.2115 | 0.0899 |
| 0.20 | 0.2883 | 0.2443 | 0.1046 |
| 0.22 | 0.3383 | 0.2700 | 0.1179 |
| 0.24 | 0.3834 | 0.2871 | 0.1290 |

Its rises and masses are found in the same way.

| Along | Rise (meV) | Mass (mₑ) |
| --- | --- | --- |
| (−0.99, 0.14, −0.10) | 12.50 | 0.49 |
| (0.14, 0.99, 0.05) | 11.40 | 0.53 |
| [−1 −1 −2] | 5.30 | 1.2 |

### Effective masses

The mass that counts for conduction averages over every valley and band that the carriers occupy. With one time τ between collisions, σ = ne²τ/m, so the calculated σ/τ and n give the tensor 1/m without any knowledge of τ.

For holes at 300 K, BoltzTraP2 returned these densities and conductivities, with σ/τ in 10¹⁶ S/(m s):

| Fermi level into the band (eV) | Holes per cm³ | xx | xy | xz | yy | yz | zz |
| --- | --- | --- | --- | --- | --- | --- | --- |
| −0.260 | 1.07×10¹⁶ | 0.0366 | 0.0009 | 0.0000 | 0.0020 | 0.0001 | 0.0005 |
| −0.240 | 2.33×10¹⁶ | 0.0793 | 0.0019 | 0.0001 | 0.0043 | 0.0002 | 0.0012 |
| −0.220 | 5.04×10¹⁶ | 0.1720 | 0.0041 | 0.0002 | 0.0094 | 0.0005 | 0.0025 |
| −0.200 | 1.09×10¹⁷ | 0.3727 | 0.0089 | 0.0005 | 0.0204 | 0.0010 | 0.0054 |
| −0.180 | 2.37×10¹⁷ | 0.8078 | 0.0193 | 0.0011 | 0.0443 | 0.0023 | 0.0118 |
| −0.160 | 5.13×10¹⁷ | 1.7499 | 0.0418 | 0.0023 | 0.0959 | 0.0049 | 0.0255 |
| −0.140 | 1.11×10¹⁸ | 3.7882 | 0.0904 | 0.0049 | 0.2076 | 0.0106 | 0.0551 |
| −0.120 | 2.40×10¹⁸ | 8.1885 | 0.1948 | 0.0106 | 0.4485 | 0.0229 | 0.1189 |
| −0.100 | 5.17×10¹⁸ | 17.6430 | 0.4174 | 0.0227 | 0.9657 | 0.0493 | 0.2553 |
| −0.080 | 1.11×10¹⁹ | 37.7538 | 0.8827 | 0.0476 | 2.0637 | 0.1047 | 0.5420 |
| −0.060 | 2.34×10¹⁹ | 79.6408 | 1.8157 | 0.0964 | 4.3407 | 0.2178 | 1.1248 |
| −0.040 | 4.81×10¹⁹ | 163.2690 | 3.5322 | 0.1811 | 8.8488 | 0.4340 | 2.2309 |
| −0.020 | 9.40×10¹⁹ | 317.5450 | 6.1875 | 0.2923 | 17.0419 | 0.8015 | 4.0753 |

Between those rows, the 1.0×10¹⁷ holes per cm³ of a net doping of 10¹⁷ have this σ/τ, in the same unit:

```
    0.3412     0.0082     0.0004
    0.0082     0.0187     0.0010
    0.0004     0.0010     0.0050
```

Dividing by ne²/mₑ = 0.2818, also in that unit, gives 1/m in 1/mₑ:

```
    1.211     0.029     0.002
    0.029     0.066     0.003
    0.002     0.003     0.018
```

Its principal masses are 0.83 along [1 0 0], 15 along [0 1 0] and over 30 along [1 1 2]. The conductivity mass of grains side by side is their harmonic mean, 2.32 mₑ. The Fermi level lies 0.202 eV from the edge, inside the gap, where one parabolic band of free electrons would hold 1.00×10¹⁶ per cm³. The density-of-states mass is therefore (1.00×10¹⁷/1.00×10¹⁶)^(2/3) = 4.63 mₑ.

With four different tenths of the k-points left out of the fit, though never the two at the edges, the conductivity mass is 2.318, 2.317, 2.317 and 2.320. Its largest change, 0.0030 mₑ, is taken as the error from the sampling.

For electrons at 300 K, BoltzTraP2 returned these densities and conductivities, with σ/τ in 10¹⁶ S/(m s):

| Fermi level into the band (eV) | Electrons per cm³ | xx | xy | xz | yy | yz | zz |
| --- | --- | --- | --- | --- | --- | --- | --- |
| −0.180 | 1.42×10¹⁶ | 0.0760 | −0.0013 | 0.0050 | 0.0690 | 0.0015 | 0.0282 |
| −0.160 | 3.09×10¹⁶ | 0.1646 | −0.0027 | 0.0108 | 0.1495 | 0.0033 | 0.0610 |
| −0.140 | 6.68×10¹⁶ | 0.3565 | −0.0059 | 0.0235 | 0.3239 | 0.0071 | 0.1322 |
| −0.120 | 1.45×10¹⁷ | 0.7713 | −0.0127 | 0.0507 | 0.7007 | 0.0154 | 0.2860 |
| −0.100 | 3.12×10¹⁷ | 1.6656 | −0.0274 | 0.1095 | 1.5130 | 0.0333 | 0.6172 |
| −0.080 | 6.72×10¹⁷ | 3.5811 | −0.0589 | 0.2353 | 3.2520 | 0.0719 | 1.3255 |
| −0.060 | 1.43×10¹⁸ | 7.6305 | −0.1256 | 0.5007 | 6.9249 | 0.1542 | 2.8175 |
| −0.040 | 3.00×10¹⁸ | 15.9689 | −0.2627 | 1.0445 | 14.4729 | 0.3272 | 5.8664 |
| −0.020 | 6.08×10¹⁸ | 32.3297 | −0.5321 | 2.1017 | 29.2211 | 0.6798 | 11.7558 |
| 0.000 | 1.17×10¹⁹ | 62.0451 | −1.0240 | 3.9880 | 55.7827 | 1.3640 | 22.1297 |
| +0.020 | 2.09×10¹⁹ | 110.8160 | −1.8460 | 6.9872 | 98.6872 | 2.6020 | 38.2215 |
| +0.040 | 3.47×10¹⁹ | 182.8780 | −3.1077 | 11.1849 | 160.3660 | 4.6658 | 59.8062 |
| +0.060 | 5.34×10¹⁹ | 280.4420 | −4.9185 | 16.3822 | 240.4150 | 7.8150 | 84.8217 |
| +0.080 | 7.74×10¹⁹ | 404.5570 | −7.3877 | 22.1012 | 336.3910 | 12.1840 | 109.8410 |

Between those rows, the 1.0×10¹⁷ electrons per cm³ of a net doping of 10¹⁷ have this σ/τ, in the same unit:

```
    0.5332    -0.0088     0.0351
   -0.0088     0.4845     0.0106
    0.0351     0.0106     0.1977
```

Dividing by ne²/mₑ = 0.2818, also in that unit, gives 1/m in 1/mₑ:

```
    1.892    -0.031     0.124
   -0.031     1.719     0.038
    0.124     0.038     0.702
```

Its principal masses are 0.52 along (0.99, −0.14, 0.10), 0.58 along (0.14, 0.99, 0.05) and 1.5 along [1 1 2]. The conductivity mass of grains side by side is their harmonic mean, 0.696 mₑ. The Fermi level lies 0.130 eV from the edge, inside the gap, where one parabolic band of free electrons would hold 1.67×10¹⁷ per cm³. The density-of-states mass is therefore (1.00×10¹⁷/1.67×10¹⁷)^(2/3) = 0.711 mₑ.

With four different tenths of the k-points left out of the fit, though never the two at the edges, the conductivity mass is 0.6967, 0.6956, 0.6920 and 0.6956. Its largest change, 0.0036 mₑ, is taken as the error from the sampling. BoltzTraP2's four fits and sums, for both carriers, took 15 s on 4 CPUs (AMD EPYC).

Hotter carriers reach further from the edge, where a band is no longer a parabola and other valleys begin:

| Carriers | T (K) | Lightest | Middle | Heaviest | Conductivity mass | Density-of-states mass |
| --- | --- | --- | --- | --- | --- | --- |
| holes | 300 | 0.825 | 15.2 | over 30 | 2.32 | 4.63 |
| holes | 600 | 0.927 | 16.3 | over 30 | 2.61 | 3.34 |
| holes | 900 | 1.07 | 16.6 | over 30 | 2.98 | 2.73 |
| electrons | 300 | 0.524 | 0.582 | 1.46 | 0.696 | 0.711 |
| electrons | 600 | 0.569 | 0.733 | 2.32 | 0.844 | 0.786 |
| electrons | 900 | 0.687 | 1.02 | 3.64 | 1.11 | 0.875 |

### Polarons

A carrier in a polar crystal polarises the ions round it, and drags that cloud along. The coupling comes from the gap between the electronic permittivity ε∞ and the static one ε₀, which were calculated with the infrared response:

```
    4.466     0.121    -0.072
    0.121     4.397    -0.034
   -0.072    -0.034     4.483
```

```
   18.123     2.316     0.961
    2.316    19.386     0.367
    0.961     0.367    16.726
```

For long waves along x, y and z the longitudinal modes are the zeros of ε(ω), and each contributes a part of 1/ε∞ − 1/ε₀, here divided by three for the mean over the directions. The strongest are:

| Wave along | Energy (meV) | Frequency (THz) | Part of 1/ε∞ − 1/ε₀ |
| --- | --- | --- | --- |
| y | 94.0 | 22.74 | 0.0145 |
| x | 93.6 | 22.64 | 0.0126 |
| x | 62.1 | 15.01 | 0.0084 |
| z | 93.0 | 22.49 | 0.0084 |
| z | 62.3 | 15.06 | 0.0073 |
| z | 97.5 | 23.58 | 0.0061 |
| y | 61.0 | 14.75 | 0.0061 |
| z | 62.2 | 15.04 | 0.0059 |
| y | 60.3 | 14.58 | 0.0038 |
| z | 31.7 | 7.68 | 0.0035 |
| x | 8.0 | 1.94 | 0.0033 |
| y | 60.1 | 14.54 | 0.0032 |
| x | 32.2 | 7.78 | 0.0030 |
| y | 31.9 | 7.72 | 0.0028 |
| z | 6.5 | 1.57 | 0.0024 |
| y | 59.6 | 14.42 | 0.0022 |
| x | 4.5 | 1.08 | 0.0021 |
| y | 6.9 | 1.66 | 0.0019 |
| z | 8.6 | 2.08 | 0.0019 |
| y | 7.7 | 1.86 | 0.0017 |
| y | 7.5 | 1.81 | 0.0016 |
| y | 6.5 | 1.57 | 0.0016 |
| x | 59.1 | 14.30 | 0.0016 |
| x | 60.6 | 14.66 | 0.0016 |
| x | 60.3 | 14.59 | 0.0014 |
| x | 88.8 | 21.47 | 0.0014 |
| z | 60.1 | 14.52 | 0.0014 |
| z | 92.0 | 22.25 | 0.0012 |
| z | 91.2 | 22.06 | 0.0012 |
| y | 90.2 | 21.81 | 0.0012 |

All of them add up to 0.1693. They are replaced by the one phonon that a slow carrier would absorb as often, which is 28.2 meV at 300 K.

For holes, with their conductivity mass at 300 K, Fröhlich's coupling is α = (1/ε∞ − 1/ε₀) √(m Ry/ħω) = 0.1693 × √(2.32 × 13.606/0.0282) = 5.66. Feynman's model ties the carrier by a spring to a second particle that stands for the cloud, and chooses its two frequencies v and w, in units of ω, to make the energy least. At 0 K they are 4.41 and 1.97, which binds the polaron by 177 meV. At 300 K the free energy is least for 9.87 and 4.42. The length √(ħ/mω) is 10.8 Å, so the radius is 10.8 × √(3v/(2(v² − w²))) = 4.7 Å. That is under 5 Å, no more than a few bonds, so the continuum fails: its binding isn't to be believed, and its mass and mobility aren't given. Such a carrier is likely to trap itself on one site and move by hopping.

For electrons, with their conductivity mass at 300 K, Fröhlich's coupling is α = (1/ε∞ − 1/ε₀) √(m Ry/ħω) = 0.1693 × √(0.696 × 13.606/0.0282) = 3.10. Feynman's model ties the carrier by a spring to a second particle that stands for the cloud, and chooses its two frequencies v and w, in units of ω, to make the energy least. At 0 K they are 3.44 and 2.54, which binds the polaron by 91.5 meV. At 300 K the free energy is least for 7.76 and 5.36. The length √(ħ/mω) is 19.7 Å, so the radius is 19.7 × √(3v/(2(v² − w²))) = 12 Å. That spans many atoms, so the continuum applies. The mass rises by a factor of about (v/w)² = 2.10, and Hellwarth and Biaggio's formula gives a mobility of 9.3 cm²/(V s).

| Carriers | T (K) | Phonon (meV) | α | v | w | Radius (Å) | Mobility (cm²/(V s)) |
| --- | --- | --- | --- | --- | --- | --- | --- |
| holes | 300 | 28.2 | 5.66 | 9.87 | 4.42 | 4.7 | none |
| holes | 600 | 30.1 | 5.48 | 15.31 | 8.99 | 4.0 | none |
| holes | 900 | 30.2 | 5.47 | 21.34 | 14.04 | 3.7 | none |
| electrons | 300 | 28.2 | 3.10 | 7.76 | 5.36 | 12 | 9.3 |
| electrons | 600 | 30.1 | 3.00 | 13.14 | 10.13 | 10 | 6.5 |
| electrons | 900 | 30.2 | 3.00 | 18.96 | 15.37 | 9.2 | 5.5 |

The model takes one round, parabolic band, with its mass at 300 K in every row, and one phonon, and leaves out the short-range pull of the lattice, which can trap a carrier even where the radius is large. Unlike the Boltzmann solver below, it allows for a collision that only deflects a carrier slightly, and doesn't follow hot carriers into other parts of the bands.

### Deformation potentials

A sound wave scatters a carrier by moving its level. So the cell was stretched and sheared by 1% in each of the six ways, which takes 6 distinct runs, and every level was followed on a 3×3×3 mesh, without spin–orbit coupling. The atoms shift with each strain, as they would in a sound wave, by the linear response of the potential PET-MAD, at most 0.053 Å here. Without rVV10 the cell isn't quite at rest, so a strain can lower the energy. A periodic cell has no vacuum to measure from, so levels are measured from the mean electrostatic potential at the atoms' cores. The table has the highest valence and lowest conduction levels on that mesh. The first strained cell took 1589 s on 60 CPUs (Intel Xeon).

For the unstrained cell VASP printed:

```
       N       E                     dE             d eps       ncg     rms          rms(c)
DAV:   1    -0.109090370605E+04   -0.10909E+04   -0.40044E+02 16352   0.261E+02    0.906E+01
DAV:   2    -0.110542078223E+04   -0.14517E+02   -0.35137E+02 15864   0.149E+02    0.509E+01
DAV:   3    -0.103117554903E+04    0.74245E+02   -0.29182E+02 18208   0.152E+02    0.262E+01
DAV:   4    -0.100476830736E+04    0.26407E+02   -0.29651E+01 17984   0.513E+01    0.186E+01
DAV:   5    -0.992214284782E+03    0.12554E+02   -0.19625E+01 18984   0.223E+01    0.102E+01
DAV:   6    -0.986938151884E+03    0.52761E+01   -0.84444E+00 19064   0.183E+01    0.563E+00
DAV:   7    -0.985840688879E+03    0.10975E+01   -0.47147E+00 18880   0.139E+01    0.416E+00
DAV:   8    -0.985270550639E+03    0.57014E+00   -0.28994E+00 19216   0.111E+01    0.224E+00
DAV:   9    -0.985266175193E+03    0.43754E-02   -0.19442E+00 19224   0.878E+00    0.131E+00
DAV:  10    -0.985335722346E+03   -0.69547E-01   -0.56388E-01 18392   0.503E+00    0.128E+00
DAV:  11    -0.985328801190E+03    0.69212E-02   -0.96467E-02 17912   0.206E+00    0.843E-01
DAV:  12    -0.985309710674E+03    0.19091E-01   -0.44007E-02 16000   0.308E+00    0.433E-01
DAV:  13    -0.985316467268E+03   -0.67566E-02   -0.96813E-02 17936   0.149E+00    0.478E-01
DAV:  14    -0.985317849682E+03   -0.13824E-02   -0.15264E-02 13552   0.776E-01    0.420E-01
DAV:  15    -0.985318327529E+03   -0.47785E-03   -0.36162E-03 12800   0.449E-01    0.181E-01
DAV:  16    -0.985318018271E+03    0.30926E-03   -0.18569E-03 10032   0.528E-01    0.143E-01
DAV:  17    -0.985318066223E+03   -0.47952E-04   -0.72477E-04  8952   0.214E-01    0.994E-02
DAV:  18    -0.985318047689E+03    0.18534E-04   -0.56270E-04  8904   0.254E-01    0.458E-02
DAV:  19    -0.985318051949E+03   -0.42596E-05   -0.81275E-05  6952   0.139E-01
   1 F= -.98531805E+03 E0= -.98531805E+03  d E =-.408977E-40
```

Its potentials at the cores, in eV, are O −118.6117, O −118.9283, O −118.8602, O −118.9050, O −119.0870, O −118.8748, O −118.9238, O −119.0188, O −118.6372, O −118.8581, O −118.7106, O −118.7753, O −118.9696, O −118.7920, O −118.8153, O −119.0346, O −119.2265, O −118.8599, O −119.2268, O −118.7937, O −119.0512, O −118.8190, O −118.8008, O −119.0869, O −118.7681, O −118.7248, O −119.0247, O −118.8629, O −118.7322, O −118.9274, O −119.1554, O −118.8065, O −118.7579, O −119.0720, O −118.7587, O −118.7936, K −80.3021, K −80.2690, K −80.3514, K −80.2843, Ag −93.2308, Ag −93.2160, Sb −88.1300, Sb −88.1348, Sb −88.0197, Sb −88.0271, Sb −88.1027, Sb −88.0701, Sb −88.1940, Sb −88.2253, Sb −88.0556, Sb −88.0337, Sb −88.1230, Sb −88.1008, Hg −95.4533, Hg −95.4146, Hg −95.3712, Hg −95.3438, Tl −53.3114 and Tl −53.2589. A shift in the table is the change in a level less the change in their mean.

| Strain | Energy change (meV) | Core potential (eV) | Valence top (eV) | Conduction bottom (eV) | Top's shift (meV) | Bottom's shift (meV) |
| --- | --- | --- | --- | --- | --- | --- |
| none | 0.0 | −105.5512 | 4.3158 | 6.0058 | 0.0 | 0.0 |
| +xx | 0.5 | −105.6565 | 4.1798 | 5.7965 | −30.8 | −104.1 |
| +yy | −13.8 | −105.6547 | 4.1800 | 5.7968 | −32.3 | −105.5 |
| +zz | −8.1 | −105.6538 | 4.1788 | 5.7958 | −34.5 | −107.5 |
| +yz | 23.4 | −105.5521 | 4.3157 | 6.0050 | +0.7 | 0.0 |
| +xz | 15.7 | −105.5512 | 4.3123 | 6.0053 | −3.5 | −0.5 |
| +xy | 20.0 | −105.5508 | 4.3094 | 6.0089 | −6.9 | +2.6 |

A deformation potential is the size of a level's shift over the strain. AMSET takes each level's own. To sum them up, each level counts by exp(−ΔE/30 meV), where ΔE is its distance from the edge. These levels have 97% of the weight at the holes' edge, with their potentials in eV:

| Level | k | ΔE (meV) | Weight | xx | yy | zz | yz | xz | xy |
| --- | --- | --- | --- | --- | --- | --- | --- | --- | --- |
| V1 | (0.333, −0.333, −0.333) | 0 | 0.143 | 3.08 | 3.24 | 3.55 | 0.07 | 0.35 | 0.69 |
| V1 | (−0.333, 0.333, 0.333) | 0 | 0.143 | 3.08 | 3.24 | 3.55 | 0.07 | 0.35 | 0.69 |
| V1 | (0.333, −0.333, 0) | 0 | 0.142 | 3.10 | 3.21 | 3.43 | 0.09 | 0.36 | 0.81 |
| V1 | (−0.333, 0.333, 0) | 0 | 0.142 | 3.10 | 3.21 | 3.43 | 0.09 | 0.36 | 0.81 |
| V1 | (0.333, −0.333, 0.333) | 17 | 0.081 | 3.04 | 3.24 | 3.36 | 0.04 | 0.28 | 0.81 |
| V1 | (−0.333, 0.333, −0.333) | 17 | 0.081 | 3.04 | 3.24 | 3.36 | 0.04 | 0.28 | 0.81 |
| V1 | (0.333, 0, −0.333) | 40 | 0.037 | 2.99 | 3.18 | 3.28 | 0.05 | 0.39 | 0.35 |
| V1 | (−0.333, 0, 0.333) | 40 | 0.037 | 2.99 | 3.18 | 3.28 | 0.05 | 0.39 | 0.35 |
| V1 | (0.333, 0, 0.333) | 52 | 0.025 | 2.99 | 3.34 | 3.22 | 0.11 | 0.35 | 0.39 |
| V1 | (−0.333, 0, −0.333) | 52 | 0.025 | 2.99 | 3.34 | 3.22 | 0.11 | 0.35 | 0.39 |
| V1 | (0.333, 0, 0) | 59 | 0.020 | 2.94 | 3.20 | 3.09 | 0.15 | 0.38 | 0.43 |
| V1 | (−0.333, 0, 0) | 59 | 0.020 | 2.94 | 3.20 | 3.09 | 0.15 | 0.38 | 0.43 |
| V1 | (0.333, 0.333, 0.333) | 60 | 0.019 | 2.93 | 3.19 | 3.36 | 0.01 | 0.23 | 0.91 |
| V1 | (−0.333, −0.333, −0.333) | 60 | 0.019 | 2.93 | 3.19 | 3.36 | 0.01 | 0.23 | 0.91 |
| V1 | (0.333, 0.333, 0) | 60 | 0.019 | 2.93 | 3.22 | 3.40 | 0.04 | 0.26 | 0.91 |
| V1 | (−0.333, −0.333, 0) | 60 | 0.019 | 2.93 | 3.22 | 3.40 | 0.04 | 0.26 | 0.91 |

The mean over all the levels is:

```
    3.04     0.71     0.33
    0.71     3.23     0.07
    0.33     0.07     3.41
```

These levels have 100% of the weight at the electrons' edge, with their potentials in eV:

| Level | k | ΔE (meV) | Weight | xx | yy | zz | yz | xz | xy |
| --- | --- | --- | --- | --- | --- | --- | --- | --- | --- |
| C1 | (0, 0, 0) | 0 | 0.926 | 10.41 | 10.55 | 10.75 | 0.00 | 0.05 | 0.26 |
| C1 | (0, 0, 0.333) | 98 | 0.036 | 8.08 | 8.50 | 10.20 | 0.09 | 0.11 | 0.12 |
| C1 | (0, 0, −0.333) | 98 | 0.036 | 8.08 | 8.50 | 10.20 | 0.09 | 0.11 | 0.12 |

The mean over all the levels is:

```
   10.23     0.25     0.06
    0.25    10.39     0.01
    0.06     0.01    10.70
```

### Mobility from the Boltzmann equation

AMSET 0.6.0 sums each state's rate of scattering into all the others, weighted by the overlaps of their orbitals (from the strained runs' mesh, without spin–orbit coupling), and then solves the Boltzmann equation with each state's own time. It counts polar optical phonons, from the permittivities and the one effective phonon above; sound waves, from the deformation potentials and the elastic constants; their piezoelectric fields; and ionised dopants, screened by the carriers. The carriers aren't allowed to screen the phonons' fields. To shorten its table of energies, AMSET is given a gap of 25 kT at most, which shows in the Fermi levels that it prints and lets heat excite too many carriers. That can spoil the conductivity and the Seebeck coefficient of the lightest doping, of which only the mobility is used. The elastic constants from the calculation of the elasticity, in GPa, were:

```
  224.2    90.9    74.1    -1.7    -1.4     0.6
   90.9   213.9    93.6    -2.0     2.0    -0.6
   74.1    93.6   242.9    -0.3    -1.8     0.7
   -1.7    -2.0    -0.3    80.5    -1.4     0.8
   -1.4     2.0    -1.8    -1.4    60.0    -1.8
    0.6    -0.6     0.7     0.8    -1.8    81.4
```

The piezoelectric constants from the calculation of the infrared response, in C/m², with rows for x, y and z and columns for the strains xx, yy, zz, yz, xz and xy, were:

```
    0.154     0.578    -0.202     0.085    -0.234     0.048
    0.370     0.486    -0.308     0.031     0.019     0.040
    0.064     0.239     0.045    -0.046    -0.432    -0.062
```

For holes at 300 K the rates were summed on a 23×17×15 mesh. Its first doping is so light that it stands for the pure crystal, and a negative one means electrons. AMSET printed:

```
DOS parameters:
  ├── emin: -0.62 eV
  ├── emax: 1.11 eV
  ├── dos weight: 2
  └── n points: 401
Generating tetrahedral DOS:
  └── time: 0.3758 s
Intrinsic DOS Fermi level: 0.3231 eV
Calculated Fermi levels:
  conc [cm⁻³]    temp [K]    E_fermi [eV]
-------------  ----------  --------------
     1.00e+15         300          0.3195
     3.00e+17         300          0.1731
     1.00e+18         300          0.1420
     3.00e+18         300          0.1134
     1.00e+19         300          0.0819
     3.00e+19         300          0.0525
     1.00e+20         300          0.0173
     3.00e+20         300         -0.0248
     1.00e+21         300         -0.1482
Calculated Fermi–Dirac cut-offs:
  ├── min: -0.364 eV
  └── max: 0.820 eV
Scattering mechanisms to be calculated: ADP, IMP, PIE, POP
Initializing deformation potential interpolator
Inverse screening length (β) and impurity concentration (Nᵢᵢ):
  conc [cm⁻³]    temp [K]    β² [a₀⁻²]    Nᵢᵢ [cm⁻³]
-------------  ----------  -----------  ------------
     1.00e+15         300     1.18e-07      1.00e+15
     3.00e+17         300     3.25e-05      3.00e+17
     1.00e+18         300     1.08e-04      1.00e+18
     3.00e+18         300     3.23e-04      3.00e+18
     1.00e+19         300     1.06e-03      1.00e+19
     3.00e+19         300     3.06e-03      3.00e+19
     1.00e+20         300     8.80e-03      1.00e+20
     3.00e+20         300     1.70e-02      3.00e+20
     1.00e+21         300     1.34e-02      1.00e+21
Initializing POP scattering
  ├── average N_po: 0.5059
  ├── ω_po: 42.84 2π THz
  └── ħω: 0.0282 eV
Forking 16 processes to calculate scattering
  └── time: 0.9200 s
Scattering information:
  └── # ir k-points: 2933
Calculating rates for spin-up band 1
  ├── # k-points within Fermi–Dirac cut-offs: 0
  └── time: 0.0015 s
Calculating rates for spin-up band 2
  ├── # k-points within Fermi–Dirac cut-offs: 5776
  └── time: 860.6645 s
Calculating rates for spin-up band 3
  ├── # k-points within Fermi–Dirac cut-offs: 999
  └── time: 104.7979 s
Interpolating missing scattering rates
  └── time: 0.0918 s
Filling scattering rates [s⁻¹] outside FD cutoffs with:
  conc [cm⁻³]    temp [K]       ADP       IMP       PIE       POP
-------------  ----------  --------  --------  --------  --------
     1.00e+15         300  1.25e+13  2.69e+10  1.03e+12  5.52e+14
     3.00e+17         300  1.25e+13  5.92e+11  1.03e+12  5.52e+14
     1.00e+18         300  1.25e+13  1.23e+12  1.03e+12  5.52e+14
     3.00e+18         300  1.25e+13  2.49e+12  1.03e+12  5.52e+14
     1.00e+19         300  1.25e+13  5.43e+12  1.03e+12  5.52e+14
     3.00e+19         300  1.25e+13  1.04e+13  1.03e+12  5.53e+14
     1.00e+20         300  1.25e+13  1.86e+13  1.03e+12  5.56e+14
     3.00e+20         300  1.25e+13  3.36e+13  1.03e+12  5.65e+14
     1.00e+21         300  1.25e+13  1.36e+14  1.03e+12  5.79e+14
Calculating conductivity, Seebeck, and electronic thermal conductivity
  └── time: 0.3607 s
Calculating overall mobility
  └── time: 0.3121 s
Average conductivity (σ), Seebeck (S) and mobility (μ) results:
  conc [cm⁻³]    temp [K]    σ [S/m]    S [µV/K]    μ [cm²/Vs]
-------------  ----------  ---------  ----------  ------------
     1.00e+15         300   3.48e-02   -5.51e+01           1.6
     3.00e+17         300   7.66e+00    6.80e+02           1.6
     1.00e+18         300   2.50e+01    5.78e+02           1.6
     3.00e+18         300   7.24e+01    4.84e+02           1.5
     1.00e+19         300   2.27e+02    3.83e+02           1.4
     3.00e+19         300   6.36e+02    2.90e+02           1.3
     1.00e+20         300   1.91e+03    1.89e+02           1.2
     3.00e+20         300   4.97e+03    1.07e+02           1.0
     1.00e+21         300   1.65e+04    3.67e+01           1.0
```

Without the dopants' scattering, the mobility that it returned for the pure crystal is, in cm²/(V s):

```
    4.53     0.17     0.01
    0.17     0.27     0.02
    0.01     0.02     0.09
```

Its mean is 1.63, and a coarser mesh of 19×15×13 gives 1.62. Single entries are less sure, and any that symmetry forbids come from the mesh. By how much the mobility falls as each cause's rates rise, the scattering is 90% by polar optical phonons, 8% by sound waves' deformation of the bands and 1% by sound waves' piezoelectric fields. With a mass of 2.32 mₑ the time between collisions is τ = μm/e = 2.1 fs. The thermal speed √(3kT/m) is 0.77 Å/fs, so the free path is 1.6 Å. That is no more than an atomic spacing, so the Boltzmann equation has failed here, and the value shows only that the mobility is low. AMSET's two meshes together took 1488 s on 16 CPUs (AMD EPYC).

| Holes per cm³ | Fermi level into the band (eV) | μ xx | μ yy | μ zz | Mean μ | Mean without the dopants' scattering |
| --- | --- | --- | --- | --- | --- | --- |
| 3×10¹⁷ | −0.173 | 4.43 | 0.262 | 0.0839 | 1.59 | 1.63 |
| 10¹⁸ | −0.142 | 4.34 | 0.256 | 0.0807 | 1.56 | 1.63 |
| 3×10¹⁸ | −0.113 | 4.20 | 0.247 | 0.0764 | 1.51 | 1.62 |
| 10¹⁹ | −0.082 | 3.95 | 0.233 | 0.0704 | 1.42 | 1.60 |
| 3×10¹⁹ | −0.052 | 3.69 | 0.216 | 0.0636 | 1.32 | 1.55 |
| 10²⁰ | −0.017 | 3.33 | 0.190 | 0.0509 | 1.19 | 1.41 |
| 3×10²⁰ | +0.025 | 2.92 | 0.157 | 0.0295 | 1.03 | 1.17 |
| 10²¹ | +0.148 | 2.88 | 0.194 | 0.0209 | 1.03 | 1.15 |

For holes at 600 K the rates were summed on a 19×15×13 mesh. Its first doping is so light that it stands for the pure crystal, and a negative one means electrons. AMSET printed:

```
Average conductivity (σ), Seebeck (S) and mobility (μ) results:
  conc [cm⁻³]    temp [K]    σ [S/m]    S [µV/K]    μ [cm²/Vs]
-------------  ----------  ---------  ----------  ------------
     1.00e+15         600   2.48e-02   -5.51e+02           0.6
     3.00e+17         600   2.85e+00    7.44e+02           0.6
     1.00e+18         600   9.44e+00    6.42e+02           0.6
     3.00e+18         600   2.80e+01    5.48e+02           0.6
     1.00e+19         600   9.16e+01    4.46e+02           0.6
     3.00e+19         600   2.67e+02    3.54e+02           0.6
     1.00e+20         600   8.57e+02    2.53e+02           0.5
     3.00e+20         600   2.45e+03    1.64e+02           0.5
     1.00e+21         600   6.90e+03    6.16e+01           0.4
```

Without the dopants' scattering, the mobility that it returned for the pure crystal is, in cm²/(V s):

```
    1.67     0.02     0.00
    0.02     0.10     0.00
    0.00     0.00     0.02
```

Its mean is 0.597, and a coarser mesh of 15×11×9 gives 0.669. By how much the mobility falls as each cause's rates rise, the scattering is 95% by polar optical phonons, 4% by sound waves' deformation of the bands and 1% by sound waves' piezoelectric fields. With a mass of 2.61 mₑ the time between collisions is τ = μm/e = 0.88 fs. The thermal speed √(3kT/m) is 1.0 Å/fs, so the free path is 0.90 Å. That is no more than an atomic spacing, so the Boltzmann equation has failed here, and the value shows only that the mobility is low. AMSET's two meshes together took 1348 s on 16 CPUs (AMD EPYC).

| Holes per cm³ | Fermi level into the band (eV) | μ xx | μ yy | μ zz | Mean μ | Mean without the dopants' scattering |
| --- | --- | --- | --- | --- | --- | --- |
| 3×10¹⁷ | −0.375 | 1.66 | 0.101 | 0.0204 | 0.593 | 0.597 |
| 10¹⁸ | −0.313 | 1.65 | 0.100 | 0.0201 | 0.589 | 0.596 |
| 3×10¹⁸ | −0.256 | 1.63 | 0.0995 | 0.0197 | 0.583 | 0.596 |
| 10¹⁹ | −0.193 | 1.60 | 0.0977 | 0.0188 | 0.572 | 0.594 |
| 3×10¹⁹ | −0.135 | 1.55 | 0.0952 | 0.0177 | 0.556 | 0.589 |
| 10²⁰ | −0.068 | 1.50 | 0.0916 | 0.0159 | 0.535 | 0.573 |
| 3×10²⁰ | +0.005 | 1.43 | 0.0886 | 0.0130 | 0.511 | 0.544 |
| 10²¹ | +0.149 | 1.18 | 0.0946 | 0.0118 | 0.430 | 0.460 |

For holes at 900 K the rates were summed on a 15×13×11 mesh. Its first doping is so light that it stands for the pure crystal, and a negative one means electrons. AMSET printed:

```
Average conductivity (σ), Seebeck (S) and mobility (μ) results:
  conc [cm⁻³]    temp [K]    σ [S/m]    S [µV/K]    μ [cm²/Vs]
-------------  ----------  ---------  ----------  ------------
     1.00e+15         900   2.30e-02   -6.50e+02           0.4
     3.00e+17         900   1.74e+00    7.75e+02           0.4
     1.00e+18         900   5.79e+00    6.72e+02           0.4
     3.00e+18         900   1.73e+01    5.78e+02           0.4
     1.00e+19         900   5.70e+01    4.75e+02           0.4
     3.00e+19         900   1.68e+02    3.82e+02           0.3
     1.00e+20         900   5.41e+02    2.79e+02           0.3
     3.00e+20         900   1.52e+03    1.86e+02           0.3
     1.00e+21         900   3.81e+03    7.29e+01           0.2
```

Without the dopants' scattering, the mobility that it returned for the pure crystal is, in cm²/(V s):

```
    1.02     0.00     0.00
    0.00     0.06     0.00
    0.00     0.00     0.01
```

Its mean is 0.364, and a coarser mesh of 13×9×9 gives 0.356. By how much the mobility falls as each cause's rates rise, the scattering is 96% by polar optical phonons, 3% by sound waves' deformation of the bands and under 1% by sound waves' piezoelectric fields. With a mass of 2.98 mₑ the time between collisions is τ = μm/e = 0.62 fs. The thermal speed √(3kT/m) is 1.2 Å/fs, so the free path is 0.72 Å. That is no more than an atomic spacing, so the Boltzmann equation has failed here, and the value shows only that the mobility is low. AMSET's two meshes together took 1273 s on 16 CPUs (AMD EPYC).

| Holes per cm³ | Fermi level into the band (eV) | μ xx | μ yy | μ zz | Mean μ | Mean without the dopants' scattering |
| --- | --- | --- | --- | --- | --- | --- |
| 3×10¹⁷ | −0.586 | 1.01 | 0.0646 | 0.0112 | 0.363 | 0.364 |
| 10¹⁸ | −0.492 | 1.01 | 0.0644 | 0.0111 | 0.362 | 0.364 |
| 3×10¹⁸ | −0.407 | 1.00 | 0.0641 | 0.0110 | 0.360 | 0.364 |
| 10¹⁹ | −0.313 | 0.994 | 0.0636 | 0.0107 | 0.356 | 0.363 |
| 3×10¹⁹ | −0.226 | 0.976 | 0.0630 | 0.0104 | 0.350 | 0.360 |
| 10²⁰ | −0.128 | 0.941 | 0.0620 | 0.00979 | 0.338 | 0.352 |
| 3×10²⁰ | −0.025 | 0.878 | 0.0611 | 0.00886 | 0.316 | 0.331 |
| 10²¹ | +0.144 | 0.645 | 0.0599 | 0.00818 | 0.238 | 0.251 |

For electrons at 300 K the rates were summed on a 25×19×15 mesh. Its first doping is so light that it stands for the pure crystal, and a negative one means electrons. AMSET printed:

```
DOS parameters:
  ├── emin: -0.45 eV
  ├── emax: 1.30 eV
  ├── dos weight: 2
  └── n points: 406
Generating tetrahedral DOS:
  └── time: 0.3056 s
Intrinsic DOS Fermi level: 0.3231 eV
Calculated Fermi levels:
  conc [cm⁻³]    temp [K]    E_fermi [eV]
-------------  ----------  --------------
    -1.00e+15         300          0.4016
    -3.00e+17         300          0.5481
    -1.00e+18         300          0.5796
    -3.00e+18         300          0.6092
    -1.00e+19         300          0.6441
    -3.00e+19         300          0.6829
    -1.00e+20         300          0.7442
    -3.00e+20         300          0.8323
Calculated Fermi–Dirac cut-offs:
  ├── min: -0.080 eV
  └── max: 1.064 eV
Scattering mechanisms to be calculated: ADP, IMP, PIE, POP
Initializing deformation potential interpolator
Inverse screening length (β) and impurity concentration (Nᵢᵢ):
  conc [cm⁻³]    temp [K]    β² [a₀⁻²]    Nᵢᵢ [cm⁻³]
-------------  ----------  -----------  ------------
    -1.00e+15         300     1.18e-07      1.00e+15
    -3.00e+17         300     3.23e-05      3.00e+17
    -1.00e+18         300     1.06e-04      1.00e+18
    -3.00e+18         300     3.05e-04      3.00e+18
    -1.00e+19         300     8.96e-04      1.00e+19
    -3.00e+19         300     2.07e-03      3.00e+19
    -1.00e+20         300     4.42e-03      1.00e+20
    -3.00e+20         300     8.24e-03      3.00e+20
Initializing POP scattering
  ├── average N_po: 0.5059
  ├── ω_po: 42.84 2π THz
  └── ħω: 0.0282 eV
Forking 16 processes to calculate scattering
  └── time: 1.2914 s
Scattering information:
  └── # ir k-points: 3563
Calculating rates for spin-up band 1
  ├── # k-points within Fermi–Dirac cut-offs: 2784
  └── time: 430.9489 s
Calculating rates for spin-up band 2
  ├── # k-points within Fermi–Dirac cut-offs: 6683
  └── time: 1306.0677 s
Calculating rates for spin-up band 3
  ├── # k-points within Fermi–Dirac cut-offs: 404
  └── time: 92.5787 s
Interpolating missing scattering rates
  └── time: 0.0908 s
Filling scattering rates [s⁻¹] outside FD cutoffs with:
  conc [cm⁻³]    temp [K]       ADP       IMP       PIE       POP
-------------  ----------  --------  --------  --------  --------
    -1.00e+15         300  2.43e+13  6.01e+10  1.33e+12  5.26e+14
    -3.00e+17         300  2.43e+13  1.31e+12  1.33e+12  5.26e+14
    -1.00e+18         300  2.43e+13  2.69e+12  1.33e+12  5.26e+14
    -3.00e+18         300  2.43e+13  5.30e+12  1.33e+12  5.25e+14
    -1.00e+19         300  2.43e+13  1.12e+13  1.33e+12  5.25e+14
    -3.00e+19         300  2.43e+13  2.21e+13  1.33e+12  5.24e+14
    -1.00e+20         300  2.43e+13  4.59e+13  1.33e+12  5.23e+14
    -3.00e+20         300  2.43e+13  8.62e+13  1.33e+12  5.20e+14
Calculating conductivity, Seebeck, and electronic thermal conductivity
  └── time: 0.2206 s
Calculating overall mobility
  └── time: 0.1894 s
Average conductivity (σ), Seebeck (S) and mobility (μ) results:
  conc [cm⁻³]    temp [K]    σ [S/m]    S [µV/K]    μ [cm²/Vs]
-------------  ----------  ---------  ----------  ------------
    -1.00e+15         300   1.85e-01   -9.84e+02          11.0
    -3.00e+17         300   5.15e+01   -5.11e+02          10.7
    -1.00e+18         300   1.68e+02   -4.09e+02          10.5
    -3.00e+18         300   4.84e+02   -3.19e+02          10.1
    -1.00e+19         300   1.50e+03   -2.25e+02           9.3
    -3.00e+19         300   4.03e+03   -1.49e+02           8.4
    -1.00e+20         300   1.13e+04   -7.53e+01           7.0
    -3.00e+20         300   2.33e+04   -1.98e+01           4.8
```

Without the dopants' scattering, the mobility that it returned for the pure crystal is, in cm²/(V s):

```
   14.24     0.22     0.97
    0.22    13.15     0.28
    0.97     0.28     5.61
```

Its mean is 11.0, and a coarser mesh of 19×15×13 gives 12.4. By how much the mobility falls as each cause's rates rise, the scattering is 97% by polar optical phonons, 3% by sound waves' deformation of the bands and under 1% by sound waves' piezoelectric fields. With a mass of 0.696 mₑ the time between collisions is τ = μm/e = 4.4 fs. The thermal speed √(3kT/m) is 1.4 Å/fs, so the free path is 6.1 Å. That is only a few atomic spacings, so band transport is doubtful here. AMSET's two meshes together took 2549 s on 16 CPUs (AMD EPYC).

| Electrons per cm³ | Fermi level into the band (eV) | μ xx | μ yy | μ zz | Mean μ | Mean without the dopants' scattering |
| --- | --- | --- | --- | --- | --- | --- |
| 3×10¹⁷ | −0.098 | 13.9 | 12.8 | 5.45 | 10.7 | 11.0 |
| 10¹⁸ | −0.067 | 13.6 | 12.5 | 5.31 | 10.5 | 10.8 |
| 3×10¹⁸ | −0.037 | 13.1 | 12.0 | 5.08 | 10.1 | 10.6 |
| 10¹⁹ | −0.002 | 12.3 | 11.1 | 4.61 | 9.34 | 9.84 |
| 3×10¹⁹ | +0.037 | 11.4 | 9.96 | 3.85 | 8.39 | 8.83 |
| 10²⁰ | +0.098 | 10.4 | 8.32 | 2.42 | 7.03 | 7.49 |
| 3×10²⁰ | +0.186 | 8.50 | 5.25 | 0.784 | 4.84 | 5.30 |

For electrons at 600 K the rates were summed on a 21×17×13 mesh. Its first doping is so light that it stands for the pure crystal, and a negative one means electrons. AMSET printed:

```
Average conductivity (σ), Seebeck (S) and mobility (μ) results:
  conc [cm⁻³]    temp [K]    σ [S/m]    S [µV/K]    μ [cm²/Vs]
-------------  ----------  ---------  ----------  ------------
    -1.00e+15         600   7.30e-02   -1.03e+03           3.6
    -3.00e+17         600   1.73e+01   -6.09e+02           3.6
    -1.00e+18         600   5.72e+01   -5.06e+02           3.6
    -3.00e+18         600   1.69e+02   -4.12e+02           3.5
    -1.00e+19         600   5.49e+02   -3.10e+02           3.4
    -3.00e+19         600   1.55e+03   -2.20e+02           3.2
    -1.00e+20         600   4.43e+03   -1.26e+02           2.8
    -3.00e+20         600   9.28e+03   -4.83e+01           1.9
```

Without the dopants' scattering, the mobility that it returned for the pure crystal is, in cm²/(V s):

```
    5.32    -0.02     0.30
   -0.02     4.14     0.13
    0.30     0.13     1.39
```

Its mean is 3.62, and a coarser mesh of 17×13×11 gives 3.80. By how much the mobility falls as each cause's rates rise, the scattering is 97% by polar optical phonons, 3% by sound waves' deformation of the bands and under 1% by sound waves' piezoelectric fields. With a mass of 0.844 mₑ the time between collisions is τ = μm/e = 1.7 fs. The thermal speed √(3kT/m) is 1.8 Å/fs, so the free path is 3.1 Å. That is only a few atomic spacings, so band transport is doubtful here. AMSET's two meshes together took 2212 s on 16 CPUs (AMD EPYC).

| Electrons per cm³ | Fermi level into the band (eV) | μ xx | μ yy | μ zz | Mean μ | Mean without the dopants' scattering |
| --- | --- | --- | --- | --- | --- | --- |
| 3×10¹⁷ | −0.261 | 5.29 | 4.11 | 1.37 | 3.59 | 3.61 |
| 10¹⁸ | −0.198 | 5.26 | 4.08 | 1.36 | 3.57 | 3.60 |
| 3×10¹⁸ | −0.141 | 5.21 | 4.04 | 1.33 | 3.53 | 3.58 |
| 10¹⁹ | −0.076 | 5.09 | 3.92 | 1.27 | 3.42 | 3.50 |
| 3×10¹⁹ | −0.014 | 4.87 | 3.67 | 1.13 | 3.22 | 3.32 |
| 10²⁰ | +0.067 | 4.40 | 3.09 | 0.801 | 2.76 | 2.86 |
| 3×10²⁰ | +0.166 | 3.44 | 1.97 | 0.378 | 1.93 | 2.02 |

For electrons at 900 K the rates were summed on a 17×13×11 mesh. Its first doping is so light that it stands for the pure crystal, and a negative one means electrons. AMSET printed:

```
Average conductivity (σ), Seebeck (S) and mobility (μ) results:
  conc [cm⁻³]    temp [K]    σ [S/m]    S [µV/K]    μ [cm²/Vs]
-------------  ----------  ---------  ----------  ------------
    -1.00e+15         900   4.45e-02   -1.01e+03           1.7
    -3.00e+17         900   8.05e+00   -6.59e+02           1.7
    -1.00e+18         900   2.67e+01   -5.56e+02           1.7
    -3.00e+18         900   7.95e+01   -4.61e+02           1.7
    -1.00e+19         900   2.60e+02   -3.59e+02           1.6
    -3.00e+19         900   7.45e+02   -2.66e+02           1.5
    -1.00e+20         900   2.18e+03   -1.68e+02           1.4
    -3.00e+20         900   4.78e+03   -8.80e+01           1.0
    -1.00e+21         900   6.81e+03   -4.14e+01           0.4
```

Without the dopants' scattering, the mobility that it returned for the pure crystal is, in cm²/(V s):

```
    2.68    -0.03     0.13
   -0.03     1.84     0.07
    0.13     0.07     0.53
```

Its mean is 1.68, and a coarser mesh of 13×11×9 gives 1.73. By how much the mobility falls as each cause's rates rise, the scattering is 96% by polar optical phonons, 4% by sound waves' deformation of the bands and under 1% by sound waves' piezoelectric fields. With a mass of 1.11 mₑ the time between collisions is τ = μm/e = 1.1 fs. The thermal speed √(3kT/m) is 1.9 Å/fs, so the free path is 2.0 Å. That is no more than an atomic spacing, so the Boltzmann equation has failed here, and the value shows only that the mobility is low. AMSET's two meshes together took 1843 s on 16 CPUs (AMD EPYC).

| Electrons per cm³ | Fermi level into the band (eV) | μ xx | μ yy | μ zz | Mean μ | Mean without the dopants' scattering |
| --- | --- | --- | --- | --- | --- | --- |
| 3×10¹⁷ | −0.452 | 2.67 | 1.83 | 0.525 | 1.67 | 1.68 |
| 10¹⁸ | −0.358 | 2.66 | 1.82 | 0.521 | 1.67 | 1.68 |
| 3×10¹⁸ | −0.273 | 2.64 | 1.81 | 0.515 | 1.65 | 1.67 |
| 10¹⁹ | −0.178 | 2.60 | 1.77 | 0.498 | 1.62 | 1.65 |
| 3×10¹⁹ | −0.089 | 2.51 | 1.68 | 0.461 | 1.55 | 1.58 |
| 10²⁰ | +0.017 | 2.27 | 1.44 | 0.366 | 1.36 | 1.40 |
| 3×10²⁰ | +0.132 | 1.78 | 0.980 | 0.223 | 0.994 | 1.03 |
| 10²¹ | +0.301 | 0.828 | 0.337 | 0.109 | 0.425 | 0.449 |

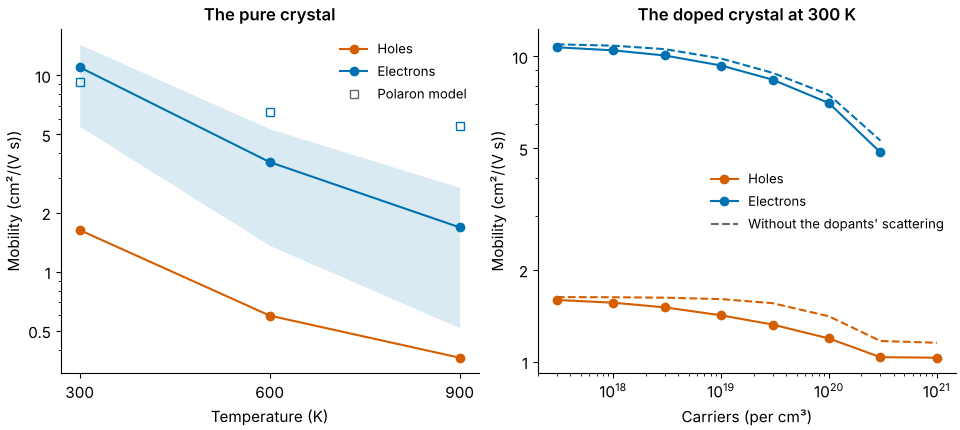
The mobility of holes and electrons in K2TlAgHg2Sb6O18 (F1), from the Boltzmann equation with calculated scattering rates. Lines are means over the three directions, and the shading on the left runs from the worst direction to the best. The holes have no shading, as their mass is over 3 along two axes. Open squares are the polaron model's values, which count polar phonons alone and keep the mass at 300 K. On the right each carrier comes from one singly charged dopant. The free path is too short for the Boltzmann equation for holes at 300, 600 and 900 K, and for electrons at 900 K.

### Rates of scattering

A carrier can emit a polar phonon only once it has that much energy, so that rate steps up there. Dopants scatter slow carriers most.

At 300 K AMSET returned these rates for holes, per ps, averaged over the states in each range of energy. The dopants' are for 10¹⁹ per cm³.

| Energy from the edge (eV) | States | Deformation | Dopants | Piezoelectric | Polar phonons |
| --- | --- | --- | --- | --- | --- |
| 0.006 | 244 | 25.7 | 116 | 9.15 | 278 |
| 0.014 | 316 | 33.2 | 82.5 | 7.33 | 236 |
| 0.024 | 270 | 28.1 | 51.0 | 4.84 | 211 |
| 0.034 | 236 | 20.9 | 22.8 | 2.61 | 1130 |
| 0.044 | 164 | 16.7 | 9.72 | 1.64 | 1440 |
| 0.053 | 136 | 14.7 | 5.50 | 1.20 | 1220 |
| 0.064 | 148 | 13.3 | 3.94 | 0.963 | 939 |
| 0.072 | 150 | 12.3 | 3.29 | 0.846 | 821 |
| 0.082 | 136 | 11.4 | 2.53 | 0.705 | 742 |
| 0.092 | 94 | 10.8 | 1.78 | 0.582 | 672 |
| 0.102 | 114 | 10.5 | 1.57 | 0.539 | 635 |
| 0.112 | 130 | 10.1 | 1.53 | 0.518 | 613 |
| 0.121 | 130 | 9.73 | 1.40 | 0.470 | 594 |
| 0.131 | 106 | 9.41 | 1.15 | 0.421 | 578 |
| 0.141 | 82 | 9.10 | 1.03 | 0.401 | 562 |
| 0.150 | 108 | 8.81 | 0.985 | 0.391 | 550 |
| 0.161 | 110 | 8.77 | 0.960 | 0.366 | 543 |
| 0.169 | 128 | 8.60 | 1.02 | 0.373 | 539 |
| 0.179 | 112 | 8.46 | 1.05 | 0.377 | 537 |
| 0.189 | 92 | 8.31 | 0.914 | 0.375 | 534 |
| 0.199 | 98 | 8.63 | 0.963 | 0.379 | 535 |
| 0.208 | 114 | 8.93 | 1.09 | 0.402 | 539 |
| 0.218 | 124 | 9.11 | 1.27 | 0.438 | 545 |
| 0.228 | 110 | 9.26 | 1.48 | 0.472 | 554 |

At 300 K AMSET returned these rates for electrons, per ps, averaged over the states in each range of energy. The dopants' are for 10¹⁹ per cm³.

| Energy from the edge (eV) | States | Deformation | Dopants | Piezoelectric | Polar phonons |
| --- | --- | --- | --- | --- | --- |
| 0.006 | 7 | 2.10 | 35.3 | 1.93 | 128 |
| 0.016 | 18 | 3.57 | 29.4 | 1.36 | 120 |
| 0.021 | 8 | 3.62 | 23.1 | 0.921 | 118 |
| 0.035 | 28 | 5.28 | 15.6 | 0.806 | 204 |
| 0.042 | 24 | 5.35 | 12.7 | 0.672 | 280 |
| 0.052 | 24 | 5.67 | 10.6 | 0.585 | 286 |
| 0.064 | 34 | 6.35 | 8.24 | 0.528 | 306 |
| 0.073 | 36 | 6.77 | 7.30 | 0.491 | 318 |
| 0.083 | 40 | 6.91 | 6.46 | 0.449 | 313 |
| 0.091 | 40 | 7.10 | 5.93 | 0.423 | 315 |
| 0.102 | 46 | 7.52 | 5.45 | 0.420 | 328 |
| 0.112 | 46 | 8.40 | 5.31 | 0.428 | 330 |
| 0.122 | 60 | 9.66 | 5.91 | 0.453 | 333 |
| 0.132 | 62 | 10.9 | 9.70 | 0.602 | 328 |
| 0.141 | 64 | 12.9 | 12.1 | 0.830 | 324 |
| 0.150 | 90 | 12.6 | 9.58 | 0.676 | 344 |
| 0.159 | 62 | 12.6 | 6.82 | 0.574 | 366 |
| 0.170 | 88 | 12.8 | 5.85 | 0.501 | 418 |
| 0.179 | 90 | 12.6 | 4.69 | 0.442 | 398 |
| 0.190 | 68 | 12.5 | 4.49 | 0.434 | 395 |
| 0.200 | 82 | 12.6 | 3.75 | 0.396 | 385 |
| 0.208 | 90 | 13.4 | 3.53 | 0.401 | 388 |
| 0.218 | 120 | 13.4 | 3.44 | 0.388 | 391 |
| 0.228 | 80 | 14.4 | 3.27 | 0.410 | 395 |

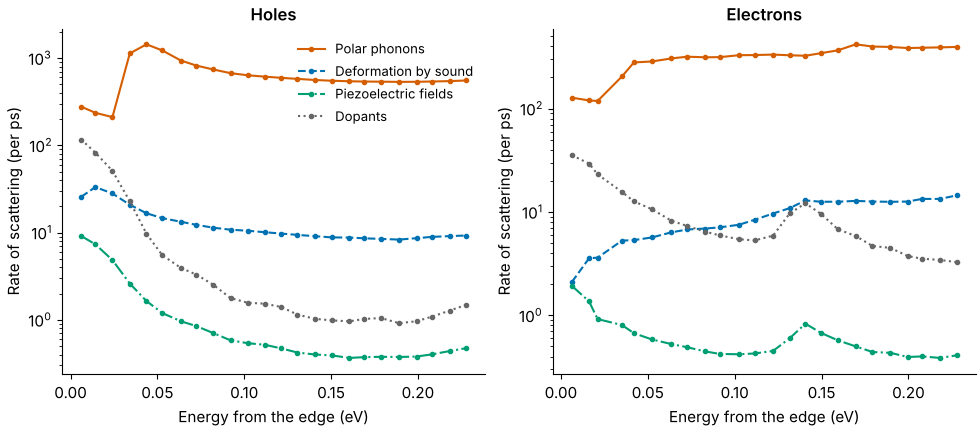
The rates at which holes and electrons in K2TlAgHg2Sb6O18 (F1) are scattered at 300 K, by cause, averaged over the states at each energy. The dopants' rate is for the doping that the table gives.

### The undoped crystal, and its dopants

A band holds carriers as N = 2(m kT/2πħ²)^(3/2) levels at its edge would, with m the density-of-states mass above. Heat then excites nᵢ = √(N_c N_v) exp(−E_g/2kT) of each kind. The gap is 1.626 + 1.484 = 3.110 eV, with the correction from the dielectric-dependent hybrid of r²SCAN, and is kept at its value for atoms at rest. The conductivity is nᵢe times the sum of the two mobilities. Hybrids differ in how much exact exchange they mix in, and so in the gap. In the calculation of this polymorph's optics, HSE06 widens it by 2.235 − 1.592 = 0.643 eV. That would multiply nᵢ at 300 K by exp((1.484 − 0.643) eV/2kT), which is about 1.2×10⁷, and shows how uncertain nᵢ is.

| T (K) | N_c (per cm³) | N_v (per cm³) | E_g/2kT | nᵢ (per cm³) | Fermi level above the valence top (eV) | Conductivity (S/cm) |
| --- | --- | --- | --- | --- | --- | --- |
| 300 | 1.51×10¹⁹ | 2.50×10²⁰ | 60.16 | 4.60×10⁻⁷ | 1.591 | 9.31×10⁻²⁵ |
| 600 | 4.95×10¹⁹ | 4.34×10²⁰ | 30.08 | 1.27×10⁷ | 1.611 | 8.56×10⁻¹² |
| 900 | 1.07×10²⁰ | 5.89×10²⁰ | 20.05 | 4.91×10¹¹ | 1.621 | 1.61×10⁻⁷ |

A singly charged acceptor that kept the band's shape would hold one of its holes as a hydrogen atom does. With the mean static permittivity of 18.08, it is bound by 13.606 eV × 2.32/18.08² = 96.5 meV, at a radius of 0.529 Å × 18.08/2.32 = 4.1 Å. That is under 5 Å, too small for this picture, so the real level depends on the dopant and is likely to be deep.

A singly charged donor that kept the band's shape would hold one of its electrons as a hydrogen atom does. With the mean static permittivity of 18.08, it is bound by 13.606 eV × 0.696/18.08² = 29.0 meV, at a radius of 0.529 Å × 18.08/0.696 = 14 Å.

Doping fills the band, which moves the absorption edge up once the Fermi level is inside it, and the free carriers reflect light below their plasma energy ħ√((σ/τ)/(ε_vac ε∞)), where ε_vac is the vacuum's permittivity. Carriers with a mass over 3 are left out. With a mean ε∞ of 4.45, at 300 K:

| Carriers | Per cm³ | Fermi level into the band (eV) | Mean σ/τ (10¹⁶ S/(m s)) | Plasma energy (eV) |
| --- | --- | --- | --- | --- |
| holes | 10¹⁸ | −0.143 | 1.22 | 0.0116 |
| holes | 10¹⁹ | −0.083 | 12.1 | 0.0365 |
| holes | 10²⁰ | −0.018 | 120 | 0.115 |
| holes | 10²¹ | +0.148 | 873 | 0.310 |
| electrons | 10¹⁸ | −0.070 | 4.05 | 0.0211 |
| electrons | 10¹⁹ | −0.005 | 40.0 | 0.0663 |
| electrons | 10²⁰ | +0.096 | 356 | 0.198 |
| electrons | 10²¹ | +0.336 | 1050 | 0.339 |

### The Hall effect

With one kind of carrier alone, a Hall measurement gives n/r in place of the carriers' density n. With one time between collisions, the factor r is 1 for a single parabolic band, and departs from it where bands are warped or where light and heavy carriers conduct together. The sums were taken on a mesh of 75×55×45. For each carrier, S is the sum of v²(−∂f/∂E) along an axis, in 1/mₑ, and A is that of the slopes times the band's curvature in the plane of two axes, in 1/mₑ². For a field along axis 3, r₃ = A₁₂/(S₁S₂), and likewise for the others. None is given where the carriers would have to move along an axis with a mass over 3, since they would hop. A time that changes with energy would raise r. The fit and these sums took 6 s on 16 CPUs (AMD EPYC).

For electrons, axes 1, 2 and 3 lie along (−0.99, 0.14, −0.10), (0.14, 0.99, 0.05) and [−1 −1 −2].

| T (K) | Per cm³ | S₁ | S₂ | S₃ | A₂₃ | A₁₃ | A₁₂ | r₁ | r₂ | r₃ |
| --- | --- | --- | --- | --- | --- | --- | --- | --- | --- | --- |
| 300 | 10¹⁷ | 1.909 | 1.717 | 0.6873 | 1.212 | 1.312 | 3.285 | 1.03 | 1.00 | 1.00 |
| 300 | 10¹⁹ | 1.900 | 1.695 | 0.6622 | 1.158 | 1.257 | 3.229 | 1.03 | 1.00 | 1.00 |
| 300 | 10²⁰ | 1.853 | 1.493 | 0.4425 | 0.7303 | 0.8126 | 2.791 | 1.11 | 0.99 | 1.01 |
| 600 | 10¹⁷ | 1.754 | 1.366 | 0.4332 | 0.7109 | 0.7824 | 2.537 | 1.20 | 1.03 | 1.06 |
| 600 | 10¹⁹ | 1.744 | 1.345 | 0.4180 | 0.6810 | 0.7507 | 2.492 | 1.21 | 1.03 | 1.06 |
| 600 | 10²⁰ | 1.656 | 1.161 | 0.3031 | 0.4575 | 0.5114 | 2.108 | 1.30 | 1.03 | 1.10 |
| 900 | 10¹⁷ | 1.448 | 0.9808 | 0.2793 | 0.4064 | 0.4494 | 1.758 | 1.48 | 1.13 | 1.24 |
| 900 | 10¹⁹ | 1.438 | 0.9659 | 0.2724 | 0.3928 | 0.4346 | 1.727 | 1.49 | 1.13 | 1.25 |
| 900 | 10²⁰ | 1.344 | 0.8411 | 0.2205 | 0.2903 | 0.3228 | 1.474 | 1.57 | 1.11 | 1.31 |

### Limits

A mass's error bar is its largest change when a tenth of the k-points is left out of the fit. An error bar on a value with calculated scattering is its change on a coarser mesh. That covers the sampling alone, and not the functional or the model. The holes' coupling to polar phonons is α = 5.7, and AMSET's rates are only of the first order in it, so their mobility from the Boltzmann equation is rough. The electrons' coupling to polar phonons is α = 3.1, and AMSET's rates are only of the first order in it, so their mobility from the Boltzmann equation is rough. Along [0 1 0] and [1 1 2] the holes' mass is over 3, so their motion that way would be by hopping, and band transport's values along it aren't to be believed. At 300, 600 and 900 K the holes' free path is no more than an atomic spacing, so the Boltzmann equation fails there, with all that rests on it. At 900 K the electrons' free path is no more than an atomic spacing, so the Boltzmann equation fails there, with all that rests on it. Spin–orbit coupling is left out of F1-1, though heavy elements make up much of a band edge in the run that relaxed the cell, so that side's mass is uncertain. Scattering by optical phonons' short-range forces, by other defects and by grain boundaries is left out, which makes a mobility too high. AMSET counts each collision with a polar phonon in full, though most only deflect a carrier slightly, which makes it too low. These mobilities are of carriers that stay in their bands. One that traps itself on a site hops in every direction, and its band's mobility then doesn't apply. AMSET can't tell whether that happens. Whether the crystal can be doped is a question for its defects.

Further known sources of error: the electrons' incomplete convergence.

## The gap against temperature of K2TlAgHg2Sb6O18 in polymorph F1

Structure: F1-1 (P1), 60 atoms, which stands for 70% of the polymorph's weight at 300 K; these results are for that ordering alone

Atoms move even at 0 K, and that moves the band edges. The shift is found here by freezing the motion. In a supercell every phonon is given its root mean square amplitude at a temperature, with a random sign, and DFT gives the levels of that one arrangement. Each pattern of signs is calculated forward and reversed, which cancels every term that is odd in the displacements, and several patterns show how much is left of the cross terms between modes. The same signs serve at every temperature. Freezing the atoms is sound between levels that lie far more than a phonon's energy apart, and is rough for closer ones.

The levels are from VASP with r²SCAN+rVV10 at a cutoff of 500 eV. The density is summed at the one wave vector (¼, ¼, ¼) of the supercell, which can split degenerate levels a little, and the wave vectors of the band edges are added with no weight. The weighted point alone sets the Fermi level, so the occupations that VASP prints at the others mean nothing, and the edges are found by counting bands. Only differences from the same supercell at rest are used. A single edge's shift is measured from the cell's mean electrostatic potential, and only the gap's is free of that reference.

### The supercells and their phonons

A displaced supercell samples only the phonons whose waves fit it, so it should be wide in every direction. Among the multiples of the cell of its size, the roundest was taken, and a smaller one to show how much the size matters.

| Supercell | Atoms | Rows, in the cell's vectors | Lengths (Å) | Volume (Å³) |
| --- | --- | --- | --- | --- |
| Main | 120 | 1 1 0; 1 0 1; 1 −1 0 | 12.73, 12.75, 12.75 | 1692 |
| Small | 60 | 1 0 0; 0 1 0; 1 1 1 | 7.38, 10.38, 12.74 | 846 |

The phonons come from PET-MAD, a potential learned from r²SCAN, which is the one meant here unless another is named, by displacements of 0.02 Å at DFT's lattice. Its atoms were first relaxed, and moved by at most 0.137 Å. The modes are then laid on DFT's own positions. All of that took 189 s of wall time on 16 virtual x86-64 CPUs (AMD EPYC), loading included. The main supercell has 357 modes besides the translations, all real. Their frequencies in THz are:

```
0.74 0.80 0.80 0.84 0.85 0.91 0.95 0.99 1.01 1.07 1.08 1.14 1.15 1.15 1.22 1.25
1.26 1.36 1.37 1.42 1.46 1.48 1.50 1.54 1.61 1.65 1.69 1.73 1.75 1.88 1.90 1.97
2.10 2.14 2.25 2.25 2.28 2.29 2.34 2.38 2.38 2.61 2.62 2.62 2.69 2.71 2.75 2.77
2.88 2.88 2.94 3.00 3.01 3.06 3.12 3.18 3.26 3.28 3.33 3.38 3.41 3.50 3.54 3.56
3.64 3.65 3.75 3.82 3.84 3.85 4.02 4.02 4.08 4.11 4.15 4.17 4.20 4.27 4.28 4.34
4.41 4.45 4.49 4.52 4.53 4.63 4.63 4.70 4.75 4.77 4.83 4.85 4.92 4.94 4.95 4.98
5.04 5.08 5.09 5.15 5.22 5.23 5.26 5.26 5.31 5.41 5.42 5.43 5.45 5.50 5.55 5.60
5.62 5.63 5.65 5.68 5.75 5.75 5.80 5.87 5.89 5.93 5.96 5.98 5.98 6.04 6.12 6.14
6.19 6.25 6.28 6.30 6.33 6.37 6.39 6.39 6.42 6.43 6.54 6.55 6.60 6.63 6.70 6.72
6.76 6.76 6.87 7.02 7.03 7.14 7.19 7.23 7.26 7.31 7.34 7.38 7.45 7.50 7.53 7.57
7.60 7.65 7.67 7.81 7.83 7.84 7.90 7.90 7.99 8.07 8.11 8.12 8.13 8.20 8.22 8.29
8.30 8.40 8.44 8.45 8.45 8.46 8.50 8.51 8.54 8.62 8.73 8.75 8.86 8.93 8.94 9.03
9.05 9.09 9.15 9.16 9.21 9.21 9.30 9.38 9.51 9.63 9.67 9.75 9.84 9.85 9.88 9.92
10.00 10.20 10.31 10.37 10.42 10.43 10.47 11.25 11.31 11.33 11.43 11.55 11.59 11.67 11.69 11.73
11.79 11.80 11.85 11.85 11.87 11.94 11.98 12.03 12.05 12.06 12.08 12.12 12.19 12.19 12.22 12.24
12.32 12.34 12.37 12.40 12.43 12.45 12.57 12.58 12.62 12.63 12.67 12.82 12.84 12.84 12.85 12.88
13.01 13.10 13.11 13.24 13.30 13.35 13.39 13.47 13.51 13.59 13.81 13.85 13.93 14.26 14.29 14.33
14.35 14.40 14.49 14.49 14.51 14.55 14.60 14.64 14.68 14.70 14.71 14.82 14.88 16.98 17.18 17.20
17.43 17.50 17.60 17.64 17.82 18.02 18.24 18.27 18.40 18.57 18.76 18.91 19.01 19.13 19.28 19.36
19.59 19.64 19.73 19.89 19.90 19.93 19.95 20.03 20.11 20.21 20.25 20.44 20.50 20.52 20.59 20.84
20.89 20.90 20.97 21.01 21.12 21.25 21.34 21.59 21.60 21.95 22.02 22.06 22.08 22.23 22.27 23.18
23.18 23.31 23.36 23.60 23.72 23.76 23.85 23.93 24.06 24.08 24.14 24.15 24.24 24.30 24.36 24.59
24.60 24.68 24.71 24.95 25.13
```

A mode of angular frequency ω has the mean square amplitude σ² = (ħ/2ω) coth(ħω/2kT), in coordinates weighted by the square root of the mass. Summed over the modes, that gives each element's root mean square displacement along one axis, in pm:

| T (K) | O | K | Ag | Sb | Hg | Tl |
| --- | --- | --- | --- | --- | --- | --- |
| 0 | 5.7 | 6.1 | 4.8 | 2.7 | 4.0 | 4.0 |
| 75 | 5.9 | 8.0 | 7.0 | 3.1 | 6.8 | 6.5 |
| 150 | 6.7 | 10.5 | 9.6 | 3.8 | 9.4 | 9.0 |
| 300 | 8.4 | 14.5 | 13.5 | 5.1 | 13.2 | 12.6 |
| 600 | 11.4 | 20.4 | 19.0 | 7.0 | 18.7 | 17.8 |

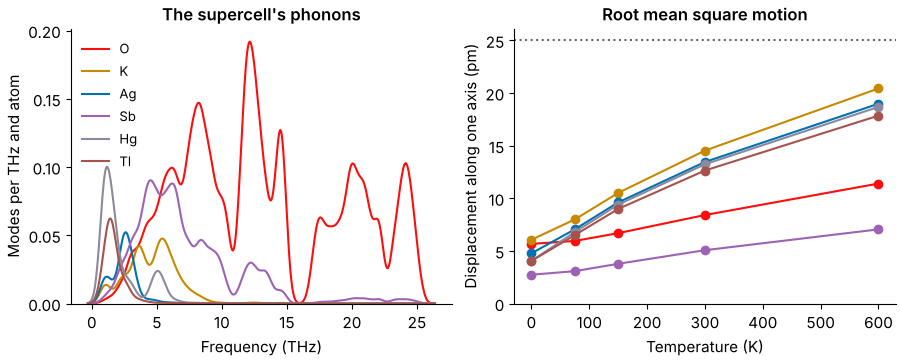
The phonons from which the supercell of 120 atoms is displaced, divided among the elements by their shares of each mode's kinetic energy (left), and each element's harmonic motion (right). Temperatures at which any element passes the dotted line aren't used.

Harmonic motion is taken as a guide only up to 25 pm, and the supercells are displaced as at 0, 300 and 600 K.

### The main supercell, of 120 atoms

At rest its 1160 electrons fill 580 bands. VASP's settings, its cycles and its levels round the gap were:

```
ENCUT = 500
EDIFF = 3.6e-05
NBANDS = 688
ISMEAR = 0
SIGMA = 0.02
METAGGA = R2SCAN
LUSE_VDW = True
BPARAM = 11.95
CPARAM = 0.0093
ISYM = -1
```

```
       N       E                     dE             d eps       ncg     rms          rms(c)
DAV:   1    -0.194072595353E+04   -0.19407E+04   -0.62584E+01  7380   0.715E+01    0.143E+01
DAV:   2    -0.193826723386E+04    0.24587E+01   -0.10532E+01  7560   0.313E+01    0.560E+00
DAV:   3    -0.193805573960E+04    0.21149E+00   -0.34937E+00  8100   0.182E+01    0.220E+00
DAV:   4    -0.193810641162E+04   -0.50672E-01   -0.10572E+00  7770   0.693E+00    0.200E+00
DAV:   5    -0.193811850855E+04   -0.12097E-01   -0.25120E-01  8265   0.318E+00    0.146E+00
DAV:   6    -0.193811248207E+04    0.60265E-02   -0.69958E-02  7605   0.268E+00    0.570E-01
DAV:   7    -0.193811439252E+04   -0.19104E-02   -0.35328E-02  8130   0.113E+00    0.360E-01
DAV:   8    -0.193811546467E+04   -0.10722E-02   -0.15981E-02  7545   0.936E-01    0.285E-01
DAV:   9    -0.193811574440E+04   -0.27973E-03   -0.35778E-03  7875   0.418E-01    0.211E-01
DAV:  10    -0.193811567065E+04    0.73749E-04   -0.90994E-04  6465   0.298E-01    0.427E-02
DAV:  11    -0.193811570782E+04   -0.37172E-04   -0.52919E-04  6345   0.150E-01    0.285E-02
DAV:  12    -0.193811570775E+04    0.79308E-07   -0.82309E-05  3510   0.822E-02
   1 F= -.19381157E+04 E0= -.19381157E+04  d E =0.000000E+00
```

```
 k-point     2 :      -0.1667    0.0000    0.1667
  band No.  band energies     occupation
    575       3.5766      2.00000
    576       3.6600      2.00000
    577       3.7505      2.00000
    578       3.8907      2.00000
    579       3.9657      2.00000
    580       4.3477      2.00000
    581       6.0593      0.00000
    582       6.3443      0.00000
    583       6.4022      0.00000
    584       6.7300      0.00000
    585       6.9773      0.00000
    586       7.2599      0.00000
 k-point     3 :       0.0000    0.0000    0.0000
  band No.  band energies     occupation
    575       3.5728      2.00000
    576       3.6620      2.00000
    577       3.8005      2.00000
    578       3.9052      2.00000
    579       3.9056      2.00000
    580       4.3475      2.00000
    581       5.9804      0.00000
    582       6.3170      0.00000
    583       6.4438      0.00000
    584       6.7045      0.00000
    585       6.9918      0.00000
    586       7.2844      0.00000
```

In the supercell's zone the valence edge lies at (−0.167, 0, 0.167), and the conduction edge at Γ. The gap at rest is 5.9804 − 4.3477 = 1.6327 eV, the energy is −1938.1157 eV, and the root mean square force 0.007 eV/Å.

Vibrations mix levels that are closer than a phonon's energy, which here reaches 104 meV. So each edge is followed as the mean of a group of levels, cut off at the widest spacing that starts within 100 meV of the edge and ends beyond 35 meV. That is one level for the valence edge, at 4.3477 eV, and one level for the conduction edge, at 5.9804 eV. Their separation at rest is 1.6327 eV, and its change is taken as the gap's shift.

#### Main supercell at 0 K

Pattern 1, forward: 16 cycles, energy −1934.3453 eV, root mean square force 0.705 eV/Å.

```
 k-point     2 :      -0.1667    0.0000    0.1667
  band No.  band energies     occupation
    575       3.6451      2.00000
    576       3.6607      2.00000
    577       3.8055      2.00000
    578       3.9153      2.00000
    579       4.0174      2.00000
    580       4.3966      2.00000
    581       6.0242      0.00000
    582       6.3028      0.00000
    583       6.4687      0.00000
    584       6.7999      0.00000
    585       7.0523      0.00000
    586       7.2190      0.00000
 k-point     3 :       0.0000    0.0000    0.0000
  band No.  band energies     occupation
    575       3.6474      2.00000
    576       3.6717      2.00000
    577       3.8310      2.00000
    578       3.9134      2.00000
    579       3.9911      2.00000
    580       4.3961      2.00000
    581       5.9461      0.00000
    582       6.2891      0.00000
    583       6.4988      0.00000
    584       6.7831      0.00000
    585       7.1027      0.00000
    586       7.2336      0.00000
```

Pattern 1, reversed: 12 cycles, energy −1934.3913 eV, root mean square force 0.699 eV/Å.

```
 k-point     2 :      -0.1667    0.0000    0.1667
  band No.  band energies     occupation
    575       3.6498      2.00000
    576       3.6644      2.00000
    577       3.7772      2.00000
    578       3.9002      2.00000
    579       3.9786      2.00000
    580       4.3366      2.00000
    581       5.9975      0.00000
    582       6.2720      0.00000
    583       6.4119      0.00000
    584       6.6644      0.00000
    585       6.8383      0.00000
    586       7.1779      0.00000
 k-point     3 :       0.0000    0.0000    0.0000
  band No.  band energies     occupation
    575       3.6541      2.00000
    576       3.6634      2.00000
    577       3.8162      2.00000
    578       3.9044      2.00000
    579       3.9340      2.00000
    580       4.3349      2.00000
    581       5.9273      0.00000
    582       6.2634      0.00000
    583       6.4318      0.00000
    584       6.6334      0.00000
    585       6.8481      0.00000
    586       7.2132      0.00000
```

Pattern 2, forward: 12 cycles, energy −1934.3348 eV, root mean square force 0.756 eV/Å.

```
 k-point     2 :      -0.1667    0.0000    0.1667
  band No.  band energies     occupation
    575       3.6669      2.00000
    576       3.7157      2.00000
    577       3.8412      2.00000
    578       4.0103      2.00000
    579       4.0679      2.00000
    580       4.4551      2.00000
    581       6.0128      0.00000
    582       6.4127      0.00000
    583       6.4576      0.00000
    584       6.7949      0.00000
    585       7.0303      0.00000
    586       7.1688      0.00000
 k-point     3 :       0.0000    0.0000    0.0000
  band No.  band energies     occupation
    575       3.6565      2.00000
    576       3.7211      2.00000
    577       3.8788      2.00000
    578       3.9738      2.00000
    579       4.0687      2.00000
    580       4.4544      2.00000
    581       5.9390      0.00000
    582       6.3905      0.00000
    583       6.4922      0.00000
    584       6.7756      0.00000
    585       7.0719      0.00000
    586       7.1538      0.00000
```

Pattern 2, reversed: 14 cycles, energy −1934.3728 eV, root mean square force 0.737 eV/Å.

```
 k-point     2 :      -0.1667    0.0000    0.1667
  band No.  band energies     occupation
    575       3.6107      2.00000
    576       3.7245      2.00000
    577       3.7725      2.00000
    578       3.8763      2.00000
    579       3.9623      2.00000
    580       4.3002      2.00000
    581       6.0076      0.00000
    582       6.2655      0.00000
    583       6.3522      0.00000
    584       6.6691      0.00000
    585       6.8880      0.00000
    586       7.1815      0.00000
 k-point     3 :       0.0000    0.0000    0.0000
  band No.  band energies     occupation
    575       3.6495      2.00000
    576       3.7078      2.00000
    577       3.7836      2.00000
    578       3.8959      2.00000
    579       3.9270      2.00000
    580       4.2989      2.00000
    581       5.9333      0.00000
    582       6.2379      0.00000
    583       6.3969      0.00000
    584       6.6408      0.00000
    585       6.9019      0.00000
    586       7.2358      0.00000
```

Pattern 3, forward: 12 cycles, energy −1934.4036 eV, root mean square force 0.695 eV/Å.

```
 k-point     2 :      -0.1667    0.0000    0.1667
  band No.  band energies     occupation
    575       3.7792      2.00000
    576       3.8146      2.00000
    577       3.9005      2.00000
    578       3.9930      2.00000
    579       4.0730      2.00000
    580       4.4666      2.00000
    581       6.0326      0.00000
    582       6.3130      0.00000
    583       6.4481      0.00000
    584       6.7294      0.00000
    585       6.9733      0.00000
    586       7.2423      0.00000
 k-point     3 :       0.0000    0.0000    0.0000
  band No.  band energies     occupation
    575       3.8066      2.00000
    576       3.8191      2.00000
    577       3.9030      2.00000
    578       3.9849      2.00000
    579       4.0453      2.00000
    580       4.4654      2.00000
    581       5.9650      0.00000
    582       6.3002      0.00000
    583       6.4720      0.00000
    584       6.7091      0.00000
    585       6.9868      0.00000
    586       7.3043      0.00000
```

Pattern 3, reversed: 16 cycles, energy −1934.3056 eV, root mean square force 0.752 eV/Å.

```
 k-point     2 :      -0.1667    0.0000    0.1667
  band No.  band energies     occupation
    575       3.7025      2.00000
    576       3.7208      2.00000
    577       3.8267      2.00000
    578       3.9038      2.00000
    579       4.0007      2.00000
    580       4.3292      2.00000
    581       5.9883      0.00000
    582       6.2834      0.00000
    583       6.4231      0.00000
    584       6.7119      0.00000
    585       6.9887      0.00000
    586       7.1284      0.00000
 k-point     3 :       0.0000    0.0000    0.0000
  band No.  band energies     occupation
    575       3.6992      2.00000
    576       3.7265      2.00000
    577       3.8440      2.00000
    578       3.8755      2.00000
    579       4.0113      2.00000
    580       4.3263      2.00000
    581       5.9130      0.00000
    582       6.2715      0.00000
    583       6.4525      0.00000
    584       6.6848      0.00000
    585       7.0148      0.00000
    586       7.1277      0.00000
```

| Pattern | Separation, forward (eV) | Reversed (eV) | Their mean (eV) | Less that at rest (meV) | Valence edge's shift (meV) | Conduction edge's shift (meV) |
| --- | --- | --- | --- | --- | --- | --- |
| 1 | 1.5495 | 1.5907 | 1.5701 | −62.6 | +18.9 | −43.7 |
| 2 | 1.4839 | 1.6331 | 1.5585 | −74.2 | +30.0 | −44.3 |
| 3 | 1.4984 | 1.5838 | 1.5411 | −91.6 | +50.2 | −41.4 |

The mean shift of the gap is −76.1 meV, with a standard error of 8.4 meV over the 3 patterns.

#### Main supercell at 300 K

Pattern 1, forward: 16 cycles, energy −1931.9599 eV, root mean square force 0.792 eV/Å.

```
 k-point     2 :      -0.1667    0.0000    0.1667
  band No.  band energies     occupation
    575       3.6860      2.00000
    576       3.7381      2.00000
    577       3.8483      2.00000
    578       3.9397      2.00000
    579       4.0713      2.00000
    580       4.4435      1.92896
    581       5.9967      0.00000
    582       6.1831      0.00000
    583       6.4981      0.00000
    584       6.8065      0.00000
    585       7.0495      0.00000
    586       7.1975      0.00000
 k-point     3 :       0.0000    0.0000    0.0000
  band No.  band energies     occupation
    575       3.6832      2.00000
    576       3.7515      2.00000
    577       3.8548      2.00000
    578       3.9446      2.00000
    579       4.0515      2.00000
    580       4.4436      1.92878
    581       5.9196      0.00000
    582       6.1835      0.00000
    583       6.5127      0.00000
    584       6.7950      0.00000
    585       7.1146      0.00000
    586       7.1906      0.00000
```

Pattern 1, reversed: 13 cycles, energy −1932.2438 eV, root mean square force 0.771 eV/Å.

```
 k-point     2 :      -0.1667    0.0000    0.1667
  band No.  band energies     occupation
    575       3.6413      2.00000
    576       3.7460      2.00000
    577       3.8495      2.00000
    578       3.9604      2.00000
    579       4.0533      2.00000
    580       4.3748      2.00000
    581       5.9859      0.00000
    582       6.2482      0.00000
    583       6.4506      0.00000
    584       6.6999      0.00000
    585       6.8012      0.00000
    586       7.1257      0.00000
 k-point     3 :       0.0000    0.0000    0.0000
  band No.  band energies     occupation
    575       3.6446      2.00000
    576       3.7553      2.00000
    577       3.8623      2.00000
    578       3.9546      2.00000
    579       4.0330      2.00000
    580       4.3730      2.00000
    581       5.9201      0.00000
    582       6.2489      0.00000
    583       6.4529      0.00000
    584       6.6833      0.00000
    585       6.8078      0.00000
    586       7.1352      0.00000
```

Pattern 2, forward: 12 cycles, energy −1931.9810 eV, root mean square force 0.848 eV/Å.

```
 k-point     2 :      -0.1667    0.0000    0.1667
  band No.  band energies     occupation
    575       3.7557      2.00000
    576       3.8444      2.00000
    577       3.9143      2.00000
    578       4.0989      2.00000
    579       4.1775      2.00000
    580       4.5207      1.87666
    581       5.9875      0.00000
    582       6.4412      0.00000
    583       6.4905      0.00000
    584       6.8417      0.00000
    585       7.0215      0.00000
    586       7.1541      0.00000
 k-point     3 :       0.0000    0.0000    0.0000
  band No.  band energies     occupation
    575       3.7498      2.00000
    576       3.8650      2.00000
    577       3.9155      2.00000
    578       4.0701      2.00000
    579       4.1914      2.00000
    580       4.5199      1.88914
    581       5.9133      0.00000
    582       6.4406      0.00000
    583       6.5105      0.00000
    584       6.8235      0.00000
    585       7.0645      0.00000
    586       7.1400      0.00000
```

Pattern 2, reversed: 26 cycles, energy −1932.0195 eV, root mean square force 0.837 eV/Å.

```
 k-point     2 :      -0.1667    0.0000    0.1667
  band No.  band energies     occupation
    575       3.6920      2.00000
    576       3.7615      2.00000
    577       3.8490      2.00000
    578       3.9643      2.00000
    579       4.0679      2.00000
    580       4.3919      1.99862
    581       5.9932      0.00000
    582       6.2890      0.00000
    583       6.4150      0.00000
    584       6.6891      0.00000
    585       6.8401      0.00000
    586       7.1474      0.00000
 k-point     3 :       0.0000    0.0000    0.0000
  band No.  band energies     occupation
    575       3.7135      2.00000
    576       3.7453      2.00000
    577       3.8632      2.00000
    578       3.9766      2.00000
    579       4.0313      2.00000
    580       4.3941      1.99764
    581       5.9270      0.00000
    582       6.2660      0.00000
    583       6.4426      0.00000
    584       6.6710      0.00000
    585       6.8546      0.00000
    586       7.2015      0.00000
```

Pattern 3, forward: 12 cycles, energy −1931.8743 eV, root mean square force 0.778 eV/Å.

```
 k-point     2 :      -0.1667    0.0000    0.1667
  band No.  band energies     occupation
    575       3.8927      2.00000
    576       3.9395      2.00000
    577       4.0200      2.00000
    578       4.1087      2.00000
    579       4.1836      2.00000
    580       4.5136      0.02522
    581       6.0181      0.00000
    582       6.3090      0.00000
    583       6.4721      0.00000
    584       6.7700      0.00000
    585       6.9958      0.00000
    586       7.1932      0.00000
 k-point     3 :       0.0000    0.0000    0.0000
  band No.  band energies     occupation
    575       3.9016      2.00000
    576       3.9543      2.00000
    577       4.0376      2.00000
    578       4.0933      2.00000
    579       4.1574      2.00000
    580       4.5166      0.01453
    581       5.9544      0.00000
    582       6.3029      0.00000
    583       6.4902      0.00000
    584       6.7537      0.00000
    585       7.0185      0.00000
    586       7.2456      0.00000
```

Pattern 3, reversed: 34 cycles, energy −1932.1097 eV, root mean square force 0.833 eV/Å.

```
 k-point     2 :      -0.1667    0.0000    0.1667
  band No.  band energies     occupation
    575       3.7505      2.00000
    576       3.7893      2.00000
    577       3.9073      2.00000
    578       3.9419      2.00000
    579       4.0551      2.00000
    580       4.3358      2.00000
    581       5.9624      0.00000
    582       6.2762      0.00000
    583       6.4709      0.00000
    584       6.7544      0.00000
    585       6.9600      0.00000
    586       7.1031      0.00000
 k-point     3 :       0.0000    0.0000    0.0000
  band No.  band energies     occupation
    575       3.7568      2.00000
    576       3.7926      2.00000
    577       3.9080      2.00000
    578       3.9322      2.00000
    579       4.0659      2.00000
    580       4.3340      2.00000
    581       5.8901      0.00000
    582       6.2638      0.00000
    583       6.5041      0.00000
    584       6.7237      0.00000
    585       6.9843      0.00000
    586       7.1154      0.00000
```

| Pattern | Separation, forward (eV) | Reversed (eV) | Their mean (eV) | Less that at rest (meV) | Valence edge's shift (meV) | Conduction edge's shift (meV) |
| --- | --- | --- | --- | --- | --- | --- |
| 1 | 1.4761 | 1.5453 | 1.5107 | −122.0 | +61.5 | −60.6 |
| 2 | 1.3926 | 1.5351 | 1.4638 | −168.9 | +108.6 | −60.3 |
| 3 | 1.4408 | 1.5543 | 1.4975 | −135.2 | +77.0 | −58.2 |

The mean shift of the gap is −142.0 meV, with a standard error of 14.0 meV over the 3 patterns.

#### Main supercell at 600 K

Pattern 1, forward: 12 cycles, energy −1927.4241 eV, root mean square force 1.000 eV/Å.

```
 k-point     2 :      -0.1667    0.0000    0.1667
  band No.  band energies     occupation
    575       3.7675      2.00000
    576       3.8583      2.00000
    577       3.9216      2.00000
    578       3.9819      2.00000
    579       4.1468      2.00000
    580       4.4982      0.04021
    581       5.9521      0.00000
    582       6.1386      0.00000
    583       6.5049      0.00000
    584       6.8009      0.00000
    585       6.9987      0.00000
    586       7.1801      0.00000
 k-point     3 :       0.0000    0.0000    0.0000
  band No.  band energies     occupation
    575       3.7731      2.00000
    576       3.8714      2.00000
    577       3.9106      2.00000
    578       3.9879      2.00000
    579       4.1337      2.00000
    580       4.4988      0.03597
    581       5.8809      0.00000
    582       6.1421      0.00000
    583       6.5156      0.00000
    584       6.7992      0.00000
    585       7.0664      0.00000
    586       7.1749      0.00000
```

Pattern 1, reversed: 12 cycles, energy −1928.2520 eV, root mean square force 0.950 eV/Å.

```
 k-point     2 :      -0.1667    0.0000    0.1667
  band No.  band energies     occupation
    575       3.7243      2.00000
    576       3.8195      2.00000
    577       3.9248      2.00000
    578       4.0142      2.00000
    579       4.1585      2.00000
    580       4.4369      2.00000
    581       5.9588      0.00000
    582       6.2365      0.00000
    583       6.4324      0.00000
    584       6.6928      0.00000
    585       6.7626      0.00000
    586       7.0090      0.00000
 k-point     3 :       0.0000    0.0000    0.0000
  band No.  band energies     occupation
    575       3.7109      2.00000
    576       3.8313      2.00000
    577       3.9188      2.00000
    578       3.9986      2.00000
    579       4.1546      2.00000
    580       4.4353      2.00000
    581       5.8983      0.00000
    582       6.2430      0.00000
    583       6.4250      0.00000
    584       6.6981      0.00000
    585       6.7569      0.00000
    586       6.9988      0.00000
```

Pattern 2, forward: 13 cycles, energy −1927.5210 eV, root mean square force 1.074 eV/Å.

```
 k-point     2 :      -0.1667    0.0000    0.1667
  band No.  band energies     occupation
    575       3.8667      2.00000
    576       3.9493      2.00000
    577       4.0521      2.00000
    578       4.2432      2.00000
    579       4.3353      2.00000
    580       4.6371      2.00000
    581       5.9523      0.00000
    582       6.4499      0.00000
    583       6.5380      0.00000
    584       6.8777      0.00000
    585       6.9684      0.00000
    586       7.1483      0.00000
 k-point     3 :       0.0000    0.0000    0.0000
  band No.  band energies     occupation
    575       3.8814      2.00000
    576       3.9602      2.00000
    577       4.0207      2.00000
    578       4.2341      2.00000
    579       4.3526      2.00000
    580       4.6358      2.00000
    581       5.8836      0.00000
    582       6.4668      0.00000
    583       6.5412      0.00000
    584       6.8745      0.00000
    585       6.9976      0.00000
    586       7.1422      0.00000
```

Pattern 2, reversed: 12 cycles, energy −1927.4956 eV, root mean square force 1.075 eV/Å.

```
 k-point     2 :      -0.1667    0.0000    0.1667
  band No.  band energies     occupation
    575       3.8244      2.00000
    576       3.8919      2.00000
    577       3.9831      2.00000
    578       4.0821      2.00000
    579       4.1819      2.00000
    580       4.5021      2.00000
    581       5.9635      0.00000
    582       6.2804      0.00000
    583       6.4489      0.00000
    584       6.7077      0.00000
    585       6.8206      0.00000
    586       7.0677      0.00000
 k-point     3 :       0.0000    0.0000    0.0000
  band No.  band energies     occupation
    575       3.8408      2.00000
    576       3.8836      2.00000
    577       3.9957      2.00000
    578       4.0844      2.00000
    579       4.1603      2.00000
    580       4.5029      2.00000
    581       5.9056      0.00000
    582       6.2615      0.00000
    583       6.4647      0.00000
    584       6.7041      0.00000
    585       6.8354      0.00000
    586       7.1258      0.00000
```

Pattern 3, forward: 17 cycles, energy −1926.9801 eV, root mean square force 1.002 eV/Å.

```
 k-point     2 :      -0.1667    0.0000    0.1667
  band No.  band energies     occupation
    575       3.9961      2.00000
    576       4.1228      2.00000
    577       4.1802      2.00000
    578       4.2757      2.00000
    579       4.4556      2.00000
    580       4.5991      2.00000
    581       5.9915      0.00000
    582       6.3228      0.00000
    583       6.4962      0.00000
    584       6.7713      0.00000
    585       7.0133      0.00000
    586       7.0935      0.00000
 k-point     3 :       0.0000    0.0000    0.0000
  band No.  band energies     occupation
    575       3.9987      2.00000
    576       4.1364      2.00000
    577       4.1857      2.00000
    578       4.2548      2.00000
    579       4.4519      2.00000
    580       4.6036      2.00000
    581       5.9360      0.00000
    582       6.3240      0.00000
    583       6.5092      0.00000
    584       6.7585      0.00000
    585       7.0569      0.00000
    586       7.1207      0.00000
```

Pattern 3, reversed: 12 cycles, energy −1927.8413 eV, root mean square force 1.044 eV/Å.

```
 k-point     2 :      -0.1667    0.0000    0.1667
  band No.  band energies     occupation
    575       3.8068      2.00000
    576       3.8878      2.00000
    577       3.9986      2.00000
    578       4.0386      2.00000
    579       4.1650      2.00000
    580       4.3890      1.99998
    581       5.9171      0.00000
    582       6.2621      0.00000
    583       6.4811      0.00000
    584       6.7747      0.00000
    585       6.9451      0.00000
    586       7.0523      0.00000
 k-point     3 :       0.0000    0.0000    0.0000
  band No.  band energies     occupation
    575       3.8015      2.00000
    576       3.8893      2.00000
    577       3.9970      2.00000
    578       4.0432      2.00000
    579       4.1718      2.00000
    580       4.3917      1.99995
    581       5.8507      0.00000
    582       6.2496      0.00000
    583       6.5143      0.00000
    584       6.7505      0.00000
    585       6.9721      0.00000
    586       7.0684      0.00000
```

| Pattern | Separation, forward (eV) | Reversed (eV) | Their mean (eV) | Less that at rest (meV) | Valence edge's shift (meV) | Conduction edge's shift (meV) |
| --- | --- | --- | --- | --- | --- | --- |
| 1 | 1.3827 | 1.4614 | 1.4221 | −210.7 | +119.8 | −90.8 |
| 2 | 1.2465 | 1.4035 | 1.3250 | −307.7 | +221.9 | −85.8 |
| 3 | 1.3369 | 1.4617 | 1.3993 | −233.4 | +146.3 | −87.1 |

The mean shift of the gap is −250.6 meV, with a standard error of 29.3 meV over the 3 patterns.

### The small supercell, of 60 atoms

At rest its 580 electrons fill 290 bands. VASP's settings, its cycles and its levels round the gap were:

```
ENCUT = 500
EDIFF = 1.8e-05
NBANDS = 344
ISMEAR = 0
SIGMA = 0.02
METAGGA = R2SCAN
LUSE_VDW = True
BPARAM = 11.95
CPARAM = 0.0093
ISYM = -1
```

```
       N       E                     dE             d eps       ncg     rms          rms(c)
DAV:   1    -0.969259853996E+03   -0.96926E+03   -0.18766E+01  3885   0.319E+01    0.533E+00
DAV:   2    -0.969053158223E+03    0.20670E+00   -0.20301E+00  3990   0.144E+01    0.319E+00
DAV:   3    -0.969047437647E+03    0.57206E-02   -0.55641E-01  4140   0.534E+00    0.173E+00
DAV:   4    -0.969050584145E+03   -0.31465E-02   -0.15220E-01  4095   0.517E+00    0.721E-01
DAV:   5    -0.969051260102E+03   -0.67596E-03   -0.50118E-02  4140   0.232E+00    0.308E-01
DAV:   6    -0.969052416954E+03   -0.11569E-02   -0.17475E-02  4095   0.964E-01    0.335E-01
DAV:   7    -0.969052652167E+03   -0.23521E-03   -0.32494E-03  4140   0.341E-01    0.318E-01
DAV:   8    -0.969052548673E+03    0.10349E-03   -0.24595E-03  3150   0.482E-01    0.165E-01
DAV:   9    -0.969052869510E+03   -0.32084E-03   -0.29567E-03  4140   0.387E-01    0.205E-01
DAV:  10    -0.969052447585E+03    0.42192E-03   -0.98421E-04  2820   0.319E-01    0.114E-01
DAV:  11    -0.969052386403E+03    0.61182E-04   -0.71695E-04  3465   0.136E-01    0.593E-02
DAV:  12    -0.969052385597E+03    0.80605E-06   -0.20536E-04  2955   0.103E-01    0.328E-02
DAV:  13    -0.969052385122E+03    0.47579E-06   -0.32222E-05  1620   0.801E-02
   1 F= -.96905239E+03 E0= -.96905239E+03  d E =-.102078E-26
```

```
 k-point     2 :      -0.5000    0.3333    0.3333
  band No.  band energies     occupation
    285       3.4391      2.00000
    286       3.4857      2.00000
    287       3.5187      2.00000
    288       3.5745      2.00000
    289       3.8879      2.00000
    290       4.3426      0.00000
    291       6.3423      0.00000
    292       6.9751      0.00000
    293       7.2596      0.00000
    294       7.5015      0.00000
    295       7.5936      0.00000
    296       7.8422      0.00000
 k-point     3 :       0.0000    0.0000    0.0000
  band No.  band energies     occupation
    285       3.4326      2.00000
    286       3.4603      2.00000
    287       3.5587      2.00000
    288       3.6622      2.00000
    289       3.7984      2.00000
    290       3.9023      2.00000
    291       5.9811      0.00000
    292       6.4414      0.00000
    293       6.7021      0.00000
    294       7.5803      0.00000
    295       7.7433      0.00000
    296       7.8673      0.00000
```

In the supercell's zone the valence edge lies at (−0.5, 0.333, 0.333), and the conduction edge at Γ. The gap at rest is 5.9811 − 4.3426 = 1.6385 eV, the energy is −969.0524 eV, and the root mean square force 0.011 eV/Å.

Vibrations mix levels that are closer than a phonon's energy, which here reaches 103 meV. So each edge is followed as the mean of a group of levels, cut off at the widest spacing that starts within 100 meV of the edge and ends beyond 35 meV. That is one level for the valence edge, at 4.3426 eV, and one level for the conduction edge, at 5.9811 eV. Their separation at rest is 1.6385 eV, and its change is taken as the gap's shift.

#### Small supercell at 300 K

Pattern 1, forward: 12 cycles, energy −966.0182 eV, root mean square force 0.911 eV/Å.

```
 k-point     2 :      -0.5000    0.3333    0.3333
  band No.  band energies     occupation
    285       3.5385      2.00000
    286       3.5890      2.00000
    287       3.7031      2.00000
    288       3.7743      2.00000
    289       3.8961      2.00000
    290       4.3031      2.00000
    291       6.2093      0.00000
    292       6.8037      0.00000
    293       7.1752      0.00000
    294       7.3601      0.00000
    295       7.5317      0.00000
    296       7.8024      0.00000
 k-point     3 :       0.0000    0.0000    0.0000
  band No.  band energies     occupation
    285       3.4748      2.00000
    286       3.6592      2.00000
    287       3.7392      2.00000
    288       3.8668      2.00000
    289       3.8981      2.00000
    290       3.9387      2.00000
    291       5.8714      0.00000
    292       6.2316      0.00000
    293       6.5414      0.00000
    294       7.5117      0.00000
    295       7.7424      0.00000
    296       7.9061      0.00000
```

Pattern 1, reversed: 12 cycles, energy −966.1091 eV, root mean square force 0.824 eV/Å.

```
 k-point     2 :      -0.5000    0.3333    0.3333
  band No.  band energies     occupation
    285       3.4803      2.00000
    286       3.5264      2.00000
    287       3.6176      2.00000
    288       3.6669      2.00000
    289       4.0304      2.00000
    290       4.4767      1.80542
    291       6.4503      0.00000
    292       7.0264      0.00000
    293       7.1785      0.00000
    294       7.3117      0.00000
    295       7.5094      0.00000
    296       7.7801      0.00000
 k-point     3 :       0.0000    0.0000    0.0000
  band No.  band energies     occupation
    285       3.4685      2.00000
    286       3.4933      2.00000
    287       3.6078      2.00000
    288       3.6487      2.00000
    289       3.8582      2.00000
    290       4.0513      2.00000
    291       5.9339      0.00000
    292       6.6860      0.00000
    293       6.8963      0.00000
    294       7.3737      0.00000
    295       7.5060      0.00000
    296       7.9551      0.00000
```

Pattern 2, forward: 14 cycles, energy −966.0240 eV, root mean square force 0.763 eV/Å.

```
 k-point     2 :      -0.5000    0.3333    0.3333
  band No.  band energies     occupation
    285       3.4684      2.00000
    286       3.5482      2.00000
    287       3.6388      2.00000
    288       3.8670      2.00000
    289       4.1329      2.00000
    290       4.4377      2.00000
    291       6.4434      0.00000
    292       6.9170      0.00000
    293       7.2012      0.00000
    294       7.3039      0.00000
    295       7.5030      0.00000
    296       7.7728      0.00000
 k-point     3 :       0.0000    0.0000    0.0000
  band No.  band energies     occupation
    285       3.4785      2.00000
    286       3.5659      2.00000
    287       3.6283      2.00000
    288       3.7889      2.00000
    289       3.9679      2.00000
    290       4.0752      2.00000
    291       5.9370      0.00000
    292       6.5825      0.00000
    293       6.8136      0.00000
    294       7.4643      0.00000
    295       7.7038      0.00000
    296       7.8674      0.00000
```

Pattern 2, reversed: 12 cycles, energy −966.1093 eV, root mean square force 0.756 eV/Å.

```
 k-point     2 :      -0.5000    0.3333    0.3333
  band No.  band energies     occupation
    285       3.4926      2.00000
    286       3.6186      2.00000
    287       3.6472      2.00000
    288       3.7539      2.00000
    289       3.8376      2.00000
    290       4.4247      2.00000
    291       6.1897      0.00000
    292       6.9849      0.00000
    293       7.1310      0.00000
    294       7.3865      0.00000
    295       7.6086      0.00000
    296       7.7902      0.00000
 k-point     3 :       0.0000    0.0000    0.0000
  band No.  band energies     occupation
    285       3.4656      2.00000
    286       3.5590      2.00000
    287       3.6511      2.00000
    288       3.7482      2.00000
    289       3.8610      2.00000
    290       4.0246      2.00000
    291       5.8943      0.00000
    292       6.2215      0.00000
    293       6.7677      0.00000
    294       7.5568      0.00000
    295       7.5826      0.00000
    296       7.8365      0.00000
```

| Pattern | Separation, forward (eV) | Reversed (eV) | Their mean (eV) | Less that at rest (meV) | Valence edge's shift (meV) | Conduction edge's shift (meV) |
| --- | --- | --- | --- | --- | --- | --- |
| 1 | 1.5683 | 1.4572 | 1.5128 | −125.7 | +47.3 | −78.4 |
| 2 | 1.4993 | 1.4696 | 1.4845 | −154.0 | +88.6 | −65.4 |

The mean shift of the gap is −139.9 meV, with a standard error of 14.2 meV over the 2 patterns.

### Wider groups of levels

Displacements also make the edge's levels repel those a little further out. That narrows the gap in the real crystal too, but a supercell holds only a few of those levels, and one that happens to lie close can push far too hard. In a flat band the outermost level is also just that of the site which the displacements favour most. The mean of a wider group, cut off at the widest spacing between 0.15 and 0.35 eV from the edge, has none of these effects among its own levels, real or not, though it keeps those with deeper ones, and may take in other bands that move differently. Its difference from the edge's own shift is counted as an error. In the main supercell the wide groups have 1 and 1 of the valence and conduction levels, whose means lie 1.6327 eV apart at rest. In the small supercell the wide groups have 1 and 1 of the valence and conduction levels, whose means lie 1.6385 eV apart at rest.

| Supercell | T (K) | Pattern | Separation, forward (eV) | Reversed (eV) | Their mean less that at rest (meV) |
| --- | --- | --- | --- | --- | --- |
| Main | 0 | 1 | 1.5495 | 1.5907 | −62.6 |
| Main | 0 | 2 | 1.4839 | 1.6331 | −74.2 |
| Main | 0 | 3 | 1.4984 | 1.5838 | −91.6 |
| Main | 300 | 1 | 1.4761 | 1.5453 | −122.0 |
| Main | 300 | 2 | 1.3926 | 1.5351 | −168.9 |
| Main | 300 | 3 | 1.4408 | 1.5543 | −135.2 |
| Main | 600 | 1 | 1.3827 | 1.4614 | −210.7 |
| Main | 600 | 2 | 1.2465 | 1.4035 | −307.7 |
| Main | 600 | 3 | 1.3369 | 1.4617 | −233.4 |
| Small | 300 | 1 | 1.5683 | 1.4572 | −125.7 |
| Small | 300 | 2 | 1.4993 | 1.4696 | −154.0 |

### The amplitudes against DFT's forces

The displaced supercells also test the amplitudes. DFT's forces F do the work W = −F·u against the displacements u, which for harmonic motion is twice the energy E above rest. So 2E − W/2 is the quadratic part of DFT's energy, which should equal the potential's harmonic energy, and W/2 − E is the quartic part.

| T (K) | Pattern | Potential's harmonic energy (eV) | E, mean of the pair (eV) | W, mean of the pair (eV) | Quadratic part (eV) | Quartic part (eV) |
| --- | --- | --- | --- | --- | --- | --- |
| 0 | 1 | 3.705 | 3.747 | 7.518 | 3.736 | 0.012 |
| 0 | 2 | 3.705 | 3.762 | 7.582 | 3.733 | 0.029 |
| 0 | 3 | 3.705 | 3.761 | 7.559 | 3.743 | 0.018 |
| 300 | 1 | 5.884 | 6.014 | 12.145 | 5.955 | 0.059 |
| 300 | 2 | 5.884 | 6.116 | 12.526 | 5.968 | 0.147 |
| 300 | 3 | 5.884 | 6.124 | 12.593 | 5.951 | 0.173 |
| 600 | 1 | 9.923 | 10.278 | 21.012 | 10.049 | 0.228 |
| 600 | 2 | 9.923 | 10.607 | 22.240 | 10.095 | 0.513 |
| 600 | 3 | 9.923 | 10.705 | 22.825 | 9.998 | 0.707 |

The mean work over twice the potential's mean harmonic energy is r = 1.019 at 0 K, r = 1.055 at 300 K and r = 1.110 at 600 K. A ratio above 1, from either part, means that DFT's own amplitudes would be smaller. Their squares, and with them the shift, go as 1/√r at 0 K and nearer to 1/r when warm.

### Polar waves longer than the supercell

A periodic supercell holds no wave longer than itself, and so misses the long-range field of those longitudinal optical phonons, which binds a free electron and a free hole. That part is added by Fröhlich's model, to lowest order, over a sphere of wave vectors with the volume of the supercell's zone. Its radius is q = (6π²/1692)^(1/3) = 0.3271 Å⁻¹. A phonon of energy ħω and strength s moves an edge of mass m into the gap by s (e²k/π) [(n + 1) arctan(q/k) + (n/2) ln|(q − k)/(q + k)|], where k = √(2mω/ħ), n is its Bose occupation and e² = 14.400 eV Å. The second term, for absorption, works against the first, so this part need not grow on warming. Its singularity at q = k is rounded off over a tenth of k.

The phonons and strengths are the poles of the inverse of the direction-averaged permittivity, from this structure's Born charges, modes at Γ and electronic permittivity, ε∞ = 4.449. Those three are taken from the calculation of the permittivity and Born charges, by perturbation theory and finite displacements. The strengths add up to 0.1661, which is 1/ε∞ less the inverse of the static permittivity. The bands' curvatures are second differences of VASP's r²SCAN levels in the relaxed structure, at each edge and 0.05 Å⁻¹ to either side of it:

| Inverse mass (1/mₑ) | Along x | Along y | Along z |
| --- | --- | --- | --- |
| Holes | 1.381 | 0.047 | 0.010 |
| Electrons | 1.932 | 1.879 | 0.850 |

The masses are the inverses of these, and are capped at 50 electron masses. An inverse mass under 0.1 means that the level moves by under 1 meV over that step, or the wrong way, so it shows little more than that the band is flat there. The formula is averaged over 400 directions d, along each of which the inverse mass is the sum of d²/m over x, y and z.

| Phonon (meV) | Strength s | Hole at 0 K (meV) | Electron at 0 K (meV) | Hole at 300 K (meV) | Electron at 300 K (meV) | Hole at 600 K (meV) | Electron at 600 K (meV) |
| --- | --- | --- | --- | --- | --- | --- | --- |
| 3.08 | 0.0021 | 0.8 | 0.3 | 5.6 | 2.8 | 10.8 | 5.5 |
| 3.78 | 0.0017 | 0.7 | 0.3 | 4.0 | 2.1 | 7.6 | 4.0 |
| 4.13 | 0.0012 | 0.5 | 0.2 | 2.7 | 1.4 | 5.0 | 2.7 |
| 4.31 | 0.0024 | 1.1 | 0.5 | 5.3 | 2.8 | 9.8 | 5.4 |
| 4.73 | 0.0004 | 0.2 | 0.1 | 0.8 | 0.5 | 1.5 | 0.9 |
| 4.99 | 0.0019 | 0.9 | 0.4 | 3.8 | 2.1 | 6.9 | 4.0 |
| 5.25 | 0.0025 | 1.1 | 0.5 | 4.6 | 2.6 | 8.5 | 4.9 |
| 5.71 | 0.0011 | 0.6 | 0.2 | 2.0 | 1.2 | 3.7 | 2.2 |
| 6.15 | 0.0027 | 1.3 | 0.6 | 4.5 | 2.6 | 8.1 | 4.9 |
| 6.47 | 0.0045 | 2.3 | 1.0 | 7.3 | 4.3 | 13.0 | 8.1 |
| 6.80 | 0.0031 | 1.6 | 0.7 | 4.8 | 2.9 | 8.5 | 5.4 |
| 7.37 | 0.0007 | 0.4 | 0.2 | 1.1 | 0.7 | 1.9 | 1.2 |
| 7.78 | 0.0041 | 2.2 | 1.0 | 5.8 | 3.7 | 10.1 | 6.8 |
| 8.48 | 0.0041 | 2.3 | 1.0 | 5.4 | 3.5 | 9.1 | 6.4 |
| 9.44 | 0.0001 | 0.1 | 0.0 | 0.2 | 0.1 | 0.3 | 0.2 |
| 10.07 | 0.0009 | 0.6 | 0.3 | 1.1 | 0.8 | 1.8 | 1.4 |
| 10.40 | 0.0006 | 0.3 | 0.2 | 0.7 | 0.5 | 1.1 | 0.8 |
| 10.65 | 0.0011 | 0.6 | 0.3 | 1.2 | 0.8 | 1.9 | 1.5 |
| 11.96 | 0.0003 | 0.2 | 0.1 | 0.3 | 0.2 | 0.5 | 0.4 |
| 12.29 | 0.0001 | 0.1 | 0.0 | 0.1 | 0.1 | 0.2 | 0.2 |
| 13.70 | 0.0004 | 0.3 | 0.1 | 0.4 | 0.3 | 0.6 | 0.5 |
| 14.28 | 0.0001 | 0.1 | 0.0 | 0.1 | 0.1 | 0.1 | 0.1 |
| 14.64 | 0.0003 | 0.2 | 0.1 | 0.3 | 0.2 | 0.4 | 0.4 |
| 15.76 | 0.0001 | 0.1 | 0.0 | 0.1 | 0.1 | 0.2 | 0.2 |
| 16.10 | 0.0004 | 0.3 | 0.1 | 0.4 | 0.3 | 0.5 | 0.5 |
| 24.52 | 0.0001 | 0.1 | 0.1 | 0.1 | 0.1 | 0.1 | 0.1 |
| 26.01 | 0.0002 | 0.1 | 0.1 | 0.2 | 0.1 | 0.2 | 0.2 |
| 26.43 | 0.0001 | 0.1 | 0.0 | 0.1 | 0.1 | 0.1 | 0.1 |
| 26.85 | 0.0001 | 0.1 | 0.0 | 0.1 | 0.1 | 0.1 | 0.1 |
| 27.43 | 0.0001 | 0.1 | 0.1 | 0.1 | 0.1 | 0.1 | 0.1 |
| 28.07 | 0.0007 | 0.6 | 0.3 | 0.6 | 0.4 | 0.7 | 0.7 |
| 28.63 | 0.0004 | 0.3 | 0.2 | 0.4 | 0.3 | 0.4 | 0.4 |
| 29.36 | 0.0006 | 0.5 | 0.3 | 0.5 | 0.4 | 0.6 | 0.5 |
| 29.71 | 0.0006 | 0.5 | 0.2 | 0.5 | 0.3 | 0.6 | 0.5 |
| 30.34 | 0.0005 | 0.4 | 0.2 | 0.4 | 0.3 | 0.4 | 0.4 |
| 30.78 | 0.0006 | 0.5 | 0.3 | 0.5 | 0.4 | 0.6 | 0.6 |
| 31.18 | 0.0020 | 1.6 | 0.9 | 1.7 | 1.2 | 1.9 | 1.8 |
| 31.35 | 0.0001 | 0.1 | 0.0 | 0.1 | 0.1 | 0.1 | 0.1 |
| 31.46 | 0.0008 | 0.6 | 0.4 | 0.7 | 0.5 | 0.8 | 0.7 |
| 31.98 | 0.0093 | 7.8 | 4.3 | 8.3 | 5.7 | 9.1 | 8.4 |
| 32.76 | 0.0003 | 0.2 | 0.1 | 0.2 | 0.2 | 0.3 | 0.2 |
| 33.16 | 0.0001 | 0.1 | 0.1 | 0.1 | 0.1 | 0.1 | 0.1 |
| 33.40 | 0.0006 | 0.5 | 0.3 | 0.5 | 0.4 | 0.6 | 0.5 |
| 34.04 | 0.0005 | 0.4 | 0.2 | 0.4 | 0.3 | 0.4 | 0.4 |
| 34.23 | 0.0002 | 0.2 | 0.1 | 0.2 | 0.1 | 0.2 | 0.2 |
| 34.69 | 0.0007 | 0.6 | 0.3 | 0.6 | 0.4 | 0.7 | 0.6 |
| 34.86 | 0.0002 | 0.1 | 0.1 | 0.2 | 0.1 | 0.2 | 0.2 |
| 35.22 | 0.0003 | 0.3 | 0.1 | 0.3 | 0.2 | 0.3 | 0.3 |
| 35.59 | 0.0004 | 0.4 | 0.2 | 0.4 | 0.3 | 0.4 | 0.4 |
| 36.04 | 0.0023 | 2.0 | 1.1 | 2.1 | 1.4 | 2.3 | 2.0 |
| 36.70 | 0.0004 | 0.3 | 0.2 | 0.3 | 0.2 | 0.4 | 0.3 |
| 37.31 | 0.0002 | 0.2 | 0.1 | 0.2 | 0.1 | 0.2 | 0.2 |
| 38.55 | 0.0002 | 0.2 | 0.1 | 0.2 | 0.1 | 0.2 | 0.2 |
| 41.64 | 0.0003 | 0.3 | 0.2 | 0.3 | 0.2 | 0.3 | 0.3 |
| 42.81 | 0.0005 | 0.5 | 0.3 | 0.5 | 0.3 | 0.5 | 0.4 |
| 43.10 | 0.0002 | 0.2 | 0.1 | 0.2 | 0.1 | 0.2 | 0.2 |
| 44.29 | 0.0010 | 0.9 | 0.5 | 0.9 | 0.6 | 1.0 | 0.8 |
| 47.62 | 0.0004 | 0.3 | 0.2 | 0.3 | 0.2 | 0.3 | 0.3 |
| 49.85 | 0.0002 | 0.2 | 0.1 | 0.2 | 0.1 | 0.2 | 0.1 |
| 50.13 | 0.0002 | 0.2 | 0.1 | 0.2 | 0.1 | 0.2 | 0.2 |
| 50.47 | 0.0002 | 0.1 | 0.1 | 0.1 | 0.1 | 0.1 | 0.1 |
| 55.97 | 0.0001 | 0.1 | 0.1 | 0.1 | 0.1 | 0.1 | 0.1 |
| 57.11 | 0.0008 | 0.8 | 0.5 | 0.8 | 0.5 | 0.8 | 0.6 |
| 57.73 | 0.0004 | 0.4 | 0.2 | 0.4 | 0.3 | 0.4 | 0.3 |
| 59.26 | 0.0017 | 1.7 | 1.0 | 1.7 | 1.1 | 1.7 | 1.3 |
| 59.63 | 0.0034 | 3.3 | 2.0 | 3.3 | 2.1 | 3.3 | 2.7 |
| 60.13 | 0.0036 | 3.6 | 2.2 | 3.6 | 2.3 | 3.6 | 2.9 |
| 60.32 | 0.0029 | 2.8 | 1.7 | 2.8 | 1.8 | 2.9 | 2.3 |
| 60.63 | 0.0011 | 1.1 | 0.7 | 1.1 | 0.7 | 1.1 | 0.9 |
| 60.92 | 0.0065 | 6.4 | 3.9 | 6.4 | 4.2 | 6.5 | 5.1 |
| 61.44 | 0.0018 | 1.8 | 1.1 | 1.8 | 1.2 | 1.8 | 1.4 |
| 61.84 | 0.0267 | 26.5 | 16.0 | 26.5 | 17.2 | 26.6 | 21.1 |
| 62.25 | 0.0006 | 0.6 | 0.4 | 0.6 | 0.4 | 0.6 | 0.5 |
| 70.52 | 0.0010 | 1.0 | 0.6 | 1.0 | 0.6 | 1.0 | 0.7 |
| 71.36 | 0.0004 | 0.4 | 0.2 | 0.4 | 0.3 | 0.4 | 0.3 |
| 82.97 | 0.0002 | 0.2 | 0.1 | 0.2 | 0.1 | 0.2 | 0.1 |
| 84.39 | 0.0002 | 0.2 | 0.1 | 0.2 | 0.1 | 0.2 | 0.1 |
| 86.49 | 0.0007 | 0.7 | 0.5 | 0.7 | 0.5 | 0.7 | 0.5 |
| 89.27 | 0.0022 | 2.3 | 1.5 | 2.3 | 1.5 | 2.3 | 1.7 |
| 90.38 | 0.0023 | 2.5 | 1.6 | 2.5 | 1.6 | 2.4 | 1.8 |
| 91.39 | 0.0004 | 0.4 | 0.3 | 0.4 | 0.3 | 0.4 | 0.3 |
| 92.13 | 0.0011 | 1.2 | 0.8 | 1.2 | 0.8 | 1.2 | 0.9 |
| 93.50 | 0.0335 | 36.2 | 23.5 | 36.1 | 23.9 | 35.7 | 26.4 |
| 96.50 | 0.0016 | 1.7 | 1.1 | 1.7 | 1.1 | 1.7 | 1.3 |
| 96.83 | 0.0076 | 8.3 | 5.4 | 8.3 | 5.5 | 8.2 | 6.0 |
| 98.47 | 0.0008 | 0.8 | 0.5 | 0.8 | 0.5 | 0.8 | 0.6 |
| 99.50 | 0.0002 | 0.2 | 0.1 | 0.2 | 0.1 | 0.2 | 0.1 |
| 100.38 | 0.0006 | 0.6 | 0.4 | 0.6 | 0.4 | 0.6 | 0.5 |
| 100.73 | 0.0005 | 0.6 | 0.4 | 0.5 | 0.4 | 0.5 | 0.4 |
| 101.12 | 0.0001 | 0.2 | 0.1 | 0.2 | 0.1 | 0.1 | 0.1 |
| 102.47 | 0.0001 | 0.1 | 0.1 | 0.1 | 0.1 | 0.1 | 0.1 |
| 103.18 | 0.0001 | 0.1 | 0.1 | 0.1 | 0.1 | 0.1 | 0.1 |
| 103.47 | 0.0009 | 0.9 | 0.6 | 0.9 | 0.6 | 0.9 | 0.7 |
| Sum | 0.1661 | 148.0 | 87.9 | 193.2 | 122.8 | 244.2 | 173.2 |

Both edges move into the gap, so its shift is minus their sum. A band isn't parabolic over the whole sphere, so the sum is repeated with every mass halved and doubled, and the larger change is its error bar.

| T (K) | Shift of the gap (meV) | With the masses halved | Doubled | Error bar |
| --- | --- | --- | --- | --- |
| 0 | −235.9 | −190.3 | −284.4 | 48.5 |
| 300 | −316.0 | −259.9 | −365.2 | 56.0 |
| 600 | −417.4 | −351.2 | −462.7 | 66.2 |

Fröhlich's coupling constant, the sum of s e²k/2ħω averaged over directions, is 8.05 for holes and 2.98 for electrons with these masses. The carriers' calculation uses its own bands' thermally averaged masses and one effective phonon, so its constants differ.

### Thermal expansion

The supercells keep the static lattice. In the calculation of compression and biaxial strain, VASP's relaxations under pressure changed this polymorph's gap by dE/d ln V = −7.28 eV. The calculation of thermal expansion and heat capacity works to first order in the phonons' Grüneisen tensors, in the structure search's learned potential, which isn't PET-MAD. It gave the volume's expansion coefficient, in 10⁻⁶/K, as 9.6 at 100 K, 14.5 at 200 K, 18.0 at 300 K, 20.0 at 400 K and 22.1 at 600 K. That is joined by straight lines from zero at 0 K and integrated. This leaves out the expansion by zero-point motion, and takes the cell to swell in the shape in which it shrinks under pressure.

| T (K) | ΔV/V | Shift of the gap (meV) |
| --- | --- | --- |
| 300 | 0.00331 | −7.28 eV × 0.00331 = −24.1 |
| 600 | 0.00942 | −7.28 eV × 0.00942 = −68.6 |

### Error bars and the sum

The sampling error is the standard error over the patterns. The error from the choice of levels is the difference from the wide groups' mean shifts, of −76.1 meV at 0 K, −142.0 meV at 300 K and −250.6 meV at 600 K. The error from the size is the difference between the two supercells' wide groups at 300 K, |−142.0 − (−139.9)| = 2.1 meV, or that difference's standard error of 19.9 meV if it is more. It includes the smaller supercell's sampling noise and its coarser sum over the electrons' wave vectors, and tests no direction in which the two are equally long. At another temperature it is multiplied by the ratio of the wide groups' shifts, capped at 2. The error from the amplitudes is the shift times |1/√r − 1| at 0 K, and times |1/r − 1| above.

| T (K) | Sampling (meV) | Choice of levels (meV) | Supercell's size, by the wider groups (meV) | Amplitudes (meV) | In quadrature (meV) | DFT's restoring work over the harmonic one |
| --- | --- | --- | --- | --- | --- | --- |
| 0 | 8.4 | 0.0 | 10.7 | 0.7 | 13.6 | 1.02 |
| 300 | 14.0 | 0.0 | 19.9 | 7.5 | 25.4 | 1.06 |
| 600 | 29.3 | 0.0 | 35.1 | 24.8 | 52.0 | 1.11 |

The parts add up as follows, and their bars in quadrature.

| T (K) | In the supercell (meV) | By longer polar waves (meV) | By expansion (meV) | In all (meV) |
| --- | --- | --- | --- | --- |
| 0 | −76 ± 14 | −236 ± 49 | 0 | −312 ± 50 |
| 300 | −142 ± 25 | −316 ± 56 | −24 | −482 ± 62 |
| 600 | −251 ± 52 | −417 ± 66 | −69 | −737 ± 84 |

Between 300 and 600 K the slope is (−737 − (−482))/300 = −0.850 meV/K. The patterns' own slopes in the supercell are −0.295, −0.463 and −0.328 meV/K, with a standard error of 0.051. The errors from the levels, the size and the amplitudes change between those temperatures by 0.000, 0.051 and 0.058 meV/K, and all four in quadrature give ±0.092 meV/K.

If one phonon of energy E did it all, the supercell's shift would be A coth(E/2kT). A least-squares fit to the three temperatures gives A = −77.3 meV and E = 32.7 meV, and misses by at most 4.0 meV. Fitted one at a time, the patterns give 32.2, 25.7 and 42.9 meV, a standard error of 5.0. Fitted in the same way, the wider groups of levels give 32.7. The supercell's mean phonon has 41.5 meV.

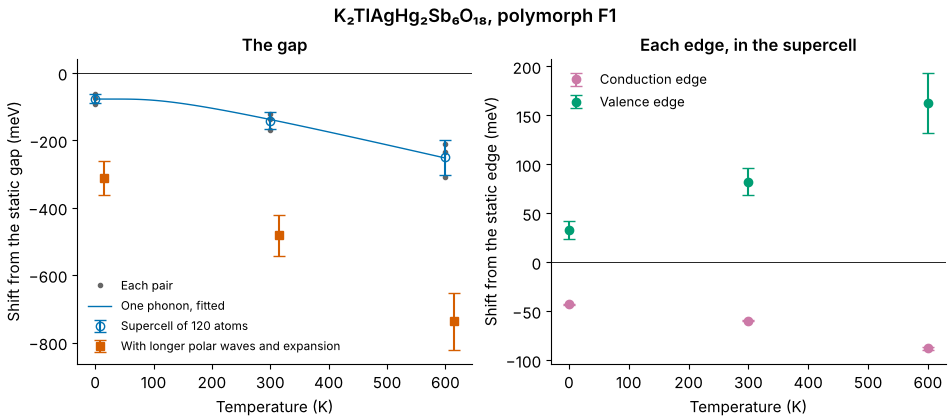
The gap's shift from its value with the atoms at rest, with its error bars (left), and each edge's shift in the main supercell, with its standard error (right). Points of one temperature are set a little apart.

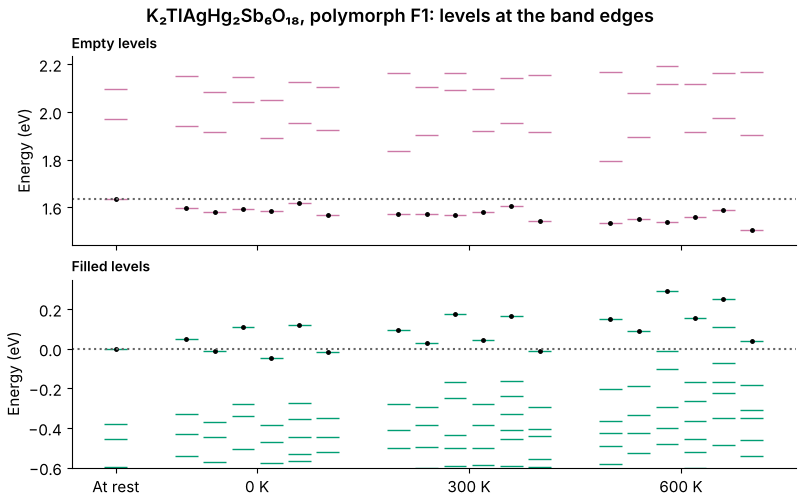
The levels at each band edge's wave vector in the main supercell, at rest and in each displaced arrangement that is used, measured from the highest filled level at rest. Black dots are the means that stand for the edges, and the dotted lines are those at rest.

### Limits

No bar covers the functional's error in the coupling, or the error of the expansion's part. Self-trapping and spin–orbit coupling are left out. Each edge is followed at one wave vector, and another may pass it.

The phonons are those of the potential's own structure, whose atoms lie up to 0.14 Å from DFT's.

Fröhlich's coupling constant is 8.1 for holes, from the masses at the very edges and summed over all polar phonons (thermally averaged masses and one effective phonon, as used for mobility, give other values). The longer polar waves are taken only to lowest order, which no bar covers.

The longer polar waves' part is for a free electron and a free hole, and would be smaller for a bound pair. Its bar is from halving and doubling the masses.

The expansion by zero-point motion is left out.

### Wall time and hardware

Phonons by finite displacements in PET-MAD, supercells of 120 and 60 atoms: 189 s of wall time on 16 virtual x86-64 CPUs (AMD EPYC), loading included
VASP, r²SCAN+rVV10, self-consistent supercell of 120 atoms: a median of 32 min of wall time each (29 to 35 over 2 runs, to the nearest minute), on 60 virtual x86-64 CPUs of shared hosts
VASP, r²SCAN+rVV10, self-consistent supercell of 120 atoms: a median of 104 min of wall time each (63 to 149 over 17 runs, to the nearest minute), on 16 virtual x86-64 CPUs of shared hosts
VASP, r²SCAN+rVV10, self-consistent supercell of 60 atoms: a median of 5 min of wall time each (4 to 6 over 5 runs, to the nearest minute), on 60 virtual x86-64 CPUs of shared hosts

## Molecular dynamics of K2TlAgHg2Sb6O18, polymorph F1

Classical molecular dynamics in a learned interatomic potential, by velocity Verlet with stochastic rescaling of the velocities and of the cell, which sample the constant-temperature, constant-pressure ensemble. It asks whether the structure survives heat, where it melts, and how its atoms move. The nuclei are classical, which overstates the heat capacity and the expansion of light or stiffly bound atoms near room temperature, and understates their motion. The potential has no explicit electrons. The runs last tens of picoseconds in small boxes, so surviving them shows that nothing happens quickly, and says nothing of slow decomposition.

Polymorph F1 has several orderings. Those run were F1-1 (70%) and F1-26 (29%), with the shares that they stand for at 300 K, by which the averages are weighted. No run is long enough for the orderings to come to equilibrium, so each keeps the one that it began with unless atoms are seen to move.

### Ordering F1-1

#### The box

Relaxed again in the learned potential, the cell has 60 atoms, with a = 7.335, b = 10.320 and c = 12.665 Å, α = 114.0°, β = 106.8° and γ = 90.1°. Its volume is 13.847 Å³ per atom, 1.8% less than in r²SCAN+rVV10. This is the smallest cell with its shortest edges, and all directions below refer to it.

| Atom | Element | x | y | z |
| --- | --- | --- | --- | --- |
| 1 | O | 0.9800 | 0.6935 | 0.9990 |
| 2 | O | 0.9879 | 0.2966 | 0.9998 |
| 3 | O | 0.8483 | 0.5590 | 0.1293 |
| 4 | O | 0.1105 | 0.4360 | 0.8726 |
| 5 | O | 0.7138 | 0.4254 | 0.8725 |
| 6 | O | 0.2417 | 0.5624 | 0.1274 |
| 7 | O | 0.4802 | 0.5568 | 0.9989 |
| 8 | O | 0.4766 | 0.9435 | 0.9999 |
| 9 | O | 0.6150 | 0.6845 | 0.8705 |
| 10 | O | 0.3528 | 0.8158 | 0.1356 |
| 11 | O | 0.7445 | 0.8148 | 0.1303 |
| 12 | O | 0.2187 | 0.6792 | 0.8644 |
| 13 | O | 0.6577 | 0.3656 | 0.3341 |
| 14 | O | 0.6541 | 0.9714 | 0.3332 |
| 15 | O | 0.5277 | 0.2314 | 0.4638 |
| 16 | O | 0.7812 | 0.1008 | 0.2025 |
| 17 | O | 0.3992 | 0.1055 | 0.2001 |
| 18 | O | 0.9184 | 0.2271 | 0.4622 |
| 19 | O | 0.1492 | 0.2074 | 0.3172 |
| 20 | O | 0.1654 | 0.6085 | 0.3323 |
| 21 | O | 0.2846 | 0.3483 | 0.2010 |
| 22 | O | 0.0345 | 0.4745 | 0.4651 |
| 23 | O | 0.4146 | 0.4784 | 0.4637 |
| 24 | O | 0.8954 | 0.3495 | 0.2042 |
| 25 | O | 0.3226 | 0.0303 | 0.6650 |
| 26 | O | 0.3232 | 0.6370 | 0.6663 |
| 27 | O | 0.1949 | 0.9000 | 0.7969 |
| 28 | O | 0.4561 | 0.7644 | 0.5371 |
| 29 | O | 0.0624 | 0.7669 | 0.5351 |
| 30 | O | 0.5790 | 0.8986 | 0.7979 |
| 31 | O | 0.8303 | 0.8912 | 0.6822 |
| 32 | O | 0.8316 | 0.2771 | 0.6672 |
| 33 | O | 0.9498 | 0.0140 | 0.5353 |
| 34 | O | 0.6892 | 0.1460 | 0.7945 |
| 35 | O | 0.0819 | 0.1461 | 0.7972 |
| 36 | O | 0.5685 | 0.0088 | 0.5340 |
| 37 | K | 0.2375 | 0.0940 | 0.4748 |
| 38 | K | 0.9538 | 0.8065 | 0.3272 |
| 39 | K | 0.7661 | 0.6192 | 0.5299 |
| 40 | K | 0.6230 | 0.4781 | 0.6734 |
| 41 | Ag | 0.5821 | 0.4369 | 0.1604 |
| 42 | Ag | 0.7154 | 0.1392 | 0.0089 |
| 43 | Sb | 0.9053 | 0.2877 | 0.8337 |
| 44 | Sb | 0.0682 | 0.4557 | 0.1648 |
| 45 | Sb | 0.2282 | 0.6294 | 0.0001 |
| 46 | Sb | 0.7342 | 0.6269 | 0.0009 |
| 47 | Sb | 0.5683 | 0.9545 | 0.1662 |
| 48 | Sb | 0.7397 | 0.1229 | 0.5003 |
| 49 | Sb | 0.9044 | 0.2900 | 0.3344 |
| 50 | Sb | 0.4097 | 0.2931 | 0.3347 |
| 51 | Sb | 0.2390 | 0.6228 | 0.4997 |
| 52 | Sb | 0.4020 | 0.7881 | 0.8332 |
| 53 | Sb | 0.5676 | 0.9556 | 0.6656 |
| 54 | Sb | 0.0759 | 0.9586 | 0.6655 |
| 55 | Hg | 0.4821 | 0.2964 | 0.9038 |
| 56 | Hg | 0.3250 | 0.1688 | 0.0076 |
| 57 | Hg | 0.0531 | 0.0276 | 0.1160 |
| 58 | Hg | 0.9353 | 0.9166 | 0.8828 |
| 59 | Tl | 0.5027 | 0.7277 | 0.3209 |
| 60 | Tl | 0.1865 | 0.4049 | 0.6850 |

It was repeated 2×2×2 times, which gives 480 atoms and a box 13.9 Å wide at its narrowest. The time step was 2 fs, set by the lightest atom.

#### Heating until it flows

Three independent runs began at 100 K and were heated at 20 K/ps at zero pressure, with the cell free to change size and shape. The first run's table has every element. Each row is a mean over 2 ps. An element's order is the projection of its 20 strongest Bragg amplitudes on those of the crystal at rest, Re Σ F(hkl) F₀(hkl)* / Σ |F₀(hkl)|². Vibration lowers it gently, and melting takes it to 0. Its move is the mean squared shift, in Å², of its atoms' mean positions since two rows before. The order counts as lost from where its mean over the atoms stays under 0.25, which sliding layers or turning groups can bring about too. The box flows from where every element's move stays over 1.5 Å².

| T (K) | Enthalpy (meV/atom) | V (Å³/atom) | O order | K order | Ag order | Sb order | Hg order | Tl order | Mean order | O move | K move | Ag move | Sb move | Hg move | Tl move |
| --- | --- | --- | --- | --- | --- | --- | --- | --- | --- | --- | --- | --- | --- | --- | --- |
| 120 | 0.0 | 13.894 | 0.99 | 0.98 | 0.99 | 1.00 | 0.98 | 0.99 | 0.99 | 0.00 | 0.00 | 0.00 | 0.00 | 0.00 | 0.00 |
| 160 | 9.5 | 13.890 | 0.99 | 0.98 | 0.99 | 1.00 | 0.97 | 0.99 | 0.99 | 0.00 | 0.00 | 0.00 | 0.00 | 0.00 | 0.00 |
| 200 | 19.4 | 13.916 | 0.98 | 0.98 | 0.98 | 0.99 | 0.97 | 0.99 | 0.98 | 0.00 | 0.00 | 0.00 | 0.00 | 0.00 | 0.00 |
| 240 | 29.9 | 13.927 | 0.98 | 0.97 | 0.98 | 0.99 | 0.96 | 0.98 | 0.98 | 0.00 | 0.00 | 0.00 | 0.00 | 0.00 | 0.00 |
| 280 | 42.7 | 13.956 | 0.98 | 0.96 | 0.97 | 0.99 | 0.95 | 0.97 | 0.98 | 0.00 | 0.00 | 0.00 | 0.00 | 0.00 | 0.00 |
| 320 | 51.3 | 13.956 | 0.98 | 0.95 | 0.98 | 0.99 | 0.95 | 0.97 | 0.98 | 0.00 | 0.00 | 0.00 | 0.00 | 0.00 | 0.00 |
| 360 | 61.9 | 13.965 | 0.97 | 0.94 | 0.97 | 0.99 | 0.95 | 0.97 | 0.97 | 0.00 | 0.00 | 0.00 | 0.00 | 0.00 | 0.00 |
| 400 | 71.5 | 13.961 | 0.97 | 0.94 | 0.97 | 0.99 | 0.93 | 0.97 | 0.97 | 0.00 | 0.00 | 0.00 | 0.00 | 0.01 | 0.00 |
| 440 | 84.6 | 13.993 | 0.97 | 0.92 | 0.96 | 0.99 | 0.92 | 0.96 | 0.96 | 0.00 | 0.00 | 0.01 | 0.00 | 0.01 | 0.01 |
| 480 | 93.4 | 14.006 | 0.96 | 0.93 | 0.96 | 0.99 | 0.90 | 0.95 | 0.96 | 0.00 | 0.00 | 0.01 | 0.00 | 0.01 | 0.00 |
| 520 | 105.7 | 14.027 | 0.96 | 0.91 | 0.96 | 0.99 | 0.92 | 0.94 | 0.96 | 0.00 | 0.01 | 0.01 | 0.00 | 0.01 | 0.02 |
| 560 | 113.4 | 14.028 | 0.96 | 0.91 | 0.96 | 0.98 | 0.91 | 0.95 | 0.96 | 0.00 | 0.01 | 0.01 | 0.00 | 0.01 | 0.01 |
| 600 | 127.3 | 14.047 | 0.96 | 0.91 | 0.95 | 0.98 | 0.92 | 0.94 | 0.96 | 0.00 | 0.01 | 0.01 | 0.00 | 0.01 | 0.01 |
| 640 | 140.6 | 14.077 | 0.95 | 0.91 | 0.95 | 0.98 | 0.91 | 0.94 | 0.95 | 0.00 | 0.01 | 0.01 | 0.00 | 0.01 | 0.01 |
| 680 | 145.3 | 14.071 | 0.95 | 0.91 | 0.94 | 0.98 | 0.89 | 0.94 | 0.95 | 0.00 | 0.01 | 0.01 | 0.00 | 0.01 | 0.01 |
| 720 | 162.0 | 14.094 | 0.94 | 0.88 | 0.93 | 0.97 | 0.84 | 0.94 | 0.94 | 0.00 | 0.02 | 0.01 | 0.00 | 0.02 | 0.02 |
| 760 | 172.3 | 14.115 | 0.94 | 0.84 | 0.93 | 0.97 | 0.82 | 0.92 | 0.93 | 0.00 | 0.02 | 0.02 | 0.00 | 0.03 | 0.02 |
| 800 | 180.3 | 14.107 | 0.94 | 0.87 | 0.93 | 0.97 | 0.82 | 0.91 | 0.93 | 0.00 | 0.05 | 0.02 | 0.00 | 0.04 | 0.03 |
| 840 | 192.1 | 14.166 | 0.93 | 0.81 | 0.93 | 0.97 | 0.86 | 0.82 | 0.93 | 0.00 | 0.27 | 0.03 | 0.00 | 0.05 | 0.33 |
| 880 | 205.3 | 14.171 | 0.93 | 0.75 | 0.91 | 0.97 | 0.82 | 0.76 | 0.92 | 0.00 | 0.57 | 0.02 | 0.00 | 0.03 | 0.57 |
| 920 | 210.2 | 14.152 | 0.93 | 0.76 | 0.92 | 0.97 | 0.80 | 0.76 | 0.91 | 0.00 | 0.19 | 0.03 | 0.00 | 0.03 | 0.21 |
| 960 | 223.6 | 14.186 | 0.92 | 0.81 | 0.92 | 0.97 | 0.80 | 0.80 | 0.91 | 0.00 | 0.06 | 0.03 | 0.00 | 0.04 | 0.04 |
| 1000 | 232.6 | 14.209 | 0.92 | 0.75 | 0.91 | 0.97 | 0.79 | 0.77 | 0.91 | 0.00 | 0.13 | 0.03 | 0.00 | 0.06 | 0.08 |
| 1040 | 244.5 | 14.217 | 0.92 | 0.75 | 0.91 | 0.97 | 0.80 | 0.76 | 0.90 | 0.00 | 0.02 | 0.04 | 0.00 | 0.04 | 0.03 |
| 1080 | 264.7 | 14.255 | 0.91 | 0.65 | 0.91 | 0.96 | 0.80 | 0.57 | 0.89 | 0.00 | 0.85 | 0.03 | 0.00 | 0.04 | 0.79 |
| 1120 | 269.7 | 14.234 | 0.91 | 0.58 | 0.91 | 0.96 | 0.79 | 0.42 | 0.87 | 0.00 | 1.56 | 0.06 | 0.00 | 0.04 | 1.53 |
| 1160 | 286.1 | 14.285 | 0.91 | 0.49 | 0.88 | 0.96 | 0.77 | 0.21 | 0.86 | 0.01 | 1.01 | 0.04 | 0.00 | 0.05 | 1.18 |
| 1200 | 286.1 | 14.297 | 0.91 | 0.50 | 0.89 | 0.96 | 0.77 | 0.19 | 0.86 | 0.00 | 0.89 | 0.05 | 0.00 | 0.06 | 0.90 |
| 1240 | 300.3 | 14.302 | 0.90 | 0.52 | 0.90 | 0.96 | 0.76 | 0.35 | 0.86 | 0.00 | 0.88 | 0.06 | 0.00 | 0.08 | 1.10 |
| 1280 | 311.5 | 14.360 | 0.90 | 0.50 | 0.85 | 0.96 | 0.68 | 0.35 | 0.85 | 0.01 | 3.17 | 0.11 | 0.00 | 0.13 | 4.03 |
| 1320 | 329.2 | 14.309 | 0.90 | 0.49 | 0.80 | 0.95 | 0.67 | 0.33 | 0.84 | 0.00 | 2.13 | 0.96 | 0.00 | 0.45 | 2.64 |
| 1360 | 339.7 | 14.335 | 0.89 | 0.43 | 0.78 | 0.95 | 0.61 | 0.23 | 0.83 | 0.00 | 2.98 | 0.70 | 0.00 | 0.69 | 2.28 |
| 1400 | 355.6 | 14.432 | 0.88 | 0.47 | 0.71 | 0.95 | 0.55 | 0.29 | 0.82 | 0.00 | 3.52 | 1.02 | 0.00 | 0.54 | 3.51 |
| 1440 | 355.2 | 14.379 | 0.89 | 0.56 | 0.65 | 0.95 | 0.54 | 0.47 | 0.83 | 0.01 | 3.32 | 1.96 | 0.00 | 1.35 | 2.20 |
| 1480 | 370.0 | 14.421 | 0.88 | 0.52 | 0.59 | 0.95 | 0.48 | 0.44 | 0.82 | 0.01 | 2.46 | 1.03 | 0.00 | 1.08 | 1.85 |
| 1520 | 399.7 | 14.506 | 0.87 | 0.51 | 0.53 | 0.94 | 0.40 | 0.35 | 0.80 | 0.01 | 2.31 | 1.62 | 0.00 | 1.68 | 2.17 |
| 1560 | 401.6 | 14.483 | 0.87 | 0.53 | 0.51 | 0.94 | 0.46 | 0.37 | 0.81 | 0.01 | 1.98 | 3.38 | 0.00 | 2.04 | 1.53 |
| 1600 | 422.4 | 14.590 | 0.87 | 0.50 | 0.50 | 0.94 | 0.44 | 0.37 | 0.80 | 0.01 | 2.50 | 2.35 | 0.00 | 1.19 | 2.71 |
| 1640 | 422.7 | 14.514 | 0.86 | 0.52 | 0.48 | 0.93 | 0.39 | 0.46 | 0.79 | 0.00 | 2.07 | 2.02 | 0.00 | 1.49 | 1.39 |
| 1680 | 419.1 | 14.538 | 0.87 | 0.46 | 0.41 | 0.94 | 0.38 | 0.30 | 0.79 | 0.01 | 2.80 | 1.51 | 0.00 | 1.53 | 1.31 |
| 1720 | 438.6 | 14.552 | 0.86 | 0.40 | 0.39 | 0.93 | 0.39 | 0.21 | 0.78 | 0.01 | 4.31 | 1.19 | 0.00 | 0.58 | 3.33 |
| 1760 | 456.3 | 14.626 | 0.85 | 0.41 | 0.34 | 0.93 | 0.37 | 0.14 | 0.77 | 0.01 | 4.51 | 1.80 | 0.00 | 0.82 | 2.81 |
| 1800 | 458.7 | 14.567 | 0.85 | 0.39 | 0.32 | 0.93 | 0.26 | 0.22 | 0.76 | 0.01 | 3.32 | 2.48 | 0.00 | 1.21 | 1.54 |
| 1840 | 468.1 | 14.618 | 0.85 | 0.32 | 0.30 | 0.93 | 0.35 | 0.12 | 0.75 | 0.01 | 3.93 | 2.78 | 0.00 | 1.39 | 4.54 |
| 1880 | 495.2 | 14.643 | 0.83 | 0.38 | 0.31 | 0.92 | 0.35 | 0.14 | 0.75 | 0.01 | 3.86 | 2.38 | 0.01 | 2.17 | 4.50 |
| 1920 | 490.0 | 14.608 | 0.84 | 0.37 | 0.33 | 0.93 | 0.32 | 0.12 | 0.75 | 0.01 | 3.68 | 1.51 | 0.01 | 2.21 | 2.63 |
| 1960 | 499.0 | 14.529 | 0.84 | 0.34 | 0.38 | 0.93 | 0.36 | 0.17 | 0.75 | 0.01 | 4.17 | 1.48 | 0.00 | 2.14 | 2.46 |
| 2000 | 519.7 | 14.584 | 0.84 | 0.40 | 0.32 | 0.93 | 0.25 | 0.20 | 0.75 | 0.01 | 5.86 | 1.89 | 0.00 | 3.47 | 2.69 |
| 2040 | 543.1 | 14.773 | 0.83 | 0.40 | 0.25 | 0.92 | 0.23 | 0.25 | 0.74 | 0.01 | 6.13 | 4.22 | 0.01 | 3.07 | 4.52 |
| 2080 | 544.3 | 14.735 | 0.83 | 0.37 | 0.26 | 0.92 | 0.27 | 0.13 | 0.73 | 0.01 | 4.67 | 5.15 | 0.01 | 3.03 | 4.10 |
| 2120 | 564.8 | 14.793 | 0.82 | 0.34 | 0.30 | 0.92 | 0.28 | 0.09 | 0.73 | 0.01 | 4.15 | 2.88 | 0.01 | 1.55 | 4.24 |
| 2160 | 596.7 | 14.869 | 0.81 | 0.36 | 0.28 | 0.91 | 0.27 | 0.11 | 0.72 | 0.01 | 3.67 | 4.45 | 0.01 | 1.95 | 2.79 |
| 2200 | 600.1 | 14.875 | 0.80 | 0.29 | 0.22 | 0.91 | 0.24 | 0.15 | 0.71 | 0.01 | 4.14 | 5.90 | 0.01 | 1.86 | 4.34 |
| 2240 | 590.8 | 14.800 | 0.80 | 0.32 | 0.21 | 0.91 | 0.28 | 0.15 | 0.72 | 0.01 | 8.14 | 5.68 | 0.01 | 1.71 | 6.32 |
| 2280 | 590.6 | 14.757 | 0.81 | 0.36 | 0.23 | 0.91 | 0.28 | 0.07 | 0.72 | 0.01 | 9.24 | 4.69 | 0.01 | 2.57 | 5.38 |
| 2320 | 633.6 | 14.836 | 0.79 | 0.33 | 0.23 | 0.90 | 0.27 | 0.13 | 0.70 | 0.01 | 5.90 | 2.68 | 0.01 | 2.09 | 4.57 |
| 2360 | 616.9 | 14.883 | 0.81 | 0.32 | 0.07 | 0.91 | 0.22 | 0.16 | 0.71 | 0.01 | 9.93 | 2.93 | 0.01 | 2.12 | 5.72 |
| 2400 | 635.4 | 14.925 | 0.79 | 0.32 | 0.07 | 0.90 | 0.23 | 0.13 | 0.69 | 0.01 | 9.87 | 8.62 | 0.01 | 2.83 | 6.30 |
| 2440 | 661.9 | 14.906 | 0.78 | 0.29 | 0.16 | 0.90 | 0.24 | 0.09 | 0.69 | 0.01 | 5.19 | 5.71 | 0.01 | 2.32 | 5.29 |
| 2480 | 678.3 | 15.045 | 0.78 | 0.33 | 0.16 | 0.89 | 0.21 | 0.13 | 0.69 | 0.01 | 7.36 | 7.17 | 0.01 | 1.97 | 4.44 |
| 2520 | 708.9 | 15.067 | 0.77 | 0.29 | 0.27 | 0.89 | 0.21 | 0.08 | 0.69 | 0.01 | 13.66 | 12.12 | 0.01 | 2.04 | 19.06 |
| 2560 | 720.1 | 15.056 | 0.75 | 0.31 | 0.28 | 0.87 | 0.24 | 0.13 | 0.67 | 0.01 | 12.00 | 7.65 | 0.01 | 3.53 | 13.43 |
| 2600 | 728.0 | 15.077 | 0.75 | 0.23 | 0.25 | 0.87 | 0.27 | 0.03 | 0.67 | 0.02 | 12.19 | 4.22 | 0.01 | 3.49 | 7.62 |
| 2640 | 729.9 | 15.104 | 0.75 | 0.21 | 0.16 | 0.88 | 0.23 | 0.02 | 0.66 | 0.02 | 12.02 | 9.26 | 0.01 | 4.85 | 11.27 |
| 2680 | 769.7 | 15.288 | 0.71 | 0.26 | 0.17 | 0.86 | 0.22 | 0.07 | 0.64 | 0.08 | 11.80 | 8.13 | 0.01 | 5.19 | 9.05 |
| 2720 | 772.4 | 15.300 | 0.71 | 0.23 | 0.21 | 0.86 | 0.23 | -0.02 | 0.64 | 0.18 | 6.96 | 4.24 | 0.01 | 2.09 | 7.82 |
| 2760 | 832.5 | 15.689 | 0.66 | 0.15 | 0.05 | 0.81 | 0.13 | 0.06 | 0.58 | 0.24 | 11.88 | 6.06 | 0.04 | 4.93 | 6.24 |
| 2800 | 876.1 | 15.976 | 0.49 | 0.10 | 0.06 | 0.65 | 0.11 | 0.04 | 0.44 | 0.72 | 14.64 | 8.69 | 0.28 | 8.12 | 11.51 |
| 2840 | 981.5 | 17.754 | 0.15 | 0.03 | 0.04 | 0.25 | 0.08 | 0.02 | 0.15 | 3.84 | 14.60 | 14.40 | 2.20 | 13.84 | 17.16 |
| 2880 | 1103.0 | 20.393 | 0.00 | 0.01 | -0.02 | 0.05 | 0.04 | 0.04 | 0.01 | 12.67 | 19.88 | 20.52 | 7.01 | 17.81 | 16.28 |
| 2920 | 1138.1 | 21.694 | 0.01 | 0.00 | 0.01 | 0.00 | 0.01 | 0.00 | 0.01 | 21.98 | 37.70 | 33.52 | 13.87 | 25.53 | 28.25 |
| 2960 | 1176.2 | 22.956 | 0.01 | 0.01 | -0.03 | -0.01 | 0.04 | -0.01 | 0.00 | 28.66 | 38.01 | 47.43 | 17.46 | 27.11 | 20.37 |
| 3000 | 1238.7 | 24.297 | 0.00 | -0.01 | -0.03 | -0.01 | 0.02 | -0.01 | 0.00 | 39.94 | 39.34 | 51.83 | 26.90 | 33.50 | 28.23 |

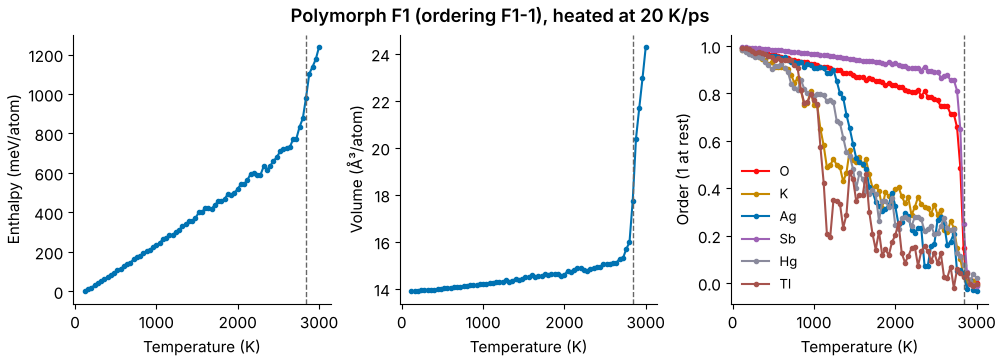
The enthalpy (from the first point), volume and each element's order as polymorph F1 (ordering F1-1) is heated at 20 K/ps in the learned potential. The dashed line, at 2840 K, is where the order's mean over the atoms falls under 0.25 for good.

Heated at 20 K/ps, the crystal lost its order at about 2840 K and flowed from there. A perfect crystal with no surface superheats at this rate, so it would melt below where it flowed.

Another run, with the order's mean over the atoms, and the least move among the elements:

| T (K) | Enthalpy (meV/atom) | V (Å³/atom) | Mean order | Move |
| --- | --- | --- | --- | --- |
| 120 | 0.0 | 13.880 | 0.99 | 0.00 |
| 160 | 9.2 | 13.891 | 0.99 | 0.00 |
| 200 | 20.6 | 13.926 | 0.98 | 0.00 |
| 240 | 30.1 | 13.918 | 0.98 | 0.00 |
| 280 | 39.6 | 13.930 | 0.98 | 0.00 |
| 320 | 52.0 | 13.953 | 0.97 | 0.00 |
| 360 | 60.7 | 13.954 | 0.97 | 0.00 |
| 400 | 74.7 | 13.976 | 0.97 | 0.00 |
| 440 | 80.2 | 13.990 | 0.97 | 0.00 |
| 480 | 94.8 | 14.025 | 0.96 | 0.00 |
| 520 | 102.9 | 14.007 | 0.96 | 0.00 |
| 560 | 115.8 | 14.028 | 0.96 | 0.00 |
| 600 | 127.6 | 14.048 | 0.95 | 0.00 |
| 640 | 138.1 | 14.081 | 0.95 | 0.00 |
| 680 | 146.7 | 14.059 | 0.95 | 0.00 |
| 720 | 159.4 | 14.090 | 0.94 | 0.00 |
| 760 | 174.2 | 14.133 | 0.93 | 0.00 |
| 800 | 185.7 | 14.150 | 0.93 | 0.00 |
| 840 | 181.0 | 14.130 | 0.93 | 0.00 |
| 880 | 199.4 | 14.155 | 0.92 | 0.00 |
| 920 | 218.4 | 14.221 | 0.91 | 0.00 |
| 960 | 226.4 | 14.221 | 0.89 | 0.00 |
| 1000 | 237.6 | 14.199 | 0.88 | 0.00 |
| 1040 | 244.0 | 14.239 | 0.89 | 0.00 |
| 1080 | 254.1 | 14.236 | 0.87 | 0.00 |
| 1120 | 266.0 | 14.252 | 0.88 | 0.00 |
| 1160 | 282.7 | 14.282 | 0.87 | 0.00 |
| 1200 | 293.2 | 14.299 | 0.87 | 0.00 |
| 1240 | 302.4 | 14.282 | 0.87 | 0.00 |
| 1280 | 310.3 | 14.341 | 0.86 | 0.00 |
| 1320 | 334.8 | 14.387 | 0.84 | 0.00 |
| 1360 | 336.7 | 14.336 | 0.84 | 0.00 |
| 1400 | 354.9 | 14.398 | 0.84 | 0.00 |
| 1440 | 353.6 | 14.367 | 0.83 | 0.00 |
| 1480 | 380.1 | 14.390 | 0.82 | 0.00 |
| 1520 | 391.1 | 14.438 | 0.83 | 0.00 |
| 1560 | 398.1 | 14.458 | 0.81 | 0.00 |
| 1600 | 411.4 | 14.463 | 0.80 | 0.00 |
| 1640 | 421.7 | 14.531 | 0.78 | 0.00 |
| 1680 | 437.0 | 14.530 | 0.80 | 0.00 |
| 1720 | 436.4 | 14.463 | 0.78 | 0.01 |
| 1760 | 449.7 | 14.550 | 0.78 | 0.00 |
| 1800 | 486.0 | 14.618 | 0.76 | 0.00 |
| 1840 | 486.6 | 14.634 | 0.76 | 0.00 |
| 1880 | 495.9 | 14.687 | 0.77 | 0.00 |
| 1920 | 500.0 | 14.704 | 0.76 | 0.00 |
| 1960 | 511.0 | 14.748 | 0.75 | 0.00 |
| 2000 | 521.3 | 14.676 | 0.75 | 0.01 |
| 2040 | 544.3 | 14.777 | 0.73 | 0.01 |
| 2080 | 543.4 | 14.777 | 0.72 | 0.01 |
| 2120 | 556.7 | 14.813 | 0.73 | 0.00 |
| 2160 | 571.0 | 14.795 | 0.72 | 0.01 |
| 2200 | 593.5 | 14.825 | 0.71 | 0.01 |
| 2240 | 594.7 | 14.814 | 0.72 | 0.01 |
| 2280 | 604.2 | 14.846 | 0.72 | 0.01 |
| 2320 | 616.7 | 14.872 | 0.71 | 0.01 |
| 2360 | 622.6 | 14.843 | 0.71 | 0.01 |
| 2400 | 659.9 | 14.945 | 0.68 | 0.01 |
| 2440 | 660.1 | 14.987 | 0.68 | 0.01 |
| 2480 | 690.2 | 15.115 | 0.68 | 0.01 |
| 2520 | 668.6 | 14.904 | 0.69 | 0.01 |
| 2560 | 701.6 | 15.100 | 0.68 | 0.01 |
| 2600 | 740.8 | 15.306 | 0.64 | 0.01 |
| 2640 | 757.9 | 15.283 | 0.64 | 0.02 |
| 2680 | 776.0 | 15.401 | 0.63 | 0.02 |
| 2720 | 798.8 | 15.447 | 0.60 | 0.06 |
| 2760 | 853.1 | 16.186 | 0.45 | 0.40 |
| 2800 | 947.7 | 17.789 | 0.20 | 1.86 |
| 2840 | 1085.6 | 19.835 | 0.03 | 5.85 |
| 2880 | 1184.3 | 21.763 | 0.02 | 13.91 |
| 2920 | 1212.8 | 23.218 | 0.00 | 26.32 |
| 2960 | 1237.6 | 24.731 | 0.00 | 32.85 |
| 3000 | 1282.3 | 25.381 | 0.01 | 35.04 |

Another run, with the order's mean over the atoms, and the least move among the elements:

| T (K) | Enthalpy (meV/atom) | V (Å³/atom) | Mean order | Move |
| --- | --- | --- | --- | --- |
| 120 | 0.0 | 13.873 | 0.99 | 0.00 |
| 160 | 9.5 | 13.895 | 0.99 | 0.00 |
| 200 | 19.6 | 13.938 | 0.99 | 0.00 |
| 240 | 30.9 | 13.917 | 0.98 | 0.00 |
| 280 | 40.7 | 13.926 | 0.98 | 0.00 |
| 320 | 51.6 | 13.946 | 0.98 | 0.00 |
| 360 | 63.5 | 13.976 | 0.97 | 0.00 |
| 400 | 71.7 | 13.970 | 0.97 | 0.00 |
| 440 | 80.6 | 13.989 | 0.97 | 0.00 |
| 480 | 91.3 | 13.982 | 0.96 | 0.00 |
| 520 | 104.3 | 13.995 | 0.96 | 0.00 |
| 560 | 117.1 | 14.018 | 0.96 | 0.00 |
| 600 | 125.3 | 14.063 | 0.95 | 0.00 |
| 640 | 137.1 | 14.048 | 0.95 | 0.00 |
| 680 | 150.1 | 14.073 | 0.95 | 0.00 |
| 720 | 159.2 | 14.104 | 0.95 | 0.00 |
| 760 | 165.5 | 14.090 | 0.94 | 0.00 |
| 800 | 175.1 | 14.082 | 0.94 | 0.00 |
| 840 | 187.1 | 14.131 | 0.93 | 0.00 |
| 880 | 194.9 | 14.147 | 0.92 | 0.00 |
| 920 | 216.3 | 14.189 | 0.91 | 0.00 |
| 960 | 223.1 | 14.171 | 0.91 | 0.00 |
| 1000 | 235.4 | 14.210 | 0.91 | 0.00 |
| 1040 | 244.9 | 14.243 | 0.91 | 0.00 |
| 1080 | 267.4 | 14.274 | 0.89 | 0.00 |
| 1120 | 262.5 | 14.267 | 0.89 | 0.00 |
| 1160 | 284.4 | 14.282 | 0.86 | 0.00 |
| 1200 | 294.8 | 14.296 | 0.87 | 0.00 |
| 1240 | 310.8 | 14.332 | 0.87 | 0.00 |
| 1280 | 312.9 | 14.313 | 0.85 | 0.00 |
| 1320 | 324.5 | 14.362 | 0.85 | 0.00 |
| 1360 | 338.6 | 14.371 | 0.85 | 0.00 |
| 1400 | 350.1 | 14.392 | 0.84 | 0.00 |
| 1440 | 378.4 | 14.433 | 0.82 | 0.00 |
| 1480 | 394.1 | 14.402 | 0.81 | 0.00 |
| 1520 | 405.5 | 14.543 | 0.79 | 0.00 |
| 1560 | 399.5 | 14.490 | 0.79 | 0.00 |
| 1600 | 419.1 | 14.528 | 0.79 | 0.00 |
| 1640 | 430.1 | 14.447 | 0.78 | 0.01 |
| 1680 | 438.8 | 14.524 | 0.77 | 0.00 |
| 1720 | 436.3 | 14.554 | 0.77 | 0.00 |
| 1760 | 464.6 | 14.575 | 0.75 | 0.01 |
| 1800 | 467.1 | 14.542 | 0.75 | 0.00 |
| 1840 | 491.7 | 14.715 | 0.75 | 0.01 |
| 1880 | 490.6 | 14.687 | 0.75 | 0.00 |
| 1920 | 504.4 | 14.648 | 0.74 | 0.01 |
| 1960 | 511.9 | 14.630 | 0.74 | 0.00 |
| 2000 | 528.2 | 14.716 | 0.75 | 0.00 |
| 2040 | 532.6 | 14.625 | 0.75 | 0.01 |
| 2080 | 536.4 | 14.721 | 0.75 | 0.01 |
| 2120 | 546.1 | 14.703 | 0.74 | 0.01 |
| 2160 | 589.4 | 14.854 | 0.72 | 0.01 |
| 2200 | 592.1 | 14.833 | 0.71 | 0.01 |
| 2240 | 600.0 | 14.934 | 0.71 | 0.01 |
| 2280 | 607.0 | 14.785 | 0.73 | 0.01 |
| 2320 | 625.6 | 14.860 | 0.71 | 0.01 |
| 2360 | 623.5 | 14.843 | 0.71 | 0.01 |
| 2400 | 651.9 | 14.862 | 0.71 | 0.01 |
| 2440 | 664.6 | 15.058 | 0.69 | 0.01 |
| 2480 | 693.5 | 15.047 | 0.67 | 0.01 |
| 2520 | 686.4 | 15.088 | 0.67 | 0.01 |
| 2560 | 716.8 | 15.064 | 0.66 | 0.01 |
| 2600 | 724.6 | 15.084 | 0.66 | 0.01 |
| 2640 | 729.1 | 15.117 | 0.67 | 0.01 |
| 2680 | 719.1 | 15.126 | 0.67 | 0.01 |
| 2720 | 784.0 | 15.319 | 0.64 | 0.01 |
| 2760 | 784.8 | 15.393 | 0.65 | 0.01 |
| 2800 | 810.9 | 15.324 | 0.64 | 0.02 |
| 2840 | 846.4 | 15.466 | 0.58 | 0.05 |
| 2880 | 969.0 | 16.883 | 0.28 | 0.99 |
| 2920 | 1110.4 | 19.766 | 0.03 | 5.06 |
| 2960 | 1205.7 | 22.106 | 0.01 | 14.33 |
| 3000 | 1253.6 | 24.499 | 0.00 | 26.95 |
| 3040 | 1296.0 | 26.797 | 0.00 | 36.40 |
| 3080 | 1302.1 | 28.318 | 0.00 | 41.52 |

Read in the same way, the runs give:

| Run | Order lost (K) | Flows (K) |
| --- | --- | --- |
| 1 | 2840 | 2840 |
| 2 | 2800 | 2800 |
| 3 | 2920 | 2920 |

Over 3 independent heating runs the order was lost at 2853 ± 35 K. That error is the runs' scatter, and leaves out the potential's own. It is the standard error of the mean, or half the step between rows if that is larger.

#### The crystal beside its own melt

A second copy of the box was melted, and cooled to 2000 K. That melt and the crystal were each followed there for 8 ps at zero pressure. The enthalpy is from the crystal at rest. Errors are from five blocks, and are doubled, since blocks so short are correlated.

|  | Enthalpy (meV/atom) | V (Å³/atom) |
| --- | --- | --- |
| Crystal | 555.0 ± 5.0 | 14.698 ± 0.022 |
| Melt | 916.8 ± 13.6 | 22.085 ± 0.105 |

So the heat of melting at that temperature is 916.8 − 555.0 = 362 ± 14 meV per atom, and the volume changes by 22.085/14.698 − 1 = 50%. A melt that is thick at that temperature may not have had time to settle, which those errors leave out.

A surface takes away the barrier to melting, so such a melt was stacked on a slab of the crystal 44.7 Å thick, cut across the c axis where that leaves the least dipole. That gave 1440 atoms, 79.4 Å long, with two interfaces of 314 Å². Copies settled for 4 ps at each temperature and then ran for 40 ps at zero pressure. Melting takes up heat and freezing gives it out, so the enthalpy shows which side grows. The table has it in meV per atom, from the mean of each run's first three values.

| Time (ps) | 1590 K | 1790 K | 1990 K | 2190 K | 2390 K | 2580 K |
| --- | --- | --- | --- | --- | --- | --- |
| 1 | 0.5 | -5.3 | -2.5 | 0.4 | -20.1 | -16.8 |
| 3 | 0.9 | 3.7 | 0.5 | 2.9 | 4.8 | 0.4 |
| 5 | -1.4 | 1.6 | 1.9 | -3.3 | 15.2 | 16.4 |
| 7 | -11.3 | 0.2 | 8.2 | 6.1 | 13.7 | 24.8 |
| 9 | -4.3 | -5.1 | 10.1 | -6.7 | 10.7 | 46.0 |
| 11 | -11.6 | -4.4 | 3.4 | -10.2 | 14.0 | 59.5 |
| 13 | -12.6 | -4.0 | -12.2 | 4.2 | 21.0 | 57.0 |
| 15 | -15.5 | 1.7 | 1.2 | 10.3 | 24.1 | 71.8 |
| 17 | -20.7 | 5.6 | 8.5 | 10.7 | 36.8 | 85.1 |
| 19 | -21.8 | 7.3 | 14.4 | 8.3 | 34.3 | 85.0 |
| 21 | -19.6 | 9.4 | 2.3 | 22.3 | 34.1 | 93.2 |
| 23 | -24.3 | 6.9 | 3.6 | 15.2 | 35.7 | 136.5 |
| 25 | -23.1 | -0.7 | -1.2 | 13.0 | 32.3 | 122.6 |
| 27 | -12.6 | -2.9 | 1.8 | 36.9 | 44.6 | 114.0 |
| 29 | -24.6 | 0.7 | -0.9 | 25.2 | 45.5 | 146.5 |
| 31 | -29.2 | -0.9 | 8.5 | 28.7 | 54.4 | 166.7 |
| 33 | -20.3 | -13.5 | 9.7 | 17.7 | 65.8 | 170.0 |
| 35 | -25.7 | -5.5 | 5.5 | 30.9 | 75.4 | 171.0 |
| 37 | -17.6 | -6.5 | 16.8 | 36.9 | 66.7 | 189.7 |
| 39 | -21.4 | -7.0 | 19.8 | 37.2 | 79.1 | 189.9 |

The mean of the last three values, over the heat of melting of 362 meV per atom, is the run's rise, which is about the share of the box that melted between those times. It misses what melted sooner, so it can be small in a hot run whose slab has gone. Its error is from the scatter between successive values, taken 1.6 times since they are correlated. The table also gives the share of each element's atoms in the slab that ended within 1.5 Å of where they began, and the share of the melt's atoms within 0.7 Å of the crystal's lattice, carried on beyond its faces, at the start and at the end. A run melts if its rise is over 6% and over twice its error. If instead no element kept 30% of its places, its slab counts as gone, by melting while it settled, provided that a colder run melted. Otherwise it has only left its places, as sliding would do too. It grows if half the melt ends on the lattice, or if the enthalpy fell by 6% and the share on the lattice rose by 10 points, since a cold melt also gives out heat by relaxing.

| T (K) | Rise (%) | O kept (%) | K kept (%) | Ag kept (%) | Sb kept (%) | Hg kept (%) | Tl kept (%) | Melt on the lattice (%) | Verdict |
| --- | --- | --- | --- | --- | --- | --- | --- | --- | --- |
| 1590 | -6 ± 2 | 92 | 5 | 44 | 98 | 31 | 25 | 4 to 4 | steady |
| 1790 | -2 ± 1 | 89 | 12 | 16 | 96 | 25 | 19 | 4 to 5 | steady |
| 1990 | 4 ± 2 | 83 | 3 | 3 | 95 | 16 | 9 | 5 to 6 | steady |
| 2190 | 10 ± 2 | 73 | 0 | 6 | 81 | 6 | 9 | 4 to 4 | melts |
| 2390 | 20 ± 2 | 53 | 0 | 6 | 61 | 3 | 6 | 4 to 4 | melts |
| 2580 | 51 ± 3 | 14 | 2 | 0 | 26 | 2 | 3 | 5 to 4 | melts |

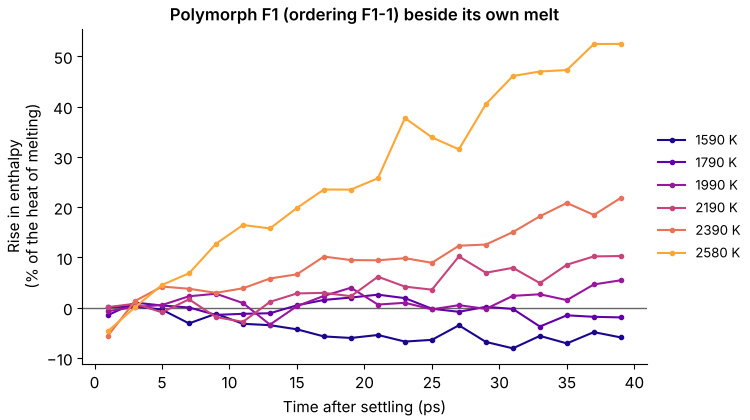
The enthalpy of a box of polymorph F1 (ordering F1-1) and its melt against time, at 6 temperatures, from each run's start and as a share of the heat of melting. A rising line is melting, and a falling one is growth or a relaxing melt. A level line is a slab that neither melts nor grows, or one that has already gone.

Beside its own melt it melted from 2190 K, and at 1990 K did not clearly melt in 40 ps. It was never seen to grow, so the melting point may be well below 2190 K, and below runs in which the slab stood. A complex crystal grows far more slowly than it melts, and a slab this thin can melt a little below the bulk. This is melting to a liquid of the same composition, and a real sample may first split into other compounds, which takes longer than any of these runs.

#### Runs at fixed temperatures

Independent runs began from the crystal at rest. Each settled for 10 ps and was measured for 20 ps at zero pressure, and then ran for 20 ps in its mean cell with a weak thermostat, so that the vibrations are undisturbed. The temperatures were chosen from the runs above. The enthalpy is measured from the crystal at rest, and errors are from five blocks.

| T set (K) | T found (K) | Enthalpy (meV/atom) | V (Å³/atom) | a (Å) | b (Å) | c (Å) | α (°) | β (°) | γ (°) |
| --- | --- | --- | --- | --- | --- | --- | --- | --- | --- |
| 300 | 299 | 78.1 ± 0.8 | 13.942 ± 0.006 | 7.345 ± 0.002 | 10.351 ± 0.005 | 12.699 ± 0.005 | 113.98 ± 0.04 | 106.83 ± 0.02 | 90.07 ± 0.03 |
| 725 | 725 | 192.0 ± 1.1 | 14.079 ± 0.004 | 7.360 ± 0.004 | 10.386 ± 0.001 | 12.752 ± 0.009 | 114.06 ± 0.02 | 106.70 ± 0.06 | 90.06 ± 0.03 |
| 1150 | 1128 | 305.6 ± 2.0 | 14.265 ± 0.008 | 7.390 ± 0.003 | 10.437 ± 0.005 | 12.794 ± 0.011 | 113.99 ± 0.02 | 106.63 ± 0.08 | 90.10 ± 0.05 |
| 1600 | 1592 | 438.6 ± 2.7 | 14.493 ± 0.006 | 7.429 ± 0.007 | 10.497 ± 0.010 | 12.868 ± 0.009 | 113.92 ± 0.05 | 106.89 ± 0.14 | 90.08 ± 0.04 |
| 2025 | 2017 | 564.0 ± 2.3 | 14.693 ± 0.012 | 7.449 ± 0.009 | 10.563 ± 0.016 | 12.946 ± 0.015 | 114.07 ± 0.10 | 106.89 ± 0.12 | 90.00 ± 0.06 |

A run that is still changing shows a drift. These are successive tenths of each measured stretch, as the enthalpy in meV per atom and V in Å³ per atom.

| Tenth | 300 K | 725 K | 1150 K | 1600 K | 2025 K |
| --- | --- | --- | --- | --- | --- |
| 1 | 78.4, 13.950 | 193.6, 14.102 | 305.5, 14.267 | 447.9, 14.455 | 576.4, 14.750 |
| 2 | 80.4, 13.959 | 195.4, 14.071 | 307.7, 14.268 | 445.7, 14.516 | 553.0, 14.626 |
| 3 | 80.6, 13.941 | 193.0, 14.075 | 312.3, 14.249 | 441.9, 14.464 | 549.3, 14.645 |
| 4 | 79.3, 13.934 | 196.4, 14.081 | 312.1, 14.292 | 423.7, 14.487 | 566.6, 14.735 |
| 5 | 79.0, 13.958 | 189.4, 14.075 | 305.0, 14.270 | 428.2, 14.479 | 569.3, 14.637 |
| 6 | 78.7, 13.941 | 193.0, 14.097 | 304.6, 14.310 | 437.1, 14.507 | 553.8, 14.674 |
| 7 | 76.7, 13.927 | 190.8, 14.057 | 307.6, 14.255 | 442.4, 14.508 | 559.9, 14.684 |
| 8 | 75.6, 13.917 | 187.8, 14.095 | 302.2, 14.260 | 437.3, 14.512 | 567.2, 14.715 |
| 9 | 75.7, 13.949 | 186.6, 14.058 | 299.0, 14.235 | 444.1, 14.498 | 563.2, 14.666 |
| 10 | 76.9, 13.944 | 193.9, 14.075 | 300.2, 14.243 | 438.2, 14.506 | 581.1, 14.797 |

Straight lines were put through the runs at 300 and 725 K. They take the two coldest runs, and further ones for as long as the framework stands, no element diffuses and the relaxed frame stays within 3 meV per atom of the coldest's (below). A line's slope is Σ (T − T̄) y / Σ (T − T̄)², where T is the temperature found and Σ (T − T̄)² = 90738 K². With y = ln V, the volume's expansion is 2.075/90738 = 23 ± 1 × 10⁻⁶/K. The same for a, b and c gives 5 ± 1, 8 ± 1 and 10 ± 2 × 10⁻⁶/K. With y the enthalpy in meV, the heat capacity is 24254/90738 = 0.2673 meV/K per atom, or 3.10 ± 0.04 k. The errors are from the blocks' errors, or from the points' scatter about the line where that is larger. These are means over that range with classical nuclei, and a classical harmonic crystal has exactly 3 k.

#### Whether it survives

The last frame of each run was relaxed at 0 K, cell and all. A crystal that only vibrated returns to its starting energy, one that gathered defects ends above it, and an end below it is a lower structure or distortion that this box can hold. The framework counts as standing if the order's mean over the atoms is over 0.2 and some element's is over 0.3.

| T (K) | O order | K order | Ag order | Sb order | Hg order | Tl order | Mean order | Relaxed energy (meV/atom) | Relaxed V (Å³/atom) | Atoms off their sites |
| --- | --- | --- | --- | --- | --- | --- | --- | --- | --- | --- |
| 300 | 0.98 | 0.96 | 0.98 | 0.99 | 0.94 | 0.97 | 0.98 | 0.0 | 13.848 | 0 |
| 725 | 0.94 | 0.89 | 0.94 | 0.98 | 0.88 | 0.88 | 0.94 | 0.0 | 13.848 | 0 |
| 1150 | 0.91 | 0.44 | 0.81 | 0.96 | 0.60 | 0.18 | 0.84 | 4.3 | 13.860 | 13 K, 3 Ag, 8 Hg, 11 Tl |
| 1600 | 0.87 | 0.38 | 0.25 | 0.94 | 0.33 | 0.12 | 0.77 | 4.6 | 13.858 | 18 K, 11 Ag, 20 Hg, 15 Tl |
| 2025 | 0.83 | 0.37 | 0.33 | 0.92 | 0.37 | 0.07 | 0.75 | 8.3 | 13.862 | 20 K, 10 Ag, 23 Hg, 13 Tl |

The framework stood for 50 ps at 300, 725, 1150, 1600 and 2025 K. Relaxed at 0 K, the last frame from 300 and 725 K returned to the starting structure. That from 2025 K ended 8.3 meV per atom above the starting structure, with 66 atoms more than 0.7 Å from any starting site of their element, and 1150 and 1600 K gave a higher state too. K diffused through the standing framework at 1600 and 2025 K, with D = 2.0 × 10⁻⁵ cm²/s at 2025 K. K changed place at 1150 K without travelling far, whether by hops, by groups that turn or by a part that slid. Ag diffused through the standing framework at 2025 K, with D = 1.2 × 10⁻⁵ cm²/s at 2025 K. Ag changed place at 1600 K without travelling far, whether by hops, by groups that turn or by a part that slid. Hg changed place at 1600 and 2025 K without travelling far, whether by hops, by groups that turn or by a part that slid. Most Hg atoms were at some time over 1 Å from their first site at 1150 K, though no D was resolved. Wide swings, groups that turn or tilt, and a few hops can each do that. Tl diffused through the standing framework at 1600 and 2025 K, with D = 1.4 × 10⁻⁵ cm²/s at 2025 K. Tl changed place at 1150 K without travelling far, whether by hops, by groups that turn or by a part that slid.

#### Thermal motion

The atoms' paths were followed over the last 40 ps of each run.

The mean squared displacement of O, in Å²:

| Time (ps) | 300 K | 725 K | 1150 K | 1600 K | 2025 K |
| --- | --- | --- | --- | --- | --- |
| 0.05 | 0.035 | 0.086 | 0.140 | 0.201 | 0.260 |
| 0.10 | 0.041 | 0.102 | 0.166 | 0.243 | 0.316 |
| 0.15 | 0.038 | 0.096 | 0.159 | 0.234 | 0.308 |
| 0.25 | 0.038 | 0.095 | 0.160 | 0.239 | 0.316 |
| 0.45 | 0.036 | 0.092 | 0.155 | 0.228 | 0.303 |
| 0.75 | 0.037 | 0.093 | 0.155 | 0.228 | 0.300 |
| 1.35 | 0.036 | 0.091 | 0.155 | 0.227 | 0.300 |
| 2.30 | 0.037 | 0.092 | 0.156 | 0.228 | 0.299 |
| 4.00 | 0.036 | 0.091 | 0.155 | 0.230 | 0.302 |
| 6.00 | 0.036 | 0.092 | 0.160 | 0.229 | 0.299 |
| 8.00 | 0.036 | 0.092 | 0.156 | 0.227 | 0.305 |
| 10.00 | 0.036 | 0.092 | 0.155 | 0.232 | 0.302 |
| 12.00 | 0.036 | 0.091 | 0.155 | 0.229 | 0.305 |
| 14.00 | 0.036 | 0.095 | 0.156 | 0.231 | 0.307 |
| 16.00 | 0.036 | 0.090 | 0.157 | 0.227 | 0.300 |

The mean squared displacement of K, in Å²:

| Time (ps) | 300 K | 725 K | 1150 K | 1600 K | 2025 K |
| --- | --- | --- | --- | --- | --- |
| 0.05 | 0.038 | 0.095 | 0.151 | 0.212 | 0.264 |
| 0.10 | 0.088 | 0.226 | 0.377 | 0.538 | 0.684 |
| 0.15 | 0.102 | 0.274 | 0.490 | 0.718 | 0.941 |
| 0.25 | 0.119 | 0.330 | 0.617 | 0.919 | 1.233 |
| 0.45 | 0.154 | 0.448 | 0.874 | 1.326 | 1.744 |
| 0.75 | 0.113 | 0.464 | 1.148 | 1.775 | 2.442 |
| 1.35 | 0.123 | 0.380 | 1.565 | 2.424 | 3.525 |
| 2.30 | 0.115 | 0.387 | 2.207 | 3.292 | 4.866 |
| 4.00 | 0.115 | 0.402 | 3.118 | 4.512 | 7.038 |
| 6.00 | 0.118 | 0.405 | 4.015 | 6.151 | 9.673 |
| 8.00 | 0.116 | 0.412 | 4.552 | 7.273 | 12.213 |
| 10.00 | 0.105 | 0.423 | 5.222 | 8.689 | 14.095 |
| 12.00 | 0.119 | 0.385 | 5.590 | 10.039 | 16.302 |
| 14.00 | 0.105 | 0.416 | 5.992 | 10.623 | 18.795 |
| 16.00 | 0.121 | 0.383 | 6.227 | 11.376 | 21.671 |

The mean squared displacement of Ag, in Å²:

| Time (ps) | 300 K | 725 K | 1150 K | 1600 K | 2025 K |
| --- | --- | --- | --- | --- | --- |
| 0.05 | 0.016 | 0.039 | 0.064 | 0.086 | 0.109 |
| 0.10 | 0.054 | 0.128 | 0.210 | 0.280 | 0.355 |
| 0.15 | 0.095 | 0.221 | 0.364 | 0.489 | 0.624 |
| 0.25 | 0.134 | 0.318 | 0.552 | 0.780 | 1.037 |
| 0.45 | 0.153 | 0.366 | 0.643 | 0.980 | 1.427 |
| 0.75 | 0.138 | 0.333 | 0.671 | 1.153 | 1.880 |
| 1.35 | 0.103 | 0.273 | 0.620 | 1.370 | 2.420 |
| 2.30 | 0.119 | 0.291 | 0.657 | 1.842 | 3.268 |
| 4.00 | 0.109 | 0.306 | 0.729 | 2.566 | 4.470 |
| 6.00 | 0.123 | 0.320 | 0.746 | 3.264 | 6.359 |
| 8.00 | 0.117 | 0.306 | 0.836 | 3.866 | 8.082 |
| 10.00 | 0.112 | 0.280 | 0.960 | 4.364 | 10.023 |
| 12.00 | 0.128 | 0.310 | 0.965 | 5.005 | 11.212 |
| 14.00 | 0.115 | 0.263 | 0.978 | 5.849 | 12.244 |
| 16.00 | 0.116 | 0.314 | 1.041 | 6.568 | 13.054 |

The mean squared displacement of Sb, in Å²:

| Time (ps) | 300 K | 725 K | 1150 K | 1600 K | 2025 K |
| --- | --- | --- | --- | --- | --- |
| 0.05 | 0.010 | 0.024 | 0.039 | 0.056 | 0.070 |
| 0.10 | 0.017 | 0.044 | 0.072 | 0.107 | 0.139 |
| 0.15 | 0.018 | 0.045 | 0.076 | 0.116 | 0.152 |
| 0.25 | 0.017 | 0.044 | 0.075 | 0.115 | 0.150 |
| 0.45 | 0.014 | 0.038 | 0.065 | 0.101 | 0.138 |
| 0.75 | 0.015 | 0.039 | 0.067 | 0.103 | 0.137 |
| 1.35 | 0.015 | 0.038 | 0.067 | 0.103 | 0.137 |
| 2.30 | 0.015 | 0.039 | 0.067 | 0.105 | 0.138 |
| 4.00 | 0.015 | 0.039 | 0.068 | 0.104 | 0.141 |
| 6.00 | 0.014 | 0.039 | 0.071 | 0.104 | 0.144 |
| 8.00 | 0.015 | 0.038 | 0.069 | 0.099 | 0.143 |
| 10.00 | 0.014 | 0.041 | 0.067 | 0.104 | 0.140 |
| 12.00 | 0.014 | 0.039 | 0.070 | 0.102 | 0.144 |
| 14.00 | 0.015 | 0.040 | 0.070 | 0.108 | 0.142 |
| 16.00 | 0.016 | 0.038 | 0.069 | 0.103 | 0.138 |

The mean squared displacement of Hg, in Å²:

| Time (ps) | 300 K | 725 K | 1150 K | 1600 K | 2025 K |
| --- | --- | --- | --- | --- | --- |
| 0.05 | 0.009 | 0.021 | 0.034 | 0.048 | 0.059 |
| 0.10 | 0.029 | 0.073 | 0.119 | 0.163 | 0.200 |
| 0.15 | 0.056 | 0.139 | 0.226 | 0.310 | 0.382 |
| 0.25 | 0.112 | 0.284 | 0.466 | 0.642 | 0.794 |
| 0.45 | 0.165 | 0.445 | 0.783 | 1.132 | 1.447 |
| 0.75 | 0.119 | 0.366 | 0.848 | 1.417 | 1.884 |
| 1.35 | 0.101 | 0.281 | 0.795 | 1.639 | 2.310 |
| 2.30 | 0.105 | 0.315 | 0.907 | 2.017 | 2.893 |
| 4.00 | 0.099 | 0.321 | 0.986 | 2.566 | 3.733 |
| 6.00 | 0.105 | 0.315 | 1.058 | 3.070 | 4.529 |
| 8.00 | 0.100 | 0.304 | 1.117 | 3.446 | 5.065 |
| 10.00 | 0.107 | 0.309 | 1.151 | 3.737 | 5.540 |
| 12.00 | 0.115 | 0.305 | 1.220 | 4.136 | 5.976 |
| 14.00 | 0.099 | 0.296 | 1.289 | 4.257 | 6.664 |
| 16.00 | 0.102 | 0.309 | 1.284 | 4.377 | 6.650 |

The mean squared displacement of Tl, in Å²:

| Time (ps) | 300 K | 725 K | 1150 K | 1600 K | 2025 K |
| --- | --- | --- | --- | --- | --- |
| 0.05 | 0.009 | 0.021 | 0.035 | 0.048 | 0.061 |
| 0.10 | 0.031 | 0.078 | 0.129 | 0.175 | 0.219 |
| 0.15 | 0.062 | 0.155 | 0.257 | 0.347 | 0.434 |
| 0.25 | 0.124 | 0.312 | 0.531 | 0.716 | 0.898 |
| 0.45 | 0.162 | 0.449 | 0.855 | 1.193 | 1.522 |
| 0.75 | 0.084 | 0.349 | 1.033 | 1.526 | 2.053 |
| 1.35 | 0.106 | 0.310 | 1.367 | 2.192 | 3.014 |
| 2.30 | 0.105 | 0.324 | 1.877 | 3.159 | 4.381 |
| 4.00 | 0.103 | 0.331 | 2.444 | 4.419 | 6.799 |
| 6.00 | 0.100 | 0.313 | 3.047 | 6.153 | 9.099 |
| 8.00 | 0.095 | 0.338 | 3.619 | 7.382 | 11.678 |
| 10.00 | 0.101 | 0.312 | 4.279 | 8.987 | 13.870 |
| 12.00 | 0.102 | 0.347 | 4.802 | 10.187 | 15.016 |
| 14.00 | 0.092 | 0.325 | 5.030 | 10.712 | 15.839 |
| 16.00 | 0.095 | 0.346 | 5.472 | 10.842 | 17.137 |

U is the variance of an atom's position along one direction, for the atoms that kept to one site, with their mean position over each picosecond within 1 Å of it, and B = 8π²U is the thermal factor that diffraction would measure. Their errors are from the scatter among copies of one site, and from how far the run was off its temperature, and are doubled, since the copies don't move independently. The counts and the furthest move compare an atom's mean position in the last picosecond with that in the first, so they leave out vibration and fast turning. D is a sixth of the slope of the mean squared displacement, between a tenth and four tenths of the run. It is resolved if it's over three times its error, from resampling the atoms, and ten atoms went beyond 2 Å, or if it's over twice its error and five went beyond 6 Å. The element then diffuses if two went beyond 6 Å, and otherwise D is an upper limit. Short of that, it changes place if any atom went beyond 2 Å, and strays if over a quarter of its atoms didn't keep to one site. Otherwise it vibrates, off its site if half its atoms ended over 0.5 Å from any.

| T (K) | Element | Atoms | Kept one site | Median from a site (Å) | U (Å²) | B (Å²) | Over 2 Å | Over 6 Å | Furthest (Å) | D (cm²/s) | Verdict |
| --- | --- | --- | --- | --- | --- | --- | --- | --- | --- | --- | --- |
| 300 | O | 288 | 288 | 0.02 | 0.0060 ± 0.0001 | 0.48 ± 0.01 | 0 | 0 | 0.1 | not resolved | vibrates |
| 300 | K | 32 | 32 | 0.03 | 0.0189 ± 0.0010 | 1.50 ± 0.08 | 0 | 0 | 0.1 | not resolved | vibrates |
| 300 | Ag | 16 | 16 | 0.06 | 0.0203 ± 0.0009 | 1.61 ± 0.07 | 0 | 0 | 0.2 | not resolved | vibrates |
| 300 | Sb | 96 | 96 | 0.01 | 0.0025 ± 0.0001 | 0.20 ± 0.01 | 0 | 0 | 0.0 | not resolved | vibrates |
| 300 | Hg | 32 | 32 | 0.07 | 0.0181 ± 0.0008 | 1.43 ± 0.06 | 0 | 0 | 0.2 | not resolved | vibrates |
| 300 | Tl | 16 | 16 | 0.04 | 0.0170 ± 0.0015 | 1.34 ± 0.12 | 0 | 0 | 0.1 | not resolved | vibrates |
| 725 | O | 288 | 288 | 0.04 | 0.0153 ± 0.0001 | 1.20 ± 0.01 | 0 | 0 | 0.1 | not resolved | vibrates |
| 725 | K | 32 | 24 | 0.09 | 0.0570 ± 0.0045 | 4.50 ± 0.36 | 0 | 0 | 1.2 | not resolved | vibrates |
| 725 | Ag | 16 | 16 | 0.13 | 0.0501 ± 0.0022 | 3.95 ± 0.17 | 0 | 0 | 0.4 | not resolved | vibrates |
| 725 | Sb | 96 | 96 | 0.02 | 0.0064 ± 0.0001 | 0.51 ± 0.01 | 0 | 0 | 0.1 | not resolved | vibrates |
| 725 | Hg | 32 | 32 | 0.15 | 0.0527 ± 0.0027 | 4.16 ± 0.21 | 0 | 0 | 0.4 | not resolved | vibrates |
| 725 | Tl | 16 | 13 | 0.13 | 0.0536 ± 0.0041 | 4.23 ± 0.33 | 0 | 0 | 0.7 | not resolved | vibrates |
| 1150 | O | 288 | 288 | 0.07 | 0.0260 ± 0.0010 | 2.05 ± 0.08 | 0 | 0 | 0.2 | not resolved | vibrates |
| 1150 | K | 32 | 0 | 0.58 | none | none | 23 | 0 | 5.9 | at most 4.26e-6 ± 7.40e-7 | changes place |
| 1150 | Ag | 16 | 12 | 0.20 | 0.1015 ± 0.0070 | 8.02 ± 0.56 | 1 | 0 | 3.4 | not resolved | changes place |
| 1150 | Sb | 96 | 96 | 0.05 | 0.0114 ± 0.0005 | 0.90 ± 0.04 | 0 | 0 | 0.1 | not resolved | vibrates |
| 1150 | Hg | 32 | 14 | 0.43 | 0.1035 ± 0.0064 | 8.17 ± 0.50 | 5 | 0 | 2.4 | not resolved | changes place |
| 1150 | Tl | 16 | 0 | 2.07 | none | none | 10 | 0 | 4.2 | at most 4.24e-6 ± 1.10e-6 | changes place |
| 1600 | O | 288 | 288 | 0.08 | 0.0383 ± 0.0004 | 3.03 ± 0.03 | 0 | 0 | 0.3 | not resolved | vibrates |
| 1600 | K | 32 | 0 | 1.56 | none | none | 25 | 9 | 9.8 | 9.61e-6 ± 1.60e-6 | diffuses |
| 1600 | Ag | 16 | 2 | 3.45 | none | none | 11 | 0 | 5.9 | at most 5.45e-6 ± 1.41e-6 | changes place |
| 1600 | Sb | 96 | 96 | 0.06 | 0.0176 ± 0.0002 | 1.39 ± 0.02 | 0 | 0 | 0.2 | not resolved | vibrates |
| 1600 | Hg | 32 | 0 | 0.99 | none | none | 21 | 1 | 6.9 | at most 2.53e-6 ± 3.71e-7 | changes place |
| 1600 | Tl | 16 | 0 | 2.12 | none | none | 13 | 5 | 9.4 | 9.28e-6 ± 1.65e-6 | diffuses |
| 2025 | O | 288 | 288 | 0.10 | 0.0504 ± 0.0005 | 3.98 ± 0.04 | 0 | 0 | 0.3 | not resolved | vibrates |
| 2025 | K | 32 | 0 | 1.50 | none | none | 31 | 14 | 12.4 | 1.97e-5 ± 4.16e-6 | diffuses |
| 2025 | Ag | 16 | 1 | 2.95 | none | none | 11 | 4 | 8.5 | 1.21e-5 ± 3.04e-6 | diffuses |
| 2025 | Sb | 96 | 96 | 0.07 | 0.0233 ± 0.0003 | 1.84 ± 0.02 | 0 | 0 | 0.3 | not resolved | vibrates |
| 2025 | Hg | 32 | 0 | 1.09 | none | none | 14 | 0 | 5.7 | at most 4.15e-6 ± 1.12e-6 | changes place |
| 2025 | Tl | 16 | 0 | 3.34 | none | none | 13 | 3 | 7.5 | 1.42e-5 ± 3.11e-6 | diffuses |

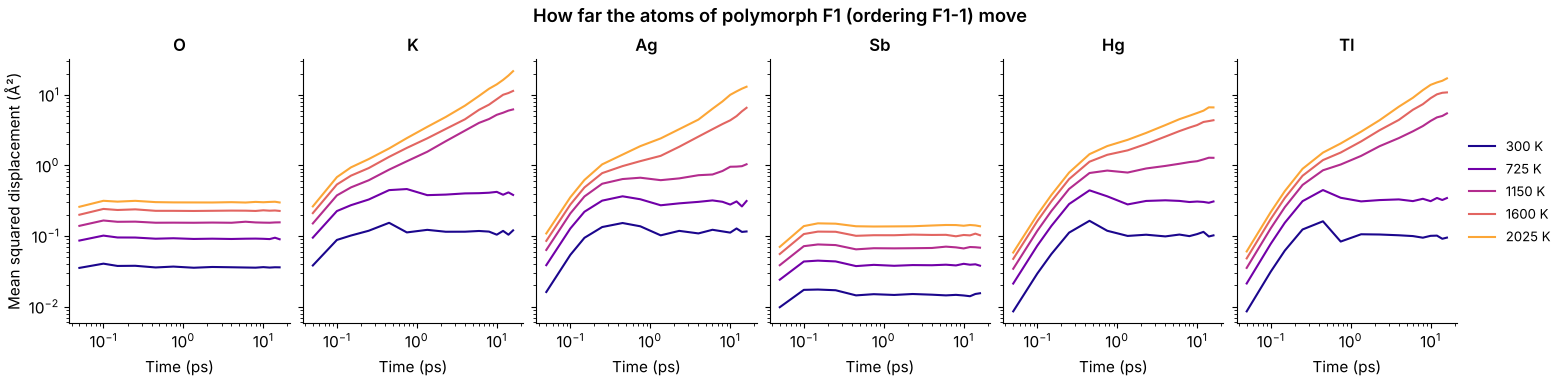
Each element's mean squared displacement against time in polymorph F1 (ordering F1-1), with no defects put in. A level line is bounded motion, such as vibration or a group's turning, and one that keeps rising is hopping, diffusion or the sliding of layers or chains.

#### Radial distributions

g(r) is the density of one element's atoms at a distance r from another's, over their mean density. It was gathered in the mean cell in steps of 0.05 Å, and is printed in steps of 0.1 Å from the first that isn't empty.

At 300 K:

| r (Å) | O–O | O–K | O–Ag | O–Sb | O–Hg | O–Tl | K–K | K–Ag | K–Sb | K–Hg | K–Tl | Ag–Ag | Ag–Sb | Ag–Hg | Ag–Tl | Sb–Sb | Sb–Hg | Sb–Tl | Hg–Hg | Hg–Tl | Tl–Tl |
| --- | --- | --- | --- | --- | --- | --- | --- | --- | --- | --- | --- | --- | --- | --- | --- | --- | --- | --- | --- | --- | --- |
| 1.85 | 0 | 0 | 0 | 0.95 | 0 | 0 | 0 | 0 | 0 | 0 | 0 | 0 | 0 | 0 | 0 | 0 | 0 | 0 | 0 | 0 | 0 |
| 1.95 | 0 | 0 | 0 | 19.49 | 0 | 0 | 0 | 0 | 0 | 0 | 0 | 0 | 0 | 0 | 0 | 0 | 0 | 0 | 0 | 0 | 0 |
| 2.05 | 0 | 0 | 0 | 7.76 | 0 | 0 | 0 | 0 | 0 | 0 | 0 | 0 | 0 | 0 | 0 | 0 | 0 | 0 | 0 | 0 | 0 |
| 2.15 | 0 | 0 | 0 | 0.19 | 0.07 | 0 | 0 | 0 | 0 | 0 | 0 | 0 | 0 | 0 | 0 | 0 | 0 | 0 | 0 | 0 | 0 |
| 2.25 | 0 | 0 | 0.19 | 0 | 0.82 | 0.04 | 0 | 0 | 0 | 0 | 0 | 0 | 0 | 0 | 0 | 0 | 0 | 0 | 0 | 0 | 0 |
| 2.35 | 0 | 0.07 | 1.10 | 0 | 2.20 | 0.31 | 0 | 0 | 0 | 0 | 0 | 0 | 0 | 0 | 0 | 0 | 0 | 0 | 0 | 0 | 0 |
| 2.45 | 0.03 | 1.07 | 3.11 | 0 | 2.55 | 1.16 | 0 | 0 | 0 | 0 | 0 | 0 | 0 | 0 | 0 | 0 | 0 | 0 | 1.05 | 0 | 0 |
| 2.55 | 0.81 | 3.87 | 3.78 | 0 | 2.03 | 1.95 | 0 | 0 | 0 | 0 | 0 | 0 | 0 | 0.25 | 0 | 0 | 0 | 0 | 11.28 | 0 | 0 |
| 2.65 | 3.88 | 5.07 | 3.44 | 0 | 1.41 | 2.55 | 0 | 0 | 0 | 0 | 0 | 0 | 0 | 3.35 | 0.06 | 0 | 0 | 0 | 9.12 | 0 | 0 |
| 2.75 | 5.92 | 3.39 | 2.38 | 0 | 0.95 | 2.70 | 0.05 | 0 | 0 | 0 | 0 | 0.22 | 0 | 12.15 | 0.49 | 0 | 0 | 0 | 2.77 | 0 | 0 |
| 2.85 | 5.14 | 1.48 | 1.30 | 0 | 0.91 | 2.35 | 0.64 | 0 | 0 | 0 | 0 | 0.61 | 0 | 15.84 | 2.44 | 0 | 0 | 0 | 0.18 | 0 | 0 |
| 2.95 | 2.64 | 0.48 | 0.59 | 0 | 0.99 | 1.61 | 2.03 | 0 | 0 | 0 | 0.07 | 2.84 | 0 | 14.49 | 5.26 | 0 | 0 | 0 | 0.09 | 0 | 0 |
| 3.05 | 0.56 | 0.13 | 0.22 | 0 | 1.00 | 0.94 | 4.48 | 0 | 0 | 0 | 0.58 | 4.12 | 0 | 7.85 | 4.30 | 0 | 0 | 0 | 0.42 | 0 | 0 |
| 3.15 | 0.05 | 0.02 | 0.06 | 0 | 1.17 | 0.59 | 5.17 | 0 | 0 | 0 | 3.28 | 5.95 | 0 | 3.47 | 3.03 | 0 | 0.03 | 0 | 1.44 | 0.15 | 0 |
| 3.25 | 0 | 0 | 0.02 | 0 | 1.04 | 0.30 | 3.10 | 0 | 0 | 0 | 6.15 | 5.21 | 0.07 | 1.40 | 1.54 | 0 | 0.43 | 0 | 2.46 | 0.27 | 0 |
| 3.35 | 0 | 0.01 | 0.01 | 0 | 0.92 | 0.27 | 1.12 | 0.02 | 0.03 | 0 | 7.24 | 4.01 | 0.50 | 0.41 | 0.67 | 0 | 1.93 | 0.07 | 3.24 | 0.90 | 0 |
| 3.45 | 0 | 0.02 | 0.01 | 0.01 | 0.84 | 0.46 | 0.30 | 0.07 | 0.76 | 0 | 6.16 | 3.65 | 2.47 | 0.07 | 0.21 | 0.02 | 2.91 | 0.49 | 3.22 | 1.42 | 0 |
| 3.55 | 0 | 0.09 | 0.03 | 0.15 | 0.77 | 0.84 | 0.13 | 0.08 | 4.54 | 0.02 | 3.41 | 2.51 | 5.54 | 0 | 0.03 | 2.91 | 2.59 | 2.17 | 2.21 | 1.65 | 0 |
| 3.65 | 0 | 0.23 | 0.11 | 1.08 | 0.79 | 1.22 | 0.08 | 0.29 | 8.32 | 0.04 | 1.91 | 1.13 | 5.99 | 0 | 0 | 15.15 | 2.51 | 4.64 | 0.94 | 1.20 | 0 |
| 3.75 | 0.02 | 0.55 | 0.45 | 2.85 | 0.89 | 1.65 | 0.15 | 0.55 | 7.07 | 0.07 | 0.74 | 0.66 | 4.99 | 0 | 0 | 6.38 | 2.94 | 5.17 | 0.37 | 0.65 | 0 |
| 3.85 | 0.53 | 1.03 | 1.06 | 2.64 | 1.02 | 1.75 | 0.34 | 1.07 | 3.04 | 0.43 | 1.08 | 0.17 | 3.09 | 0 | 0 | 0.30 | 2.99 | 4.49 | 0.07 | 0.28 | 0 |
| 3.95 | 1.74 | 1.70 | 1.69 | 0.88 | 1.06 | 1.69 | 0.53 | 1.56 | 0.60 | 1.11 | 1.65 | 0.11 | 1.47 | 0.07 | 0 | 0 | 2.44 | 3.45 | 0 | 0.09 | 0 |
| 4.05 | 0.85 | 2.06 | 2.34 | 0.09 | 1.24 | 1.39 | 1.18 | 1.93 | 0.09 | 1.58 | 3.09 | 0.05 | 0.42 | 0.18 | 0 | 0 | 2.13 | 1.75 | 0 | 0.01 | 0 |
| 4.15 | 0.38 | 2.00 | 2.62 | 0 | 1.36 | 1.01 | 1.27 | 1.67 | 0.01 | 1.91 | 3.42 | 0 | 0.09 | 0.31 | 0 | 0 | 1.86 | 0.74 | 0 | 0 | 0 |
| 4.25 | 0.52 | 1.98 | 2.22 | 0.05 | 1.42 | 0.54 | 1.63 | 1.13 | 0 | 1.77 | 3.56 | 0 | 0 | 0.48 | 0 | 0 | 1.28 | 0.33 | 0 | 0 | 0 |
| 4.35 | 1.39 | 1.89 | 1.47 | 0.98 | 1.36 | 0.35 | 1.22 | 0.87 | 0.01 | 1.70 | 2.74 | 0 | 0 | 0.70 | 0 | 0 | 0.88 | 0.46 | 0 | 0 | 0 |
| 4.45 | 2.32 | 1.63 | 0.97 | 4.31 | 1.19 | 0.40 | 1.20 | 0.46 | 0.04 | 1.50 | 1.56 | 0 | 0 | 0.77 | 0 | 0 | 0.56 | 1.00 | 0.01 | 0 | 0 |
| 4.55 | 2.03 | 1.16 | 0.72 | 4.40 | 0.95 | 0.74 | 0.80 | 0.20 | 0.11 | 1.25 | 0.90 | 0 | 0.02 | 0.82 | 0 | 0 | 0.39 | 1.42 | 0.01 | 0 | 0 |
| 4.65 | 0.88 | 0.71 | 0.76 | 1.12 | 0.85 | 1.30 | 0.48 | 0.08 | 0.36 | 0.82 | 0.35 | 0 | 0.04 | 0.44 | 0 | 0 | 0.52 | 1.43 | 0.01 | 0.01 | 0 |
| 4.75 | 0.20 | 0.40 | 0.83 | 0.08 | 1.03 | 1.45 | 0.14 | 0.01 | 0.73 | 0.50 | 0.19 | 0 | 0.19 | 0.26 | 0 | 0 | 0.84 | 1.33 | 0.05 | 0.01 | 0 |
| 4.85 | 0.04 | 0.29 | 0.81 | 0 | 1.32 | 1.41 | 0.06 | 0 | 1.31 | 0.31 | 0.02 | 0 | 0.54 | 0.14 | 0 | 0 | 1.26 | 0.96 | 0.24 | 0.04 | 0 |
| 4.95 | 0.08 | 0.37 | 0.91 | 0 | 1.57 | 1.18 | 0.03 | 0.01 | 1.57 | 0.20 | 0 | 0 | 1.21 | 0.10 | 0 | 0 | 1.27 | 0.63 | 0.42 | 0.14 | 0 |
| 5.05 | 0.31 | 0.82 | 1.35 | 0 | 1.48 | 1.08 | 0.02 | 0 | 1.58 | 0.11 | 0 | 0 | 2.12 | 0.14 | 0 | 0 | 1.09 | 0.28 | 0.74 | 0.61 | 0 |
| 5.15 | 1.14 | 1.88 | 1.88 | 0 | 1.29 | 1.17 | 0 | 0 | 1.15 | 0.02 | 0 | 0 | 2.52 | 0.30 | 0.03 | 0 | 0.62 | 0.31 | 1.03 | 1.38 | 0 |
| 5.25 | 2.72 | 2.87 | 2.14 | 0 | 1.10 | 1.51 | 0 | 0 | 1.08 | 0.02 | 0 | 0 | 2.41 | 0.70 | 0.06 | 0 | 0.39 | 0.71 | 1.45 | 2.23 | 0 |
| 5.35 | 3.09 | 2.76 | 1.80 | 0.02 | 1.06 | 1.59 | 0 | 0 | 1.31 | 0.01 | 0 | 0 | 1.84 | 1.13 | 0.07 | 0 | 0.56 | 1.29 | 1.85 | 2.79 | 0 |
| 5.45 | 1.51 | 1.69 | 1.35 | 0.71 | 1.19 | 1.49 | 0 | 0 | 1.33 | 0.01 | 0.04 | 0 | 0.93 | 1.44 | 0.34 | 0 | 1.29 | 1.54 | 2.09 | 3.13 | 0 |
| 5.55 | 0.30 | 0.74 | 0.81 | 2.18 | 1.24 | 1.34 | 0 | 0.01 | 1.18 | 0.03 | 0.11 | 0 | 0.38 | 1.86 | 0.66 | 0 | 2.24 | 1.43 | 1.97 | 2.23 | 0 |
| 5.65 | 0.03 | 0.34 | 0.60 | 0.67 | 1.17 | 1.17 | 0 | 0.01 | 0.85 | 0.10 | 0.66 | 0 | 0.11 | 1.74 | 0.96 | 0 | 2.27 | 1.20 | 1.94 | 1.14 | 0 |
| 5.75 | 0 | 0.25 | 0.55 | 0.10 | 0.95 | 1.06 | 0 | 0.02 | 0.79 | 0.21 | 1.53 | 0 | 0.08 | 1.21 | 1.13 | 0 | 1.57 | 1.35 | 1.49 | 0.47 | 0 |
| 5.85 | 0 | 0.32 | 0.58 | 0.42 | 0.74 | 0.99 | 0.04 | 0.23 | 0.83 | 0.55 | 2.35 | 0.02 | 0.13 | 1.06 | 0.92 | 0 | 0.94 | 1.24 | 1.08 | 0.09 | 0 |
| 5.95 | 0.04 | 0.49 | 0.73 | 1.39 | 0.63 | 0.90 | 0.17 | 0.69 | 0.89 | 0.76 | 2.39 | 0.09 | 0.37 | 1.15 | 0.96 | 0 | 0.79 | 0.90 | 1.05 | 0.04 | 0 |

At 725 K:

| r (Å) | O–O | O–K | O–Ag | O–Sb | O–Hg | O–Tl | K–K | K–Ag | K–Sb | K–Hg | K–Tl | Ag–Ag | Ag–Sb | Ag–Hg | Ag–Tl | Sb–Sb | Sb–Hg | Sb–Tl | Hg–Hg | Hg–Tl | Tl–Tl |
| --- | --- | --- | --- | --- | --- | --- | --- | --- | --- | --- | --- | --- | --- | --- | --- | --- | --- | --- | --- | --- | --- |
| 1.75 | 0 | 0 | 0 | 0.02 | 0 | 0 | 0 | 0 | 0 | 0 | 0 | 0 | 0 | 0 | 0 | 0 | 0 | 0 | 0 | 0 | 0 |
| 1.85 | 0 | 0 | 0 | 2.86 | 0 | 0 | 0 | 0 | 0 | 0 | 0 | 0 | 0 | 0 | 0 | 0 | 0 | 0 | 0 | 0 | 0 |
| 1.95 | 0 | 0 | 0 | 14.82 | 0 | 0 | 0 | 0 | 0 | 0 | 0 | 0 | 0 | 0 | 0 | 0 | 0 | 0 | 0 | 0 | 0 |
| 2.05 | 0 | 0 | 0.01 | 9.18 | 0.06 | 0.01 | 0 | 0 | 0 | 0 | 0 | 0 | 0 | 0 | 0 | 0 | 0 | 0 | 0 | 0 | 0 |
| 2.15 | 0 | 0 | 0.18 | 1.46 | 0.45 | 0.02 | 0 | 0 | 0 | 0 | 0 | 0 | 0 | 0 | 0 | 0 | 0 | 0 | 0 | 0 | 0 |
| 2.25 | 0 | 0.04 | 0.72 | 0.10 | 1.09 | 0.16 | 0 | 0 | 0 | 0 | 0 | 0 | 0 | 0 | 0 | 0 | 0 | 0 | 0 | 0 | 0 |
| 2.35 | 0.01 | 0.49 | 1.87 | 0 | 1.77 | 0.66 | 0 | 0 | 0 | 0 | 0 | 0 | 0 | 0 | 0 | 0 | 0 | 0 | 0.04 | 0 | 0 |
| 2.45 | 0.26 | 1.76 | 2.56 | 0 | 1.91 | 1.48 | 0 | 0 | 0 | 0 | 0 | 0 | 0 | 0.10 | 0 | 0 | 0 | 0 | 2.39 | 0 | 0 |
| 2.55 | 1.40 | 3.16 | 2.79 | 0 | 1.90 | 1.90 | 0.03 | 0 | 0 | 0 | 0 | 0 | 0 | 2.02 | 0.13 | 0 | 0 | 0 | 9.52 | 0 | 0 |
| 2.65 | 3.62 | 3.62 | 2.58 | 0 | 1.58 | 2.28 | 0.09 | 0 | 0 | 0 | 0 | 0.47 | 0 | 6.05 | 0.71 | 0 | 0 | 0 | 8.32 | 0 | 0 |
| 2.75 | 4.91 | 2.70 | 2.08 | 0 | 1.23 | 1.93 | 0.50 | 0 | 0 | 0 | 0.08 | 1.56 | 0 | 10.67 | 1.66 | 0 | 0 | 0 | 3.35 | 0 | 0 |
| 2.85 | 4.52 | 1.76 | 1.47 | 0 | 1.20 | 1.77 | 1.39 | 0 | 0 | 0 | 0.46 | 3.19 | 0 | 12.28 | 2.84 | 0 | 0 | 0 | 1.12 | 0 | 0 |
| 2.95 | 2.75 | 0.94 | 0.97 | 0 | 1.05 | 1.47 | 2.38 | 0 | 0 | 0 | 1.33 | 4.15 | 0 | 9.95 | 3.57 | 0 | 0 | 0 | 0.84 | 0.02 | 0 |
| 3.05 | 1.21 | 0.54 | 0.49 | 0 | 1.02 | 1.10 | 2.89 | 0.02 | 0 | 0.01 | 2.57 | 3.34 | 0 | 7.17 | 2.71 | 0 | 0.04 | 0 | 1.26 | 0.16 | 0 |
| 3.15 | 0.35 | 0.28 | 0.25 | 0 | 0.93 | 0.84 | 3.18 | 0.02 | 0.01 | 0 | 4.03 | 3.74 | 0.04 | 4.58 | 2.42 | 0 | 0.20 | 0.02 | 1.46 | 0.29 | 0 |
| 3.25 | 0.06 | 0.17 | 0.17 | 0 | 0.88 | 0.77 | 2.59 | 0.04 | 0.08 | 0.02 | 5.11 | 3.81 | 0.42 | 2.63 | 1.72 | 0 | 0.74 | 0.13 | 1.97 | 0.60 | 0 |
| 3.35 | 0.01 | 0.16 | 0.07 | 0.03 | 0.83 | 0.73 | 1.48 | 0.28 | 0.49 | 0.03 | 4.47 | 2.09 | 1.42 | 1.65 | 1.28 | 0 | 1.74 | 0.44 | 2.19 | 0.71 | 0 |
| 3.45 | 0 | 0.19 | 0.11 | 0.13 | 0.84 | 0.75 | 1.24 | 0.28 | 1.72 | 0.13 | 4.20 | 2.68 | 3.02 | 1.01 | 0.57 | 0.36 | 2.34 | 1.59 | 2.05 | 0.88 | 0 |
| 3.55 | 0 | 0.32 | 0.17 | 0.50 | 0.84 | 0.87 | 0.67 | 0.48 | 4.02 | 0.24 | 3.36 | 2.00 | 4.20 | 0.52 | 0.27 | 4.09 | 2.80 | 2.62 | 1.43 | 1.17 | 0 |
| 3.65 | 0.02 | 0.47 | 0.32 | 1.19 | 0.89 | 1.05 | 0.71 | 0.46 | 5.98 | 0.35 | 2.65 | 1.33 | 4.34 | 0.20 | 0.16 | 10.76 | 2.91 | 3.41 | 1.25 | 0.93 | 0 |
| 3.75 | 0.12 | 0.72 | 0.72 | 1.98 | 0.99 | 1.30 | 0.80 | 0.87 | 5.36 | 0.58 | 2.58 | 1.08 | 4.16 | 0.15 | 0.09 | 7.71 | 2.69 | 3.91 | 0.85 | 0.75 | 0 |
| 3.85 | 0.66 | 1.12 | 1.08 | 2.06 | 1.02 | 1.39 | 0.99 | 0.99 | 3.63 | 0.81 | 2.28 | 0.85 | 3.29 | 0.13 | 0.03 | 1.76 | 2.60 | 3.46 | 0.48 | 0.34 | 0 |
| 3.95 | 1.26 | 1.39 | 1.55 | 1.30 | 1.10 | 1.38 | 1.04 | 0.84 | 1.84 | 0.94 | 2.27 | 0.49 | 1.87 | 0.19 | 0 | 0.14 | 2.37 | 2.99 | 0.28 | 0.30 | 0 |
| 4.05 | 0.96 | 1.72 | 1.78 | 0.46 | 1.16 | 1.27 | 0.78 | 1.02 | 0.79 | 1.34 | 2.15 | 0.26 | 1.14 | 0.31 | 0 | 0.01 | 2.08 | 2.27 | 0.12 | 0.19 | 0 |
| 4.15 | 0.64 | 1.83 | 1.99 | 0.13 | 1.30 | 1.11 | 0.76 | 0.87 | 0.33 | 1.38 | 2.10 | 0.39 | 0.50 | 0.40 | 0 | 0 | 1.65 | 1.46 | 0.09 | 0.09 | 0 |
| 4.25 | 0.81 | 1.79 | 1.86 | 0.34 | 1.27 | 0.83 | 0.77 | 0.93 | 0.15 | 1.39 | 2.03 | 0.28 | 0.20 | 0.42 | 0 | 0 | 1.26 | 1.02 | 0.02 | 0.06 | 0 |
| 4.35 | 1.26 | 1.56 | 1.64 | 1.41 | 1.36 | 0.74 | 0.73 | 0.68 | 0.20 | 1.49 | 1.77 | 0.04 | 0.07 | 0.59 | 0 | 0 | 0.98 | 0.85 | 0.07 | 0.06 | 0 |
| 4.45 | 1.63 | 1.32 | 1.26 | 3.06 | 1.25 | 0.78 | 0.61 | 0.66 | 0.21 | 1.05 | 1.60 | 0 | 0.05 | 0.42 | 0 | 0 | 0.83 | 0.92 | 0.07 | 0.02 | 0 |
| 4.55 | 1.58 | 1.09 | 1.06 | 3.45 | 1.09 | 0.87 | 0.53 | 0.52 | 0.33 | 0.85 | 1.02 | 0 | 0.10 | 0.46 | 0 | 0 | 0.70 | 1.07 | 0.13 | 0.09 | 0 |
| 4.65 | 1.12 | 0.87 | 0.86 | 1.98 | 0.99 | 1.03 | 0.42 | 0.40 | 0.51 | 0.80 | 0.83 | 0 | 0.21 | 0.46 | 0 | 0 | 0.77 | 1.18 | 0.15 | 0.11 | 0 |
| 4.75 | 0.60 | 0.72 | 0.80 | 0.58 | 1.04 | 1.13 | 0.47 | 0.18 | 0.72 | 0.65 | 0.48 | 0 | 0.39 | 0.39 | 0 | 0 | 0.86 | 1.18 | 0.29 | 0.25 | 0 |
| 4.85 | 0.27 | 0.69 | 0.93 | 0.11 | 1.17 | 1.16 | 0.31 | 0.13 | 1.00 | 0.41 | 0.38 | 0 | 0.81 | 0.39 | 0 | 0 | 0.94 | 1.00 | 0.37 | 0.32 | 0 |
| 4.95 | 0.26 | 0.75 | 1.10 | 0.01 | 1.37 | 1.20 | 0.19 | 0.11 | 1.25 | 0.36 | 0.31 | 0 | 1.16 | 0.37 | 0 | 0 | 1.04 | 0.87 | 0.56 | 0.62 | 0 |
| 5.05 | 0.56 | 1.12 | 1.42 | 0 | 1.38 | 1.28 | 0.21 | 0.03 | 1.30 | 0.28 | 0.21 | 0 | 1.54 | 0.42 | 0.03 | 0 | 0.98 | 0.74 | 0.74 | 1.14 | 0 |
| 5.15 | 1.22 | 1.66 | 1.67 | 0 | 1.33 | 1.37 | 0.06 | 0.10 | 1.43 | 0.13 | 0.18 | 0 | 1.98 | 0.50 | 0.08 | 0 | 0.78 | 0.73 | 1.13 | 1.23 | 0 |
| 5.25 | 1.99 | 2.06 | 1.72 | 0.01 | 1.26 | 1.41 | 0.08 | 0.05 | 1.37 | 0.17 | 0.16 | 0 | 1.97 | 0.84 | 0.23 | 0 | 0.69 | 0.79 | 1.15 | 1.88 | 0 |
| 5.35 | 2.29 | 2.03 | 1.64 | 0.11 | 1.17 | 1.37 | 0.08 | 0.06 | 1.29 | 0.16 | 0.17 | 0 | 1.65 | 0.89 | 0.23 | 0 | 0.85 | 1.02 | 1.61 | 1.50 | 0 |
| 5.45 | 1.71 | 1.67 | 1.37 | 0.73 | 1.18 | 1.38 | 0.04 | 0.07 | 1.15 | 0.16 | 0.30 | 0 | 1.17 | 1.20 | 0.48 | 0 | 1.25 | 1.14 | 1.37 | 1.79 | 0 |
| 5.55 | 0.83 | 1.08 | 1.05 | 1.49 | 1.17 | 1.26 | 0.10 | 0.18 | 1.10 | 0.18 | 0.47 | 0 | 0.73 | 1.27 | 0.59 | 0 | 1.68 | 1.18 | 1.61 | 1.56 | 0 |
| 5.65 | 0.28 | 0.73 | 0.80 | 1.06 | 1.07 | 1.19 | 0.16 | 0.21 | 0.85 | 0.27 | 0.66 | 0.03 | 0.46 | 1.14 | 0.53 | 0 | 1.82 | 1.15 | 1.66 | 1.37 | 0 |
| 5.75 | 0.08 | 0.59 | 0.67 | 0.47 | 0.95 | 1.09 | 0.31 | 0.39 | 0.90 | 0.37 | 1.05 | 0.03 | 0.37 | 1.28 | 0.81 | 0 | 1.57 | 1.25 | 1.60 | 1.22 | 0.03 |
| 5.85 | 0.07 | 0.54 | 0.61 | 0.61 | 0.83 | 0.98 | 0.45 | 0.66 | 0.76 | 0.57 | 1.42 | 0.15 | 0.41 | 1.29 | 0.85 | 0 | 1.27 | 1.11 | 1.36 | 0.65 | 0 |
| 5.95 | 0.19 | 0.63 | 0.68 | 1.16 | 0.77 | 0.93 | 0.73 | 1.40 | 0.79 | 0.63 | 1.43 | 0.21 | 0.76 | 1.32 | 1.39 | 0.01 | 1.00 | 0.99 | 1.17 | 0.53 | 0.10 |

At 1150 K:

| r (Å) | O–O | O–K | O–Ag | O–Sb | O–Hg | O–Tl | K–K | K–Ag | K–Sb | K–Hg | K–Tl | Ag–Ag | Ag–Sb | Ag–Hg | Ag–Tl | Sb–Sb | Sb–Hg | Sb–Tl | Hg–Hg | Hg–Tl | Tl–Tl |
| --- | --- | --- | --- | --- | --- | --- | --- | --- | --- | --- | --- | --- | --- | --- | --- | --- | --- | --- | --- | --- | --- |
| 1.75 | 0 | 0 | 0 | 0.12 | 0 | 0 | 0 | 0 | 0 | 0 | 0 | 0 | 0 | 0 | 0 | 0 | 0 | 0 | 0 | 0 | 0 |
| 1.85 | 0 | 0 | 0 | 3.78 | 0 | 0 | 0 | 0 | 0 | 0 | 0 | 0 | 0 | 0 | 0 | 0 | 0 | 0 | 0 | 0 | 0 |
| 1.95 | 0 | 0 | 0.01 | 12.42 | 0.04 | 0 | 0 | 0 | 0 | 0 | 0 | 0 | 0 | 0 | 0 | 0 | 0 | 0 | 0 | 0 | 0 |
| 2.05 | 0 | 0 | 0.13 | 9.04 | 0.20 | 0.01 | 0 | 0 | 0 | 0 | 0 | 0 | 0 | 0 | 0 | 0 | 0 | 0 | 0 | 0 | 0 |
| 2.15 | 0 | 0.01 | 0.55 | 2.63 | 0.69 | 0.13 | 0 | 0 | 0 | 0 | 0 | 0 | 0 | 0 | 0 | 0 | 0 | 0 | 0 | 0 | 0 |
| 2.25 | 0.01 | 0.18 | 1.27 | 0.46 | 1.25 | 0.49 | 0 | 0 | 0 | 0 | 0 | 0 | 0 | 0 | 0 | 0 | 0 | 0 | 0 | 0 | 0 |
| 2.35 | 0.09 | 0.70 | 1.97 | 0.07 | 1.59 | 0.93 | 0.04 | 0 | 0 | 0 | 0 | 0 | 0 | 0.19 | 0 | 0 | 0 | 0 | 0.61 | 0 | 0 |
| 2.45 | 0.53 | 1.73 | 2.29 | 0.01 | 1.63 | 1.48 | 0.10 | 0 | 0 | 0 | 0 | 0 | 0 | 1.02 | 0 | 0 | 0 | 0 | 4.37 | 0 | 0 |
| 2.55 | 1.66 | 2.49 | 2.20 | 0 | 1.64 | 1.66 | 0.19 | 0 | 0 | 0 | 0 | 0.52 | 0 | 4.27 | 0.52 | 0 | 0 | 0 | 7.43 | 0 | 0 |
| 2.65 | 3.30 | 2.78 | 1.86 | 0 | 1.40 | 1.88 | 0.63 | 0.09 | 0 | 0 | 0 | 0.86 | 0 | 7.53 | 1.75 | 0 | 0 | 0 | 7.01 | 0.03 | 0 |
| 2.75 | 4.26 | 2.38 | 1.58 | 0 | 1.29 | 1.79 | 0.90 | 0.08 | 0 | 0 | 0.22 | 1.23 | 0 | 8.35 | 2.15 | 0 | 0 | 0 | 4.31 | 0.11 | 0.11 |
| 2.85 | 3.98 | 1.68 | 1.28 | 0 | 1.19 | 1.55 | 1.73 | 0.21 | 0 | 0.04 | 1.12 | 2.53 | 0.01 | 8.21 | 2.67 | 0 | 0 | 0 | 2.68 | 0.18 | 0.21 |
| 2.95 | 2.88 | 1.24 | 1.09 | 0 | 1.12 | 1.34 | 2.07 | 0.37 | 0 | 0.05 | 2.44 | 2.55 | 0.06 | 6.37 | 2.50 | 0 | 0.05 | 0.01 | 2.20 | 0.32 | 0.20 |
| 3.05 | 1.54 | 0.79 | 0.80 | 0 | 1.07 | 1.13 | 2.53 | 0.30 | 0 | 0.13 | 3.47 | 2.47 | 0.13 | 4.75 | 2.11 | 0 | 0.15 | 0.02 | 1.73 | 0.59 | 0.27 |
| 3.15 | 0.66 | 0.55 | 0.52 | 0.01 | 0.99 | 1.14 | 2.12 | 0.58 | 0.04 | 0.16 | 4.37 | 1.98 | 0.47 | 3.70 | 1.81 | 0 | 0.52 | 0.12 | 1.70 | 0.69 | 0.17 |
| 3.25 | 0.22 | 0.49 | 0.43 | 0.02 | 0.89 | 0.96 | 2.05 | 0.78 | 0.24 | 0.28 | 4.42 | 2.02 | 1.03 | 2.84 | 1.24 | 0 | 1.28 | 0.51 | 1.47 | 0.97 | 0.73 |
| 3.35 | 0.06 | 0.46 | 0.33 | 0.09 | 0.89 | 0.89 | 1.71 | 0.74 | 0.80 | 0.24 | 3.99 | 2.51 | 1.99 | 1.55 | 0.92 | 0.05 | 1.72 | 1.08 | 1.48 | 0.53 | 0.53 |
| 3.45 | 0.02 | 0.48 | 0.35 | 0.28 | 0.99 | 0.84 | 1.40 | 1.04 | 1.88 | 0.39 | 3.38 | 1.14 | 2.62 | 1.52 | 0.61 | 0.72 | 2.31 | 1.85 | 1.56 | 0.73 | 0.57 |
| 3.55 | 0.02 | 0.59 | 0.44 | 0.60 | 0.95 | 0.94 | 1.25 | 1.13 | 3.31 | 0.41 | 2.36 | 1.28 | 3.24 | 1.08 | 0.65 | 3.89 | 2.58 | 2.65 | 1.22 | 0.90 | 0.61 |
| 3.65 | 0.05 | 0.67 | 0.51 | 1.13 | 0.90 | 1.05 | 1.26 | 1.17 | 4.38 | 0.53 | 2.38 | 0.96 | 3.64 | 0.72 | 0.29 | 8.50 | 2.44 | 2.80 | 1.21 | 0.83 | 1.02 |
| 3.75 | 0.19 | 0.86 | 0.75 | 1.59 | 0.92 | 1.08 | 1.04 | 0.74 | 4.44 | 0.56 | 1.99 | 0.72 | 3.28 | 0.68 | 0.21 | 7.75 | 2.31 | 3.12 | 0.71 | 0.52 | 0.48 |
| 3.85 | 0.63 | 1.09 | 1.03 | 1.70 | 0.96 | 1.17 | 0.89 | 0.88 | 3.63 | 0.67 | 1.92 | 0.81 | 2.77 | 0.59 | 0.09 | 3.25 | 2.30 | 2.87 | 0.66 | 0.52 | 0.46 |
| 3.95 | 1.07 | 1.25 | 1.29 | 1.32 | 1.01 | 1.11 | 1.30 | 1.08 | 2.30 | 0.76 | 1.66 | 0.44 | 2.03 | 0.50 | 0.16 | 0.70 | 2.16 | 2.34 | 0.63 | 0.45 | 0.27 |
| 4.05 | 0.99 | 1.47 | 1.44 | 0.74 | 1.11 | 1.16 | 0.95 | 0.92 | 1.31 | 0.73 | 1.21 | 0.78 | 1.41 | 0.52 | 0.05 | 0.07 | 1.89 | 2.10 | 0.58 | 0.27 | 0.36 |
| 4.15 | 0.81 | 1.53 | 1.62 | 0.38 | 1.17 | 1.07 | 0.68 | 0.83 | 0.87 | 0.70 | 1.20 | 0.20 | 0.92 | 0.45 | 0.25 | 0 | 1.53 | 1.68 | 0.46 | 0.38 | 0.20 |
| 4.25 | 0.88 | 1.48 | 1.56 | 0.57 | 1.23 | 1.13 | 0.68 | 0.58 | 0.62 | 0.83 | 1.24 | 0.29 | 0.67 | 0.55 | 0.17 | 0 | 1.31 | 1.28 | 0.50 | 0.24 | 0.24 |
| 4.35 | 1.11 | 1.41 | 1.49 | 1.37 | 1.27 | 1.01 | 0.57 | 0.46 | 0.54 | 0.89 | 0.98 | 0.32 | 0.37 | 0.43 | 0.25 | 0 | 1.17 | 1.14 | 0.43 | 0.27 | 0 |
| 4.45 | 1.31 | 1.22 | 1.38 | 2.46 | 1.25 | 0.98 | 0.38 | 0.31 | 0.58 | 0.94 | 1.10 | 0.13 | 0.38 | 0.54 | 0.37 | 0 | 1.05 | 1.16 | 0.28 | 0.24 | 0.13 |
| 4.55 | 1.32 | 1.08 | 1.13 | 2.79 | 1.21 | 0.99 | 0.46 | 0.44 | 0.60 | 0.64 | 0.77 | 0.12 | 0.30 | 0.45 | 0.19 | 0 | 1.02 | 1.20 | 0.43 | 0.44 | 0.08 |
| 4.65 | 1.13 | 0.93 | 1.08 | 2.14 | 1.16 | 1.01 | 0.36 | 0.29 | 0.77 | 0.70 | 0.79 | 0.04 | 0.43 | 0.50 | 0.34 | 0 | 0.91 | 1.15 | 0.48 | 0.34 | 0.08 |
| 4.75 | 0.79 | 0.85 | 1.03 | 1.10 | 1.19 | 1.09 | 0.27 | 0.24 | 0.80 | 0.51 | 0.54 | 0.08 | 0.56 | 0.58 | 0.19 | 0 | 0.94 | 1.18 | 0.57 | 0.37 | 0.04 |
| 4.85 | 0.54 | 0.85 | 1.08 | 0.41 | 1.19 | 1.12 | 0.42 | 0.20 | 0.96 | 0.45 | 0.45 | 0.11 | 0.66 | 0.39 | 0.31 | 0 | 0.86 | 1.09 | 0.71 | 0.47 | 0.11 |
| 4.95 | 0.48 | 0.94 | 1.25 | 0.10 | 1.30 | 1.16 | 0.38 | 0.18 | 1.19 | 0.42 | 0.38 | 0.03 | 1.00 | 0.45 | 0.33 | 0 | 0.95 | 1.11 | 0.64 | 0.56 | 0.14 |
| 5.05 | 0.70 | 1.15 | 1.38 | 0.02 | 1.25 | 1.25 | 0.26 | 0.19 | 1.29 | 0.44 | 0.43 | 0.10 | 1.40 | 0.54 | 0.27 | 0 | 0.97 | 1.02 | 0.62 | 0.86 | 0.10 |
| 5.15 | 1.13 | 1.49 | 1.49 | 0.01 | 1.24 | 1.34 | 0.26 | 0.25 | 1.37 | 0.40 | 0.47 | 0.03 | 1.55 | 0.87 | 0.32 | 0 | 0.93 | 0.93 | 0.84 | 0.72 | 0.03 |
| 5.25 | 1.62 | 1.70 | 1.50 | 0.02 | 1.20 | 1.37 | 0.29 | 0.25 | 1.30 | 0.49 | 0.41 | 0.12 | 1.41 | 0.74 | 0.45 | 0 | 1.03 | 0.95 | 0.91 | 0.76 | 0.12 |
| 5.35 | 1.82 | 1.75 | 1.46 | 0.17 | 1.18 | 1.33 | 0.29 | 0.33 | 1.21 | 0.47 | 0.39 | 0.06 | 1.43 | 0.75 | 0.42 | 0 | 1.07 | 0.95 | 1.07 | 0.89 | 0.24 |
| 5.45 | 1.61 | 1.56 | 1.33 | 0.62 | 1.13 | 1.26 | 0.41 | 0.29 | 1.05 | 0.54 | 0.48 | 0.23 | 1.31 | 0.95 | 0.69 | 0 | 1.20 | 0.93 | 1.12 | 0.96 | 0.40 |
| 5.55 | 1.11 | 1.18 | 1.11 | 1.17 | 1.11 | 1.12 | 0.49 | 0.42 | 0.92 | 0.56 | 0.58 | 0.30 | 0.98 | 0.99 | 0.84 | 0 | 1.34 | 0.95 | 1.20 | 1.00 | 0.30 |
| 5.65 | 0.58 | 0.96 | 0.94 | 1.14 | 1.05 | 1.08 | 0.49 | 0.51 | 0.71 | 0.60 | 0.57 | 0.43 | 0.79 | 0.93 | 0.87 | 0 | 1.37 | 1.00 | 1.18 | 0.99 | 0.53 |
| 5.75 | 0.28 | 0.80 | 0.78 | 0.79 | 0.94 | 1.05 | 0.62 | 0.77 | 0.68 | 0.71 | 0.97 | 0.26 | 0.81 | 1.11 | 1.07 | 0 | 1.37 | 1.02 | 1.11 | 0.92 | 0.36 |
| 5.85 | 0.20 | 0.77 | 0.72 | 0.72 | 0.94 | 1.01 | 0.81 | 0.96 | 0.64 | 0.75 | 0.96 | 0.52 | 0.89 | 1.12 | 0.87 | 0 | 1.27 | 1.20 | 1.28 | 1.16 | 0.65 |
| 5.95 | 0.30 | 0.76 | 0.72 | 0.97 | 0.92 | 0.95 | 0.84 | 1.15 | 0.79 | 0.76 | 0.88 | 0.60 | 1.01 | 1.41 | 0.92 | 0.05 | 1.19 | 0.97 | 1.10 | 1.02 | 0.94 |

At 1600 K:

| r (Å) | O–O | O–K | O–Ag | O–Sb | O–Hg | O–Tl | K–K | K–Ag | K–Sb | K–Hg | K–Tl | Ag–Ag | Ag–Sb | Ag–Hg | Ag–Tl | Sb–Sb | Sb–Hg | Sb–Tl | Hg–Hg | Hg–Tl | Tl–Tl |
| --- | --- | --- | --- | --- | --- | --- | --- | --- | --- | --- | --- | --- | --- | --- | --- | --- | --- | --- | --- | --- | --- |
| 1.75 | 0 | 0 | 0 | 0.33 | 0 | 0 | 0 | 0 | 0 | 0 | 0 | 0 | 0 | 0 | 0 | 0 | 0 | 0 | 0 | 0 | 0 |
| 1.85 | 0 | 0 | 0.01 | 4.26 | 0.01 | 0 | 0 | 0 | 0 | 0 | 0 | 0 | 0 | 0 | 0 | 0 | 0 | 0 | 0 | 0 | 0 |
| 1.95 | 0 | 0 | 0.03 | 10.60 | 0.07 | 0 | 0 | 0 | 0 | 0 | 0 | 0 | 0 | 0 | 0 | 0 | 0 | 0 | 0 | 0 | 0 |
| 2.05 | 0 | 0 | 0.20 | 8.56 | 0.39 | 0.03 | 0 | 0 | 0 | 0 | 0 | 0 | 0 | 0 | 0 | 0 | 0 | 0 | 0 | 0 | 0 |
| 2.15 | 0 | 0.08 | 0.62 | 3.53 | 0.79 | 0.19 | 0 | 0 | 0 | 0 | 0 | 0 | 0 | 0 | 0 | 0 | 0 | 0 | 0 | 0 | 0 |
| 2.25 | 0.03 | 0.37 | 1.53 | 1.05 | 1.35 | 0.56 | 0 | 0 | 0 | 0 | 0 | 0 | 0 | 0 | 0 | 0 | 0 | 0 | 0 | 0 | 0 |
| 2.35 | 0.20 | 0.95 | 2.02 | 0.22 | 1.45 | 1.10 | 0 | 0 | 0 | 0 | 0 | 0 | 0 | 0.23 | 0.08 | 0 | 0 | 0 | 1.28 | 0 | 0 |
| 2.45 | 0.74 | 1.61 | 1.95 | 0.07 | 1.57 | 1.39 | 0.11 | 0.04 | 0 | 0 | 0 | 0 | 0 | 2.08 | 0.43 | 0 | 0 | 0 | 4.33 | 0 | 0 |
| 2.55 | 1.74 | 2.18 | 1.84 | 0.02 | 1.48 | 1.66 | 0.20 | 0 | 0 | 0.03 | 0 | 0.13 | 0 | 5.03 | 1.40 | 0 | 0 | 0 | 8.01 | 0 | 0 |
| 2.65 | 3.00 | 2.27 | 1.86 | 0.01 | 1.39 | 1.85 | 0.80 | 0.06 | 0 | 0 | 0.21 | 1.11 | 0 | 6.52 | 2.33 | 0 | 0 | 0 | 6.15 | 0.06 | 0 |
| 2.75 | 3.75 | 2.08 | 1.40 | 0 | 1.20 | 1.63 | 1.26 | 0.17 | 0 | 0.01 | 0.43 | 0.92 | 0.01 | 6.66 | 3.83 | 0 | 0 | 0 | 5.10 | 0.14 | 0.34 |
| 2.85 | 3.62 | 1.72 | 1.20 | 0 | 1.14 | 1.51 | 1.78 | 0.56 | 0 | 0.05 | 1.30 | 0.85 | 0.07 | 5.97 | 3.19 | 0 | 0.03 | 0 | 2.54 | 0.13 | 0.21 |
| 2.95 | 2.81 | 1.31 | 1.02 | 0 | 1.08 | 1.25 | 2.16 | 0.47 | 0 | 0.17 | 1.93 | 1.78 | 0.18 | 4.73 | 1.89 | 0 | 0.13 | 0.02 | 2.22 | 0.47 | 1.09 |
| 3.05 | 1.85 | 0.96 | 0.82 | 0.01 | 1.07 | 1.18 | 2.46 | 0.61 | 0.05 | 0.23 | 2.93 | 1.02 | 0.31 | 3.86 | 3.07 | 0 | 0.31 | 0.05 | 2.17 | 0.60 | 2.23 |
| 3.15 | 0.96 | 0.79 | 0.67 | 0.02 | 1.04 | 1.09 | 2.48 | 1.06 | 0.11 | 0.21 | 2.87 | 1.39 | 0.69 | 2.40 | 1.75 | 0 | 0.77 | 0.22 | 1.76 | 0.68 | 1.22 |
| 3.25 | 0.41 | 0.62 | 0.58 | 0.07 | 0.99 | 0.96 | 2.42 | 1.13 | 0.55 | 0.35 | 3.12 | 1.40 | 1.28 | 1.78 | 1.47 | 0.01 | 1.31 | 0.58 | 1.89 | 0.63 | 2.05 |
| 3.35 | 0.16 | 0.60 | 0.49 | 0.15 | 0.99 | 0.86 | 2.22 | 0.94 | 0.97 | 0.62 | 2.74 | 0.85 | 1.94 | 1.23 | 1.55 | 0.14 | 1.79 | 1.11 | 1.93 | 0.64 | 2.00 |
| 3.45 | 0.06 | 0.62 | 0.52 | 0.35 | 0.98 | 0.80 | 1.84 | 1.09 | 1.97 | 0.50 | 2.67 | 0.94 | 2.40 | 1.00 | 1.17 | 1.03 | 2.00 | 1.91 | 1.53 | 0.64 | 1.46 |
| 3.55 | 0.04 | 0.68 | 0.56 | 0.64 | 1.00 | 0.91 | 1.41 | 1.12 | 2.86 | 0.45 | 2.13 | 0.90 | 2.95 | 0.94 | 0.96 | 3.69 | 2.35 | 2.56 | 1.38 | 0.74 | 1.10 |
| 3.65 | 0.07 | 0.75 | 0.63 | 0.99 | 0.89 | 1.00 | 1.47 | 1.58 | 3.50 | 0.50 | 1.89 | 1.04 | 2.89 | 0.78 | 0.68 | 7.00 | 2.34 | 2.77 | 1.42 | 0.52 | 1.49 |
| 3.75 | 0.26 | 0.92 | 0.77 | 1.34 | 0.92 | 1.04 | 1.12 | 1.11 | 3.77 | 0.55 | 1.97 | 0.73 | 2.99 | 0.54 | 0.58 | 7.00 | 2.21 | 2.93 | 1.06 | 0.48 | 0.80 |
| 3.85 | 0.61 | 1.09 | 0.95 | 1.51 | 0.96 | 1.07 | 1.02 | 1.04 | 3.32 | 0.53 | 1.39 | 1.28 | 2.51 | 0.64 | 0.55 | 4.08 | 2.09 | 2.64 | 1.17 | 0.41 | 0.59 |
| 3.95 | 0.92 | 1.15 | 1.16 | 1.25 | 0.96 | 1.15 | 0.87 | 1.11 | 2.61 | 0.55 | 1.30 | 0.89 | 2.01 | 0.55 | 0.61 | 1.66 | 1.96 | 2.49 | 0.81 | 0.53 | 0.50 |
| 4.05 | 1.01 | 1.33 | 1.34 | 0.87 | 1.00 | 1.15 | 0.85 | 0.81 | 1.70 | 0.63 | 1.34 | 0.69 | 1.58 | 0.55 | 0.32 | 0.37 | 1.79 | 2.02 | 0.82 | 0.45 | 0.47 |
| 4.15 | 0.90 | 1.36 | 1.44 | 0.65 | 1.12 | 1.08 | 0.82 | 0.67 | 1.30 | 0.71 | 1.03 | 0.55 | 1.17 | 0.54 | 0.35 | 0.07 | 1.52 | 1.53 | 0.73 | 0.43 | 0.50 |
| 4.25 | 0.89 | 1.39 | 1.41 | 0.74 | 1.18 | 1.14 | 0.79 | 0.67 | 0.89 | 0.61 | 1.01 | 0.53 | 0.80 | 0.50 | 0.43 | 0.01 | 1.38 | 1.48 | 0.79 | 0.32 | 0.48 |
| 4.35 | 0.99 | 1.30 | 1.38 | 1.32 | 1.24 | 1.17 | 0.72 | 0.71 | 0.77 | 0.51 | 0.80 | 0.41 | 0.67 | 0.62 | 0.32 | 0 | 1.22 | 1.20 | 0.59 | 0.34 | 0.37 |
| 4.45 | 1.14 | 1.18 | 1.27 | 1.99 | 1.25 | 1.11 | 0.49 | 0.47 | 0.73 | 0.54 | 0.78 | 0.52 | 0.48 | 0.54 | 0.37 | 0 | 1.16 | 1.10 | 0.60 | 0.36 | 0.22 |
| 4.55 | 1.15 | 1.08 | 1.24 | 2.36 | 1.29 | 1.07 | 0.57 | 0.47 | 0.75 | 0.56 | 0.67 | 0.29 | 0.48 | 0.55 | 0.31 | 0 | 1.09 | 1.17 | 0.57 | 0.45 | 0.17 |
| 4.65 | 1.08 | 0.99 | 1.22 | 2.09 | 1.24 | 1.04 | 0.45 | 0.33 | 0.78 | 0.57 | 0.72 | 0.16 | 0.55 | 0.53 | 0.18 | 0 | 1.03 | 1.07 | 0.62 | 0.33 | 0.04 |
| 4.75 | 0.89 | 0.94 | 1.22 | 1.42 | 1.26 | 1.03 | 0.35 | 0.37 | 0.87 | 0.48 | 0.59 | 0.31 | 0.66 | 0.55 | 0.33 | 0 | 0.94 | 1.02 | 0.63 | 0.38 | 0.15 |
| 4.85 | 0.73 | 0.92 | 1.23 | 0.71 | 1.29 | 1.11 | 0.42 | 0.28 | 1.01 | 0.45 | 0.42 | 0.26 | 0.76 | 0.52 | 0.26 | 0 | 0.90 | 1.11 | 0.64 | 0.45 | 0.22 |
| 4.95 | 0.67 | 1.05 | 1.27 | 0.29 | 1.23 | 1.17 | 0.37 | 0.33 | 1.13 | 0.59 | 0.49 | 0.25 | 0.99 | 0.49 | 0.37 | 0 | 0.94 | 1.12 | 0.96 | 0.49 | 0.11 |
| 5.05 | 0.80 | 1.18 | 1.29 | 0.10 | 1.25 | 1.24 | 0.44 | 0.31 | 1.15 | 0.50 | 0.37 | 0.17 | 1.13 | 0.64 | 0.39 | 0 | 0.98 | 1.07 | 0.70 | 0.59 | 0.20 |
| 5.15 | 1.08 | 1.41 | 1.38 | 0.04 | 1.18 | 1.24 | 0.41 | 0.33 | 1.30 | 0.46 | 0.39 | 0.42 | 1.27 | 0.60 | 0.47 | 0 | 0.99 | 1.12 | 0.89 | 0.54 | 0.43 |
| 5.25 | 1.34 | 1.50 | 1.46 | 0.05 | 1.19 | 1.29 | 0.38 | 0.31 | 1.20 | 0.44 | 0.39 | 0.47 | 1.34 | 0.78 | 0.47 | 0 | 1.01 | 0.91 | 0.95 | 0.58 | 0.16 |
| 5.35 | 1.57 | 1.55 | 1.27 | 0.19 | 1.15 | 1.34 | 0.50 | 0.35 | 1.13 | 0.56 | 0.57 | 0.27 | 1.31 | 0.90 | 0.54 | 0 | 1.18 | 0.98 | 1.04 | 0.79 | 0.27 |
| 5.45 | 1.50 | 1.47 | 1.25 | 0.54 | 1.11 | 1.33 | 0.45 | 0.49 | 1.07 | 0.56 | 0.45 | 0.29 | 1.27 | 0.82 | 0.49 | 0 | 1.19 | 1.06 | 0.92 | 0.82 | 0.49 |
| 5.55 | 1.19 | 1.30 | 1.10 | 0.95 | 1.06 | 1.17 | 0.46 | 0.59 | 0.93 | 0.58 | 0.48 | 0.48 | 1.11 | 0.88 | 0.83 | 0 | 1.32 | 0.92 | 0.93 | 0.88 | 0.65 |
| 5.65 | 0.80 | 1.08 | 0.99 | 1.09 | 1.02 | 1.12 | 0.47 | 0.80 | 0.77 | 0.71 | 0.81 | 0.41 | 1.05 | 0.91 | 0.62 | 0 | 1.38 | 1.01 | 0.88 | 0.89 | 0.89 |
| 5.75 | 0.52 | 0.93 | 0.87 | 0.96 | 0.97 | 1.03 | 0.73 | 0.82 | 0.76 | 0.76 | 0.63 | 0.47 | 1.05 | 0.95 | 0.78 | 0 | 1.34 | 1.01 | 1.00 | 0.92 | 0.58 |
| 5.85 | 0.38 | 0.86 | 0.86 | 0.84 | 0.97 | 0.95 | 0.73 | 0.79 | 0.77 | 0.78 | 0.85 | 0.60 | 0.99 | 0.94 | 0.85 | 0.02 | 1.32 | 1.02 | 0.97 | 0.96 | 1.16 |
| 5.95 | 0.41 | 0.85 | 0.77 | 0.94 | 0.93 | 0.96 | 1.09 | 0.98 | 0.76 | 0.82 | 0.95 | 0.73 | 1.12 | 0.97 | 0.83 | 0.11 | 1.16 | 1.02 | 0.91 | 1.14 | 1.22 |

At 2025 K:

| r (Å) | O–O | O–K | O–Ag | O–Sb | O–Hg | O–Tl | K–K | K–Ag | K–Sb | K–Hg | K–Tl | Ag–Ag | Ag–Sb | Ag–Hg | Ag–Tl | Sb–Sb | Sb–Hg | Sb–Tl | Hg–Hg | Hg–Tl | Tl–Tl |
| --- | --- | --- | --- | --- | --- | --- | --- | --- | --- | --- | --- | --- | --- | --- | --- | --- | --- | --- | --- | --- | --- |
| 1.75 | 0 | 0 | 0 | 0.54 | 0 | 0 | 0 | 0 | 0 | 0 | 0 | 0 | 0 | 0 | 0 | 0 | 0 | 0 | 0 | 0 | 0 |
| 1.85 | 0 | 0 | 0.01 | 4.63 | 0.01 | 0 | 0 | 0 | 0 | 0 | 0 | 0 | 0 | 0 | 0 | 0 | 0 | 0 | 0 | 0 | 0 |
| 1.95 | 0 | 0 | 0.11 | 9.33 | 0.11 | 0.01 | 0 | 0 | 0 | 0 | 0 | 0 | 0 | 0 | 0 | 0 | 0 | 0 | 0 | 0 | 0 |
| 2.05 | 0 | 0.02 | 0.41 | 7.94 | 0.44 | 0.11 | 0 | 0 | 0 | 0 | 0 | 0 | 0 | 0 | 0 | 0 | 0 | 0 | 0 | 0 | 0 |
| 2.15 | 0.02 | 0.14 | 0.91 | 3.98 | 0.99 | 0.37 | 0 | 0 | 0 | 0 | 0 | 0 | 0 | 0 | 0 | 0 | 0 | 0 | 0 | 0 | 0 |
| 2.25 | 0.08 | 0.43 | 1.52 | 1.54 | 1.25 | 0.71 | 0 | 0 | 0 | 0 | 0 | 0 | 0 | 0.09 | 0 | 0 | 0 | 0 | 0.13 | 0 | 0 |
| 2.35 | 0.29 | 0.97 | 1.76 | 0.53 | 1.47 | 1.06 | 0.08 | 0 | 0 | 0 | 0 | 0.80 | 0 | 0.67 | 0.16 | 0 | 0 | 0 | 1.18 | 0.04 | 0 |
| 2.45 | 0.86 | 1.54 | 1.66 | 0.15 | 1.51 | 1.39 | 0.07 | 0 | 0 | 0 | 0 | 0.29 | 0 | 2.95 | 1.52 | 0 | 0 | 0 | 4.58 | 0.18 | 0 |
| 2.55 | 1.77 | 2.02 | 1.78 | 0.05 | 1.39 | 1.56 | 0.30 | 0.03 | 0 | 0 | 0.03 | 1.48 | 0.01 | 5.79 | 1.68 | 0 | 0 | 0 | 7.02 | 0.51 | 0.13 |
| 2.65 | 2.78 | 2.03 | 1.57 | 0.02 | 1.29 | 1.60 | 1.18 | 0.12 | 0 | 0.02 | 0.22 | 1.87 | 0.01 | 6.36 | 2.49 | 0 | 0 | 0 | 6.14 | 0.50 | 0.25 |
| 2.75 | 3.41 | 1.93 | 1.25 | 0.01 | 1.25 | 1.56 | 1.24 | 0.38 | 0 | 0.16 | 0.78 | 1.40 | 0.05 | 7.14 | 2.90 | 0 | 0.01 | 0 | 4.00 | 0.55 | 0.23 |
| 2.85 | 3.30 | 1.52 | 1.15 | 0.01 | 1.14 | 1.53 | 2.05 | 0.19 | 0.01 | 0.26 | 1.18 | 1.62 | 0.12 | 5.16 | 3.52 | 0 | 0.08 | 0.01 | 3.21 | 0.68 | 0.64 |
| 2.95 | 2.76 | 1.40 | 1.00 | 0.01 | 1.08 | 1.31 | 2.38 | 0.38 | 0.03 | 0.35 | 1.80 | 2.23 | 0.28 | 3.91 | 2.46 | 0 | 0.16 | 0.05 | 2.00 | 0.83 | 1.61 |
| 3.05 | 1.91 | 1.07 | 0.94 | 0.02 | 1.03 | 1.14 | 2.17 | 0.78 | 0.06 | 0.28 | 2.35 | 1.70 | 0.58 | 3.72 | 1.99 | 0 | 0.39 | 0.16 | 1.91 | 0.85 | 1.51 |
| 3.15 | 1.17 | 0.95 | 0.79 | 0.04 | 1.04 | 1.16 | 2.58 | 0.73 | 0.25 | 0.50 | 2.02 | 1.51 | 0.92 | 2.18 | 2.13 | 0 | 0.92 | 0.41 | 1.26 | 0.93 | 2.03 |
| 3.25 | 0.61 | 0.82 | 0.77 | 0.11 | 0.97 | 1.06 | 2.81 | 0.83 | 0.55 | 0.49 | 2.33 | 1.41 | 1.48 | 2.14 | 1.50 | 0.03 | 1.45 | 0.77 | 1.15 | 1.00 | 1.15 |
| 3.35 | 0.29 | 0.73 | 0.63 | 0.20 | 0.99 | 0.94 | 2.09 | 0.88 | 1.08 | 0.58 | 1.95 | 1.89 | 1.93 | 1.74 | 1.53 | 0.27 | 1.70 | 1.38 | 1.17 | 0.96 | 1.63 |
| 3.45 | 0.13 | 0.75 | 0.63 | 0.37 | 0.93 | 0.93 | 1.53 | 0.81 | 1.96 | 0.59 | 1.91 | 1.41 | 2.31 | 1.30 | 1.07 | 1.20 | 2.00 | 1.76 | 1.12 | 0.75 | 1.55 |
| 3.55 | 0.09 | 0.83 | 0.68 | 0.63 | 0.93 | 0.85 | 1.56 | 0.59 | 2.56 | 0.61 | 1.90 | 1.04 | 2.53 | 0.99 | 0.91 | 3.51 | 2.21 | 2.41 | 0.84 | 0.68 | 1.04 |
| 3.65 | 0.14 | 0.85 | 0.72 | 0.92 | 0.93 | 0.97 | 1.45 | 0.71 | 3.41 | 0.71 | 1.50 | 0.59 | 2.30 | 1.25 | 0.62 | 5.87 | 2.15 | 2.40 | 0.89 | 0.94 | 1.05 |
| 3.75 | 0.30 | 0.91 | 0.78 | 1.20 | 0.96 | 0.97 | 1.42 | 0.61 | 3.29 | 0.68 | 1.37 | 1.00 | 2.23 | 0.89 | 0.56 | 6.49 | 2.08 | 2.59 | 0.70 | 0.64 | 1.13 |
| 3.85 | 0.58 | 1.00 | 0.94 | 1.29 | 0.89 | 1.12 | 1.49 | 0.62 | 2.99 | 0.67 | 1.21 | 0.89 | 2.44 | 0.86 | 0.80 | 4.43 | 2.05 | 2.54 | 0.56 | 0.77 | 1.12 |
| 3.95 | 0.85 | 1.09 | 1.00 | 1.21 | 1.01 | 1.11 | 1.25 | 0.73 | 2.43 | 0.62 | 1.01 | 0.22 | 1.91 | 0.56 | 0.62 | 2.24 | 1.83 | 2.38 | 0.69 | 0.53 | 0.85 |
| 4.05 | 0.96 | 1.19 | 1.14 | 0.99 | 0.98 | 1.11 | 1.00 | 0.64 | 1.89 | 0.61 | 0.88 | 0.91 | 1.57 | 0.72 | 0.45 | 0.83 | 1.79 | 1.85 | 0.67 | 0.56 | 0.81 |
| 4.15 | 0.91 | 1.25 | 1.26 | 0.83 | 1.11 | 1.08 | 0.74 | 0.37 | 1.48 | 0.58 | 0.85 | 0.41 | 1.31 | 0.60 | 0.49 | 0.22 | 1.50 | 1.68 | 0.69 | 0.51 | 0.81 |
| 4.25 | 0.92 | 1.21 | 1.33 | 0.90 | 1.19 | 1.11 | 1.00 | 0.50 | 1.19 | 0.70 | 0.85 | 0.29 | 1.13 | 0.70 | 0.46 | 0.07 | 1.33 | 1.44 | 0.49 | 0.45 | 0.48 |
| 4.35 | 0.95 | 1.24 | 1.26 | 1.30 | 1.22 | 1.10 | 0.60 | 0.53 | 1.05 | 0.60 | 0.71 | 0.37 | 0.82 | 0.63 | 0.40 | 0.02 | 1.24 | 1.42 | 0.77 | 0.37 | 0.60 |
| 4.45 | 1.02 | 1.17 | 1.40 | 1.71 | 1.23 | 1.13 | 0.66 | 0.41 | 0.89 | 0.57 | 0.70 | 0.62 | 0.77 | 0.41 | 0.47 | 0 | 1.13 | 1.22 | 0.71 | 0.45 | 0.53 |
| 4.55 | 1.06 | 1.10 | 1.31 | 2.05 | 1.30 | 1.10 | 0.65 | 0.47 | 0.82 | 0.59 | 0.51 | 0.25 | 0.72 | 0.58 | 0.74 | 0 | 1.13 | 1.24 | 0.69 | 0.39 | 0.55 |
| 4.65 | 1.02 | 1.11 | 1.30 | 1.98 | 1.32 | 1.10 | 0.62 | 0.32 | 0.89 | 0.62 | 0.48 | 0.49 | 0.61 | 0.68 | 0.35 | 0 | 1.08 | 1.07 | 0.68 | 0.48 | 0.49 |
| 4.75 | 0.93 | 1.01 | 1.27 | 1.49 | 1.33 | 1.07 | 0.52 | 0.47 | 0.94 | 0.65 | 0.46 | 0.47 | 0.75 | 0.60 | 0.50 | 0 | 1.01 | 1.14 | 0.65 | 0.59 | 0.35 |
| 4.85 | 0.82 | 1.02 | 1.26 | 0.94 | 1.27 | 1.15 | 0.35 | 0.41 | 0.98 | 0.52 | 0.48 | 0.08 | 0.76 | 0.67 | 0.30 | 0 | 1.00 | 1.14 | 0.71 | 0.46 | 0.49 |
| 4.95 | 0.79 | 1.07 | 1.29 | 0.49 | 1.23 | 1.19 | 0.44 | 0.47 | 1.09 | 0.55 | 0.43 | 0.28 | 0.92 | 0.59 | 0.46 | 0 | 1.00 | 1.14 | 0.82 | 0.57 | 0.61 |
| 5.05 | 0.86 | 1.20 | 1.34 | 0.22 | 1.25 | 1.17 | 0.46 | 0.32 | 1.16 | 0.55 | 0.42 | 0.24 | 1.03 | 0.65 | 0.41 | 0 | 1.04 | 1.07 | 0.85 | 0.44 | 0.45 |
| 5.15 | 1.06 | 1.32 | 1.34 | 0.10 | 1.20 | 1.27 | 0.42 | 0.40 | 1.24 | 0.57 | 0.35 | 0.36 | 1.14 | 0.70 | 0.43 | 0 | 1.05 | 1.03 | 0.86 | 0.53 | 0.46 |
| 5.25 | 1.25 | 1.40 | 1.28 | 0.09 | 1.17 | 1.27 | 0.37 | 0.41 | 1.15 | 0.58 | 0.56 | 0.48 | 1.26 | 0.78 | 0.48 | 0 | 1.07 | 0.99 | 0.99 | 0.64 | 0.64 |
| 5.35 | 1.39 | 1.43 | 1.22 | 0.23 | 1.13 | 1.23 | 0.57 | 0.57 | 1.08 | 0.67 | 0.57 | 0.37 | 1.18 | 0.86 | 0.61 | 0 | 1.05 | 1.00 | 1.00 | 0.71 | 0.92 |
| 5.45 | 1.36 | 1.42 | 1.16 | 0.48 | 1.09 | 1.17 | 0.49 | 0.63 | 1.00 | 0.72 | 0.63 | 0.35 | 1.24 | 0.81 | 0.60 | 0 | 1.22 | 0.89 | 0.98 | 0.74 | 0.74 |
| 5.55 | 1.19 | 1.25 | 1.07 | 0.82 | 1.01 | 1.21 | 0.56 | 0.63 | 0.96 | 0.69 | 0.67 | 0.40 | 1.30 | 0.85 | 0.61 | 0 | 1.35 | 1.02 | 1.07 | 0.71 | 0.74 |
| 5.65 | 0.94 | 1.17 | 0.99 | 1.02 | 1.00 | 1.10 | 0.49 | 0.65 | 0.84 | 0.67 | 0.72 | 0.55 | 1.21 | 1.04 | 0.89 | 0 | 1.37 | 1.04 | 0.94 | 0.84 | 0.80 |
| 5.75 | 0.68 | 1.02 | 0.95 | 1.02 | 0.99 | 1.09 | 0.72 | 0.73 | 0.77 | 0.75 | 0.74 | 0.74 | 1.17 | 0.98 | 0.80 | 0.01 | 1.24 | 0.97 | 0.98 | 0.81 | 0.61 |
| 5.85 | 0.55 | 0.95 | 0.88 | 0.91 | 0.94 | 1.02 | 0.72 | 0.95 | 0.77 | 0.78 | 0.86 | 0.74 | 1.21 | 0.90 | 0.99 | 0.05 | 1.24 | 0.96 | 0.86 | 0.85 | 1.18 |
| 5.95 | 0.52 | 0.89 | 0.84 | 0.93 | 0.95 | 0.99 | 0.68 | 1.01 | 0.90 | 0.94 | 0.97 | 0.67 | 1.22 | 1.00 | 1.09 | 0.18 | 1.17 | 1.02 | 0.87 | 0.77 | 1.02 |

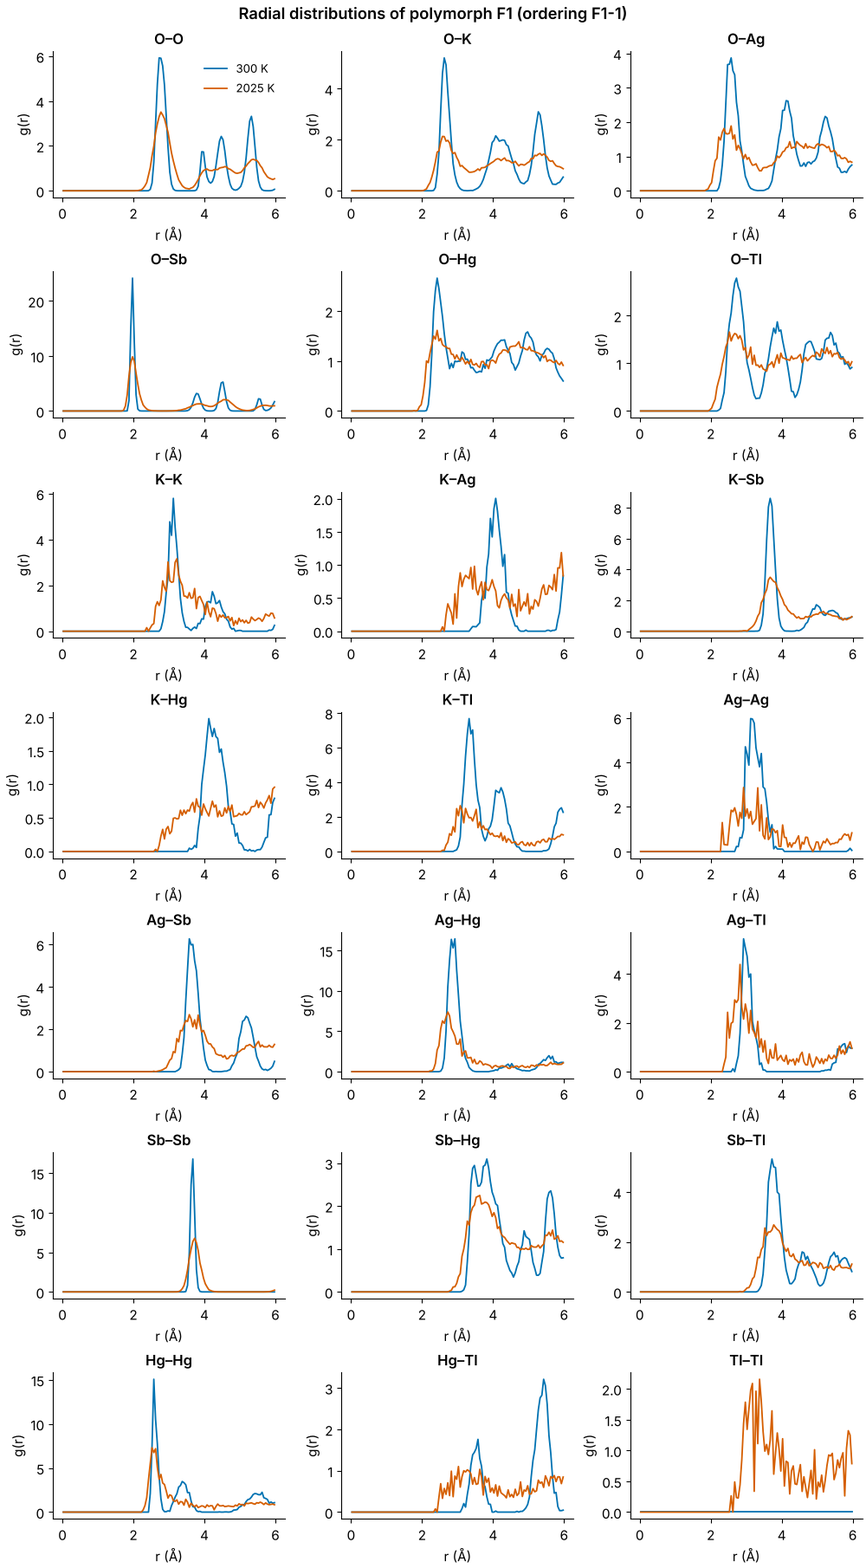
The radial distribution of each pair of elements in polymorph F1 (ordering F1-1), at 300 and 2025 K.

The number of neighbours is the integral of 4πr²ρ g(r) out to the minimum after the first peak, on the finer steps. A peak under 0.8 doesn't count, and a pair is left out unless g(r), smoothed, then falls to under 1 and under 0.6 of the peak within the range gathered.

| T (K) | Pair | Peak (Å) | Height | Minimum (Å) | Of the second round the first | Of the first round the second |
| --- | --- | --- | --- | --- | --- | --- |
| 300 | O–O | 2.73 | 5.9 | 3.40 | 8.00 | 8.00 |
| 725 | O–O | 2.78 | 5.0 | 3.50 | 8.00 | 8.00 |
| 1150 | O–O | 2.78 | 4.3 | 3.55 | 8.01 | 8.01 |
| 1600 | O–O | 2.78 | 3.9 | 3.55 | 8.02 | 8.02 |
| 2025 | O–O | 2.78 | 3.5 | 3.60 | 8.04 | 8.04 |
| 300 | O–K | 2.62 | 5.2 | 3.30 | 0.67 | 6.00 |
| 725 | O–K | 2.62 | 3.9 | 3.35 | 0.67 | 6.04 |
| 1150 | O–K | 2.68 | 2.8 | 3.35 | 0.67 | 6.02 |
| 1600 | O–K | 2.62 | 2.3 | 3.40 | 0.68 | 6.16 |
| 2025 | O–K | 2.58 | 2.1 | 3.40 | 0.69 | 6.17 |
| 300 | O–Ag | 2.58 | 3.9 | 3.40 | 0.33 | 6.00 |
| 725 | O–Ag | 2.58 | 3.0 | 3.40 | 0.33 | 6.01 |
| 1150 | O–Ag | 2.48 | 2.4 | 3.45 | 0.34 | 6.14 |
| 1600 | O–Ag | 2.38 | 2.1 | 3.40 | 0.33 | 5.96 |
| 2025 | O–Ag | 2.58 | 1.9 | 3.45 | 0.34 | 6.11 |
| 300 | O–Sb | 1.98 | 24.2 | 2.40 | 2.00 | 6.00 |
| 725 | O–Sb | 1.98 | 16.7 | 2.50 | 2.00 | 6.00 |
| 1150 | O–Sb | 1.98 | 13.8 | 2.75 | 2.00 | 6.00 |
| 1600 | O–Sb | 1.98 | 11.4 | 2.80 | 2.00 | 6.00 |
| 2025 | O–Sb | 1.98 | 9.8 | 2.85 | 2.00 | 6.00 |
| 300 | O–Hg | 2.43 | 2.7 | 3.60 | 0.84 | 7.59 |
| 725 | O–Hg | 2.53 | 2.0 | 3.50 | 0.76 | 6.86 |
| 1150 | O–Hg | 2.53 | 1.7 | 3.30 | 0.63 | 5.70 |
| 1600 | O–Hg | 2.43 | 1.7 | 3.75 | 0.93 | 8.40 |
| 300 | O–Tl | 2.73 | 2.8 | 3.35 | 0.34 | 6.07 |
| 725 | O–Tl | 2.68 | 2.3 | 3.40 | 0.35 | 6.35 |
| 1150 | O–Tl | 2.68 | 1.9 | 3.45 | 0.37 | 6.64 |
| 1600 | O–Tl | 2.68 | 1.9 | 3.45 | 0.36 | 6.44 |
| 2025 | O–Tl | 2.68 | 1.6 | 3.55 | 0.39 | 7.05 |
| 300 | K–K | 3.12 | 5.8 | 3.65 | 1.00 | 1.00 |
| 725 | K–K | 3.12 | 3.6 | 3.65 | 0.99 | 0.99 |
| 1150 | K–K | 3.08 | 2.9 | 5.20 | 2.01 | 2.01 |
| 1600 | K–K | 3.18 | 2.9 | 4.90 | 2.06 | 2.06 |
| 2025 | K–K | 3.23 | 3.2 | 4.85 | 2.22 | 2.22 |
| 300 | K–Ag | 4.08 | 2.0 | 5.10 | 0.50 | 1.00 |
| 725 | K–Ag | 4.08 | 1.2 | 5.40 | 0.50 | 1.01 |
| 1150 | K–Ag | 3.68 | 1.2 | 5.00 | 0.58 | 1.16 |
| 2025 | K–Ag | 3.48 | 1.0 | 5.10 | 0.56 | 1.13 |
| 300 | K–Sb | 3.68 | 8.6 | 4.30 | 6.00 | 2.00 |
| 725 | K–Sb | 3.68 | 6.4 | 4.30 | 6.00 | 2.00 |
| 1150 | K–Sb | 3.73 | 4.8 | 4.45 | 6.17 | 2.06 |
| 1600 | K–Sb | 3.78 | 3.8 | 4.50 | 6.29 | 2.10 |
| 2025 | K–Sb | 3.68 | 3.5 | 4.60 | 6.56 | 2.19 |
| 300 | K–Hg | 4.12 | 2.0 | 5.45 | 1.50 | 1.50 |
| 725 | K–Hg | 4.33 | 1.6 | 5.45 | 1.51 | 1.51 |
| 1150 | K–Hg | 4.48 | 0.9 | 5.15 | 1.22 | 1.22 |
| 300 | K–Tl | 3.33 | 7.7 | 3.80 | 1.01 | 2.02 |
| 725 | K–Tl | 3.23 | 5.4 | 5.30 | 2.00 | 4.00 |
| 1150 | K–Tl | 3.23 | 4.7 | 5.00 | 1.62 | 3.24 |
| 1600 | K–Tl | 3.23 | 3.4 | 5.20 | 1.38 | 2.75 |
| 2025 | K–Tl | 3.08 | 2.6 | 5.15 | 1.09 | 2.17 |
| 300 | Ag–Ag | 3.12 | 6.0 | 4.20 | 1.00 | 1.00 |
| 725 | Ag–Ag | 2.93 | 4.3 | 4.50 | 1.00 | 1.00 |
| 1150 | Ag–Ag | 2.83 | 3.4 | 4.75 | 0.76 | 0.76 |
| 1600 | Ag–Ag | 2.98 | 2.3 | 4.65 | 0.64 | 0.64 |
| 300 | Ag–Sb | 3.58 | 6.3 | 4.40 | 6.00 | 1.00 |
| 725 | Ag–Sb | 3.68 | 4.6 | 4.45 | 6.00 | 1.00 |
| 1150 | Ag–Sb | 3.68 | 3.8 | 4.55 | 6.13 | 1.02 |
| 1600 | Ag–Sb | 3.78 | 3.0 | 4.55 | 6.07 | 1.01 |
| 2025 | Ag–Sb | 3.58 | 2.7 | 4.65 | 6.22 | 1.04 |
| 300 | Ag–Hg | 2.93 | 16.4 | 3.65 | 3.00 | 1.50 |
| 725 | Ag–Hg | 2.83 | 12.4 | 3.85 | 3.01 | 1.50 |
| 1150 | Ag–Hg | 2.78 | 9.0 | 4.90 | 3.27 | 1.63 |
| 1600 | Ag–Hg | 2.68 | 6.8 | 4.65 | 2.60 | 1.30 |
| 2025 | Ag–Hg | 2.73 | 7.4 | 4.50 | 2.66 | 1.33 |
| 300 | Ag–Tl | 2.93 | 5.4 | 3.70 | 0.50 | 0.50 |
| 725 | Ag–Tl | 2.98 | 3.7 | 4.05 | 0.50 | 0.50 |
| 1150 | Ag–Tl | 2.93 | 2.8 | 4.05 | 0.48 | 0.48 |
| 1600 | Ag–Tl | 2.78 | 4.0 | 4.70 | 0.82 | 0.82 |
| 2025 | Ag–Tl | 2.83 | 4.4 | 4.90 | 0.93 | 0.93 |
| 300 | Sb–Sb | 3.68 | 16.8 | 4.10 | 6.00 | 6.00 |
| 725 | Sb–Sb | 3.68 | 11.7 | 4.20 | 6.00 | 6.00 |
| 1150 | Sb–Sb | 3.68 | 9.2 | 4.45 | 6.00 | 6.00 |
| 1600 | Sb–Sb | 3.68 | 7.7 | 4.65 | 6.00 | 6.00 |
| 2025 | Sb–Sb | 3.73 | 6.8 | 4.85 | 6.00 | 6.00 |
| 300 | Sb–Hg | 3.83 | 3.1 | 4.60 | 2.26 | 6.79 |
| 725 | Sb–Hg | 3.62 | 3.0 | 5.25 | 3.08 | 9.24 |
| 1150 | Sb–Hg | 3.58 | 2.8 | 4.85 | 2.51 | 7.54 |
| 1600 | Sb–Hg | 3.53 | 2.4 | 4.85 | 2.46 | 7.38 |
| 2025 | Sb–Hg | 3.62 | 2.2 | 4.90 | 2.48 | 7.45 |
| 300 | Sb–Tl | 3.73 | 5.3 | 4.30 | 1.01 | 6.06 |
| 725 | Sb–Tl | 3.73 | 4.0 | 5.10 | 1.52 | 9.10 |
| 1150 | Sb–Tl | 3.78 | 3.2 | 5.50 | 1.84 | 11.04 |
| 1600 | Sb–Tl | 3.73 | 3.0 | 5.30 | 1.64 | 9.87 |
| 2025 | Sb–Tl | 3.78 | 2.7 | 5.50 | 1.79 | 10.72 |
| 300 | Hg–Hg | 2.58 | 15.1 | 2.95 | 1.00 | 1.00 |
| 725 | Hg–Hg | 2.58 | 11.4 | 2.95 | 1.03 | 1.03 |
| 1150 | Hg–Hg | 2.53 | 7.5 | 4.50 | 2.26 | 2.26 |
| 1600 | Hg–Hg | 2.58 | 8.3 | 4.60 | 2.66 | 2.66 |
| 2025 | Hg–Hg | 2.53 | 7.3 | 4.30 | 1.99 | 1.99 |
| 300 | Hg–Tl | 3.58 | 1.8 | 4.25 | 0.25 | 0.50 |
| 725 | Hg–Tl | 3.58 | 1.2 | 4.45 | 0.25 | 0.50 |
| 1150 | Hg–Tl | 3.53 | 1.1 | 4.40 | 0.31 | 0.63 |
| 2025 | Hg–Tl | 3.28 | 1.0 | 4.40 | 0.44 | 0.88 |
| 1600 | Tl–Tl | 3.23 | 2.3 | 4.65 | 0.60 | 0.60 |

#### Vibrational spectra

Each element's spectrum is the power of the Fourier transform of its velocities, in overlapping windows of 4 ps, with the frequencies corrected for the time step. For comparison the 1440 harmonic modes of the same box were found at 0 K by finite displacements, up to 26.1 THz, and none is imaginary beyond 0.3i THz. The difference between the two is from expansion and anharmonic motion.

The spectrum of O in 1/THz, smoothed by a Gaussian of σ = 0.30 THz, up to 29.8 THz and without the empty rows:

| THz | Harmonic | 300 K | 725 K | 1150 K | 1600 K | 2025 K |
| --- | --- | --- | --- | --- | --- | --- |
| 0.25 | 0.001 | 0.000 | 0.000 | 0.000 | 0.000 | 0.000 |
| 0.75 | 0.001 | 0.001 | 0.001 | 0.001 | 0.001 | 0.001 |
| 1.25 | 0.002 | 0.002 | 0.003 | 0.003 | 0.004 | 0.004 |
| 1.75 | 0.005 | 0.006 | 0.006 | 0.007 | 0.008 | 0.008 |
| 2.25 | 0.011 | 0.012 | 0.012 | 0.012 | 0.013 | 0.014 |
| 2.75 | 0.014 | 0.014 | 0.015 | 0.016 | 0.017 | 0.017 |
| 3.25 | 0.018 | 0.017 | 0.019 | 0.020 | 0.020 | 0.021 |
| 3.75 | 0.021 | 0.021 | 0.023 | 0.024 | 0.024 | 0.026 |
| 4.25 | 0.026 | 0.027 | 0.028 | 0.029 | 0.031 | 0.032 |
| 4.75 | 0.033 | 0.034 | 0.035 | 0.038 | 0.041 | 0.042 |
| 5.25 | 0.039 | 0.041 | 0.045 | 0.047 | 0.050 | 0.050 |
| 5.75 | 0.047 | 0.050 | 0.053 | 0.053 | 0.054 | 0.054 |
| 6.25 | 0.055 | 0.056 | 0.055 | 0.056 | 0.053 | 0.056 |
| 6.75 | 0.050 | 0.051 | 0.051 | 0.053 | 0.055 | 0.059 |
| 7.25 | 0.047 | 0.049 | 0.053 | 0.057 | 0.063 | 0.066 |
| 7.75 | 0.061 | 0.066 | 0.066 | 0.069 | 0.070 | 0.070 |
| 8.25 | 0.077 | 0.083 | 0.075 | 0.072 | 0.068 | 0.065 |
| 8.75 | 0.079 | 0.078 | 0.070 | 0.062 | 0.058 | 0.057 |
| 9.25 | 0.061 | 0.059 | 0.056 | 0.052 | 0.051 | 0.052 |
| 9.75 | 0.046 | 0.046 | 0.046 | 0.047 | 0.047 | 0.052 |
| 10.25 | 0.042 | 0.041 | 0.042 | 0.044 | 0.050 | 0.055 |
| 10.75 | 0.028 | 0.031 | 0.039 | 0.049 | 0.059 | 0.065 |
| 11.25 | 0.028 | 0.037 | 0.052 | 0.064 | 0.070 | 0.074 |
| 11.75 | 0.053 | 0.061 | 0.073 | 0.078 | 0.077 | 0.075 |
| 12.25 | 0.087 | 0.087 | 0.084 | 0.082 | 0.076 | 0.070 |
| 12.75 | 0.101 | 0.092 | 0.082 | 0.072 | 0.064 | 0.060 |
| 13.25 | 0.086 | 0.072 | 0.064 | 0.056 | 0.053 | 0.054 |
| 13.75 | 0.050 | 0.045 | 0.045 | 0.048 | 0.049 | 0.050 |
| 14.25 | 0.029 | 0.035 | 0.042 | 0.049 | 0.050 | 0.049 |
| 14.75 | 0.046 | 0.054 | 0.052 | 0.051 | 0.048 | 0.045 |
| 15.25 | 0.080 | 0.064 | 0.047 | 0.041 | 0.040 | 0.039 |
| 15.75 | 0.029 | 0.030 | 0.028 | 0.030 | 0.034 | 0.035 |
| 16.25 | 0.002 | 0.010 | 0.018 | 0.026 | 0.032 | 0.034 |
| 16.75 | 0.000 | 0.009 | 0.019 | 0.027 | 0.032 | 0.034 |
| 17.25 | 0.009 | 0.017 | 0.025 | 0.029 | 0.033 | 0.035 |
| 17.75 | 0.027 | 0.026 | 0.031 | 0.031 | 0.034 | 0.037 |
| 18.25 | 0.030 | 0.030 | 0.034 | 0.035 | 0.036 | 0.037 |
| 18.75 | 0.033 | 0.031 | 0.036 | 0.038 | 0.037 | 0.036 |
| 19.25 | 0.033 | 0.034 | 0.038 | 0.038 | 0.038 | 0.035 |
| 19.75 | 0.033 | 0.037 | 0.040 | 0.037 | 0.037 | 0.033 |
| 20.25 | 0.039 | 0.045 | 0.041 | 0.037 | 0.035 | 0.032 |
| 20.75 | 0.052 | 0.042 | 0.038 | 0.036 | 0.032 | 0.030 |
| 21.25 | 0.040 | 0.038 | 0.038 | 0.032 | 0.030 | 0.029 |
| 21.75 | 0.042 | 0.040 | 0.035 | 0.029 | 0.029 | 0.029 |
| 22.25 | 0.043 | 0.039 | 0.027 | 0.028 | 0.029 | 0.027 |
| 22.75 | 0.041 | 0.026 | 0.025 | 0.029 | 0.029 | 0.024 |
| 23.25 | 0.021 | 0.021 | 0.028 | 0.031 | 0.027 | 0.021 |
| 23.75 | 0.019 | 0.026 | 0.034 | 0.030 | 0.021 | 0.017 |
| 24.25 | 0.025 | 0.037 | 0.038 | 0.024 | 0.016 | 0.013 |
| 24.75 | 0.042 | 0.050 | 0.031 | 0.016 | 0.012 | 0.010 |
| 25.25 | 0.059 | 0.040 | 0.018 | 0.011 | 0.009 | 0.008 |
| 25.75 | 0.041 | 0.017 | 0.009 | 0.008 | 0.007 | 0.007 |
| 26.25 | 0.012 | 0.006 | 0.006 | 0.006 | 0.006 | 0.006 |
| 26.75 | 0.001 | 0.003 | 0.004 | 0.005 | 0.005 | 0.005 |
| 27.25 | 0.000 | 0.002 | 0.003 | 0.004 | 0.004 | 0.004 |
| 27.75 | 0.000 | 0.001 | 0.003 | 0.003 | 0.004 | 0.004 |
| 28.25 | 0.000 | 0.001 | 0.002 | 0.003 | 0.003 | 0.003 |
| 28.75 | 0.000 | 0.001 | 0.002 | 0.003 | 0.003 | 0.003 |
| 29.25 | 0.000 | 0.001 | 0.002 | 0.002 | 0.002 | 0.003 |
| 29.75 | 0.000 | 0.001 | 0.002 | 0.002 | 0.002 | 0.002 |

The spectrum of K in 1/THz, smoothed by a Gaussian of σ = 0.30 THz, up to 29.8 THz and without the empty rows:

| THz | Harmonic | 300 K | 725 K | 1150 K | 1600 K | 2025 K |
| --- | --- | --- | --- | --- | --- | --- |
| 0.25 | 0.005 | 0.006 | 0.015 | 0.033 | 0.036 | 0.039 |
| 0.75 | 0.042 | 0.045 | 0.057 | 0.057 | 0.064 | 0.063 |
| 1.25 | 0.065 | 0.062 | 0.060 | 0.072 | 0.081 | 0.087 |
| 1.75 | 0.043 | 0.047 | 0.062 | 0.089 | 0.097 | 0.116 |
| 2.25 | 0.100 | 0.099 | 0.109 | 0.122 | 0.122 | 0.145 |
| 2.75 | 0.127 | 0.124 | 0.136 | 0.154 | 0.151 | 0.163 |
| 3.25 | 0.136 | 0.148 | 0.151 | 0.175 | 0.180 | 0.176 |
| 3.75 | 0.207 | 0.194 | 0.178 | 0.183 | 0.191 | 0.186 |
| 4.25 | 0.166 | 0.177 | 0.194 | 0.181 | 0.187 | 0.177 |
| 4.75 | 0.158 | 0.171 | 0.184 | 0.174 | 0.177 | 0.165 |
| 5.25 | 0.202 | 0.196 | 0.194 | 0.171 | 0.154 | 0.145 |
| 5.75 | 0.228 | 0.208 | 0.183 | 0.146 | 0.130 | 0.120 |
| 6.25 | 0.169 | 0.166 | 0.143 | 0.122 | 0.107 | 0.102 |
| 6.75 | 0.120 | 0.118 | 0.107 | 0.094 | 0.085 | 0.079 |
| 7.25 | 0.085 | 0.077 | 0.068 | 0.062 | 0.061 | 0.054 |
| 7.75 | 0.049 | 0.051 | 0.045 | 0.042 | 0.042 | 0.040 |
| 8.25 | 0.037 | 0.038 | 0.032 | 0.030 | 0.030 | 0.029 |
| 8.75 | 0.022 | 0.023 | 0.022 | 0.020 | 0.021 | 0.021 |
| 9.25 | 0.011 | 0.012 | 0.013 | 0.013 | 0.014 | 0.015 |
| 9.75 | 0.005 | 0.006 | 0.008 | 0.009 | 0.010 | 0.011 |
| 10.25 | 0.003 | 0.004 | 0.005 | 0.006 | 0.007 | 0.008 |
| 10.75 | 0.001 | 0.002 | 0.004 | 0.005 | 0.006 | 0.007 |
| 11.25 | 0.001 | 0.002 | 0.003 | 0.004 | 0.005 | 0.006 |
| 11.75 | 0.001 | 0.002 | 0.003 | 0.004 | 0.004 | 0.005 |
| 12.25 | 0.002 | 0.003 | 0.003 | 0.004 | 0.004 | 0.005 |
| 12.75 | 0.003 | 0.003 | 0.004 | 0.003 | 0.004 | 0.004 |
| 13.25 | 0.003 | 0.003 | 0.003 | 0.003 | 0.003 | 0.003 |
| 13.75 | 0.001 | 0.002 | 0.002 | 0.002 | 0.002 | 0.003 |
| 14.25 | 0.000 | 0.001 | 0.002 | 0.002 | 0.002 | 0.003 |
| 14.75 | 0.001 | 0.002 | 0.002 | 0.002 | 0.002 | 0.002 |
| 15.25 | 0.002 | 0.002 | 0.002 | 0.002 | 0.002 | 0.002 |
| 15.75 | 0.001 | 0.001 | 0.001 | 0.001 | 0.001 | 0.001 |
| 16.25 | 0.000 | 0.000 | 0.001 | 0.001 | 0.001 | 0.001 |
| 16.75 | 0.000 | 0.000 | 0.000 | 0.001 | 0.001 | 0.001 |
| 17.25 | 0.000 | 0.000 | 0.000 | 0.001 | 0.001 | 0.001 |
| 17.75 | 0.000 | 0.000 | 0.000 | 0.000 | 0.001 | 0.001 |
| 18.25 | 0.000 | 0.000 | 0.000 | 0.000 | 0.001 | 0.001 |
| 18.75 | 0.000 | 0.000 | 0.000 | 0.000 | 0.000 | 0.001 |
| 19.25 | 0.000 | 0.000 | 0.000 | 0.000 | 0.000 | 0.001 |

The spectrum of Ag in 1/THz, smoothed by a Gaussian of σ = 0.30 THz, up to 29.8 THz and without the empty rows:

| THz | Harmonic | 300 K | 725 K | 1150 K | 1600 K | 2025 K |
| --- | --- | --- | --- | --- | --- | --- |
| 0.25 | 0.046 | 0.029 | 0.030 | 0.041 | 0.055 | 0.086 |
| 0.75 | 0.171 | 0.145 | 0.140 | 0.138 | 0.154 | 0.166 |
| 1.25 | 0.201 | 0.203 | 0.193 | 0.233 | 0.248 | 0.235 |
| 1.75 | 0.195 | 0.224 | 0.244 | 0.300 | 0.310 | 0.300 |
| 2.25 | 0.449 | 0.415 | 0.395 | 0.342 | 0.320 | 0.295 |
| 2.75 | 0.473 | 0.441 | 0.400 | 0.314 | 0.261 | 0.229 |
| 3.25 | 0.266 | 0.260 | 0.245 | 0.211 | 0.179 | 0.159 |
| 3.75 | 0.073 | 0.100 | 0.112 | 0.123 | 0.119 | 0.114 |
| 4.25 | 0.038 | 0.055 | 0.068 | 0.078 | 0.083 | 0.087 |
| 4.75 | 0.035 | 0.044 | 0.053 | 0.057 | 0.063 | 0.071 |
| 5.25 | 0.016 | 0.026 | 0.037 | 0.043 | 0.049 | 0.057 |
| 5.75 | 0.009 | 0.016 | 0.023 | 0.030 | 0.036 | 0.042 |
| 6.25 | 0.008 | 0.012 | 0.017 | 0.022 | 0.028 | 0.032 |
| 6.75 | 0.006 | 0.008 | 0.011 | 0.016 | 0.021 | 0.025 |
| 7.25 | 0.002 | 0.005 | 0.007 | 0.011 | 0.015 | 0.018 |
| 7.75 | 0.002 | 0.003 | 0.005 | 0.008 | 0.010 | 0.013 |
| 8.25 | 0.001 | 0.002 | 0.003 | 0.006 | 0.008 | 0.010 |
| 8.75 | 0.001 | 0.002 | 0.003 | 0.004 | 0.006 | 0.007 |
| 9.25 | 0.001 | 0.001 | 0.002 | 0.003 | 0.004 | 0.005 |
| 9.75 | 0.000 | 0.001 | 0.001 | 0.002 | 0.003 | 0.004 |
| 10.25 | 0.000 | 0.001 | 0.001 | 0.002 | 0.002 | 0.003 |
| 10.75 | 0.000 | 0.001 | 0.001 | 0.001 | 0.002 | 0.003 |
| 11.25 | 0.000 | 0.000 | 0.001 | 0.001 | 0.002 | 0.002 |
| 11.75 | 0.000 | 0.000 | 0.001 | 0.001 | 0.002 | 0.002 |
| 12.25 | 0.000 | 0.000 | 0.001 | 0.001 | 0.001 | 0.002 |
| 12.75 | 0.000 | 0.000 | 0.001 | 0.001 | 0.001 | 0.002 |
| 13.25 | 0.000 | 0.000 | 0.001 | 0.001 | 0.001 | 0.001 |
| 13.75 | 0.000 | 0.000 | 0.000 | 0.001 | 0.001 | 0.001 |
| 14.25 | 0.000 | 0.000 | 0.000 | 0.001 | 0.001 | 0.001 |
| 14.75 | 0.000 | 0.000 | 0.000 | 0.001 | 0.001 | 0.001 |
| 15.25 | 0.000 | 0.000 | 0.000 | 0.001 | 0.001 | 0.001 |
| 15.75 | 0.000 | 0.000 | 0.000 | 0.000 | 0.001 | 0.001 |
| 16.25 | 0.000 | 0.000 | 0.000 | 0.000 | 0.000 | 0.001 |

The spectrum of Sb in 1/THz, smoothed by a Gaussian of σ = 0.30 THz, up to 29.8 THz and without the empty rows:

| THz | Harmonic | 300 K | 725 K | 1150 K | 1600 K | 2025 K |
| --- | --- | --- | --- | --- | --- | --- |
| 0.25 | 0.005 | 0.001 | 0.001 | 0.001 | 0.002 | 0.002 |
| 0.75 | 0.005 | 0.005 | 0.005 | 0.006 | 0.008 | 0.009 |
| 1.25 | 0.013 | 0.014 | 0.015 | 0.019 | 0.023 | 0.026 |
| 1.75 | 0.028 | 0.032 | 0.035 | 0.040 | 0.045 | 0.050 |
| 2.25 | 0.061 | 0.067 | 0.062 | 0.066 | 0.072 | 0.077 |
| 2.75 | 0.072 | 0.074 | 0.073 | 0.082 | 0.087 | 0.090 |
| 3.25 | 0.081 | 0.080 | 0.087 | 0.094 | 0.098 | 0.103 |
| 3.75 | 0.094 | 0.095 | 0.104 | 0.112 | 0.116 | 0.128 |
| 4.25 | 0.121 | 0.122 | 0.127 | 0.130 | 0.139 | 0.145 |
| 4.75 | 0.138 | 0.137 | 0.143 | 0.144 | 0.151 | 0.152 |
| 5.25 | 0.144 | 0.142 | 0.152 | 0.148 | 0.149 | 0.150 |
| 5.75 | 0.138 | 0.143 | 0.144 | 0.140 | 0.142 | 0.143 |
| 6.25 | 0.137 | 0.142 | 0.139 | 0.136 | 0.129 | 0.130 |
| 6.75 | 0.129 | 0.126 | 0.120 | 0.110 | 0.107 | 0.105 |
| 7.25 | 0.087 | 0.087 | 0.086 | 0.085 | 0.091 | 0.087 |
| 7.75 | 0.066 | 0.072 | 0.073 | 0.080 | 0.085 | 0.079 |
| 8.25 | 0.067 | 0.076 | 0.074 | 0.079 | 0.079 | 0.073 |
| 8.75 | 0.080 | 0.081 | 0.079 | 0.075 | 0.069 | 0.061 |
| 9.25 | 0.077 | 0.074 | 0.071 | 0.062 | 0.054 | 0.048 |
| 9.75 | 0.067 | 0.060 | 0.056 | 0.047 | 0.041 | 0.040 |
| 10.25 | 0.048 | 0.043 | 0.039 | 0.035 | 0.035 | 0.034 |
| 10.75 | 0.020 | 0.022 | 0.025 | 0.029 | 0.032 | 0.032 |
| 11.25 | 0.012 | 0.019 | 0.026 | 0.031 | 0.030 | 0.030 |
| 11.75 | 0.023 | 0.027 | 0.032 | 0.032 | 0.030 | 0.027 |
| 12.25 | 0.036 | 0.037 | 0.035 | 0.032 | 0.027 | 0.024 |
| 12.75 | 0.043 | 0.039 | 0.033 | 0.028 | 0.022 | 0.020 |
| 13.25 | 0.040 | 0.033 | 0.028 | 0.022 | 0.019 | 0.017 |
| 13.75 | 0.032 | 0.024 | 0.021 | 0.019 | 0.016 | 0.013 |
| 14.25 | 0.021 | 0.019 | 0.018 | 0.016 | 0.012 | 0.010 |
| 14.75 | 0.019 | 0.020 | 0.014 | 0.011 | 0.009 | 0.008 |
| 15.25 | 0.019 | 0.014 | 0.009 | 0.007 | 0.006 | 0.006 |
| 15.75 | 0.005 | 0.005 | 0.004 | 0.004 | 0.004 | 0.005 |
| 16.25 | 0.000 | 0.002 | 0.002 | 0.003 | 0.004 | 0.004 |
| 16.75 | 0.000 | 0.001 | 0.002 | 0.003 | 0.004 | 0.004 |
| 17.25 | 0.000 | 0.001 | 0.002 | 0.003 | 0.004 | 0.004 |
| 17.75 | 0.001 | 0.002 | 0.002 | 0.003 | 0.004 | 0.004 |
| 18.25 | 0.002 | 0.002 | 0.003 | 0.003 | 0.004 | 0.004 |
| 18.75 | 0.002 | 0.002 | 0.003 | 0.004 | 0.004 | 0.004 |
| 19.25 | 0.002 | 0.003 | 0.004 | 0.004 | 0.004 | 0.004 |
| 19.75 | 0.003 | 0.003 | 0.004 | 0.004 | 0.004 | 0.004 |
| 20.25 | 0.004 | 0.005 | 0.004 | 0.004 | 0.004 | 0.004 |
| 20.75 | 0.006 | 0.005 | 0.004 | 0.005 | 0.004 | 0.004 |
| 21.25 | 0.005 | 0.005 | 0.005 | 0.004 | 0.004 | 0.004 |
| 21.75 | 0.005 | 0.005 | 0.005 | 0.004 | 0.004 | 0.004 |
| 22.25 | 0.006 | 0.006 | 0.004 | 0.004 | 0.004 | 0.004 |
| 22.75 | 0.006 | 0.004 | 0.004 | 0.004 | 0.004 | 0.003 |
| 23.25 | 0.004 | 0.004 | 0.004 | 0.004 | 0.003 | 0.003 |
| 23.75 | 0.004 | 0.004 | 0.004 | 0.003 | 0.003 | 0.002 |
| 24.25 | 0.004 | 0.004 | 0.004 | 0.003 | 0.002 | 0.002 |
| 24.75 | 0.004 | 0.005 | 0.003 | 0.002 | 0.002 | 0.001 |
| 25.25 | 0.005 | 0.004 | 0.002 | 0.001 | 0.001 | 0.001 |
| 25.75 | 0.004 | 0.002 | 0.001 | 0.001 | 0.001 | 0.001 |
| 26.25 | 0.001 | 0.001 | 0.001 | 0.001 | 0.001 | 0.001 |
| 26.75 | 0.000 | 0.000 | 0.001 | 0.001 | 0.001 | 0.001 |
| 27.25 | 0.000 | 0.000 | 0.000 | 0.001 | 0.001 | 0.001 |
| 27.75 | 0.000 | 0.000 | 0.000 | 0.001 | 0.001 | 0.001 |
| 28.25 | 0.000 | 0.000 | 0.000 | 0.000 | 0.001 | 0.001 |
| 28.75 | 0.000 | 0.000 | 0.000 | 0.000 | 0.000 | 0.001 |

The spectrum of Hg in 1/THz, smoothed by a Gaussian of σ = 0.30 THz, up to 29.8 THz and without the empty rows:

| THz | Harmonic | 300 K | 725 K | 1150 K | 1600 K | 2025 K |
| --- | --- | --- | --- | --- | --- | --- |
| 0.25 | 0.071 | 0.056 | 0.081 | 0.132 | 0.166 | 0.177 |
| 0.75 | 0.319 | 0.327 | 0.366 | 0.356 | 0.364 | 0.369 |
| 1.25 | 0.502 | 0.500 | 0.478 | 0.440 | 0.405 | 0.387 |
| 1.75 | 0.356 | 0.350 | 0.314 | 0.314 | 0.286 | 0.276 |
| 2.25 | 0.201 | 0.180 | 0.163 | 0.166 | 0.160 | 0.163 |
| 2.75 | 0.104 | 0.104 | 0.102 | 0.102 | 0.098 | 0.101 |
| 3.25 | 0.059 | 0.064 | 0.067 | 0.073 | 0.071 | 0.073 |
| 3.75 | 0.025 | 0.042 | 0.047 | 0.059 | 0.062 | 0.067 |
| 4.25 | 0.060 | 0.067 | 0.061 | 0.065 | 0.065 | 0.069 |
| 4.75 | 0.092 | 0.094 | 0.090 | 0.074 | 0.068 | 0.068 |
| 5.25 | 0.085 | 0.090 | 0.094 | 0.066 | 0.063 | 0.060 |
| 5.75 | 0.060 | 0.056 | 0.055 | 0.046 | 0.048 | 0.045 |
| 6.25 | 0.024 | 0.027 | 0.028 | 0.030 | 0.035 | 0.032 |
| 6.75 | 0.011 | 0.012 | 0.015 | 0.018 | 0.024 | 0.022 |
| 7.25 | 0.006 | 0.006 | 0.008 | 0.010 | 0.014 | 0.014 |
| 7.75 | 0.003 | 0.004 | 0.005 | 0.007 | 0.008 | 0.009 |
| 8.25 | 0.003 | 0.003 | 0.004 | 0.005 | 0.005 | 0.006 |
| 8.75 | 0.002 | 0.003 | 0.003 | 0.004 | 0.004 | 0.004 |
| 9.25 | 0.002 | 0.002 | 0.002 | 0.003 | 0.003 | 0.003 |
| 9.75 | 0.001 | 0.002 | 0.002 | 0.002 | 0.002 | 0.003 |
| 10.25 | 0.001 | 0.001 | 0.002 | 0.002 | 0.002 | 0.002 |
| 10.75 | 0.001 | 0.001 | 0.001 | 0.001 | 0.002 | 0.002 |
| 11.25 | 0.000 | 0.001 | 0.001 | 0.001 | 0.001 | 0.001 |
| 11.75 | 0.000 | 0.000 | 0.001 | 0.001 | 0.001 | 0.001 |
| 12.25 | 0.000 | 0.000 | 0.001 | 0.001 | 0.001 | 0.001 |
| 12.75 | 0.000 | 0.000 | 0.001 | 0.001 | 0.001 | 0.001 |
| 13.25 | 0.000 | 0.000 | 0.001 | 0.001 | 0.001 | 0.001 |
| 13.75 | 0.000 | 0.000 | 0.001 | 0.001 | 0.001 | 0.001 |
| 14.25 | 0.000 | 0.000 | 0.001 | 0.001 | 0.001 | 0.001 |
| 14.75 | 0.000 | 0.001 | 0.001 | 0.001 | 0.001 | 0.001 |
| 15.25 | 0.001 | 0.001 | 0.001 | 0.001 | 0.001 | 0.001 |
| 15.75 | 0.000 | 0.000 | 0.001 | 0.001 | 0.001 | 0.001 |
| 16.25 | 0.000 | 0.000 | 0.000 | 0.000 | 0.001 | 0.001 |

The spectrum of Tl in 1/THz, smoothed by a Gaussian of σ = 0.30 THz, up to 29.8 THz and without the empty rows:

| THz | Harmonic | 300 K | 725 K | 1150 K | 1600 K | 2025 K |
| --- | --- | --- | --- | --- | --- | --- |
| 0.25 | 0.028 | 0.037 | 0.072 | 0.176 | 0.181 | 0.181 |
| 0.75 | 0.273 | 0.321 | 0.370 | 0.371 | 0.349 | 0.333 |
| 1.25 | 0.694 | 0.677 | 0.590 | 0.482 | 0.468 | 0.445 |
| 1.75 | 0.519 | 0.464 | 0.431 | 0.400 | 0.382 | 0.392 |
| 2.25 | 0.204 | 0.208 | 0.220 | 0.212 | 0.215 | 0.230 |
| 2.75 | 0.140 | 0.132 | 0.126 | 0.107 | 0.116 | 0.119 |
| 3.25 | 0.050 | 0.058 | 0.060 | 0.063 | 0.068 | 0.067 |
| 3.75 | 0.033 | 0.033 | 0.034 | 0.037 | 0.044 | 0.045 |
| 4.25 | 0.013 | 0.017 | 0.023 | 0.025 | 0.032 | 0.033 |
| 4.75 | 0.007 | 0.011 | 0.017 | 0.021 | 0.024 | 0.026 |
| 5.25 | 0.006 | 0.009 | 0.012 | 0.017 | 0.018 | 0.020 |
| 5.75 | 0.006 | 0.007 | 0.010 | 0.013 | 0.013 | 0.015 |
| 6.25 | 0.004 | 0.005 | 0.007 | 0.009 | 0.009 | 0.011 |
| 6.75 | 0.003 | 0.004 | 0.005 | 0.006 | 0.007 | 0.008 |
| 7.25 | 0.002 | 0.002 | 0.003 | 0.004 | 0.005 | 0.005 |
| 7.75 | 0.002 | 0.002 | 0.002 | 0.003 | 0.004 | 0.004 |
| 8.25 | 0.001 | 0.002 | 0.002 | 0.002 | 0.003 | 0.003 |
| 8.75 | 0.001 | 0.001 | 0.002 | 0.002 | 0.002 | 0.002 |
| 9.25 | 0.001 | 0.001 | 0.001 | 0.001 | 0.001 | 0.002 |
| 9.75 | 0.001 | 0.001 | 0.001 | 0.001 | 0.001 | 0.001 |
| 10.25 | 0.001 | 0.001 | 0.001 | 0.001 | 0.001 | 0.001 |
| 10.75 | 0.000 | 0.000 | 0.001 | 0.001 | 0.001 | 0.001 |
| 11.25 | 0.000 | 0.000 | 0.000 | 0.001 | 0.001 | 0.001 |
| 11.75 | 0.000 | 0.000 | 0.000 | 0.000 | 0.001 | 0.001 |
| 12.25 | 0.000 | 0.000 | 0.000 | 0.000 | 0.001 | 0.001 |
| 12.75 | 0.000 | 0.000 | 0.000 | 0.000 | 0.001 | 0.001 |
| 13.25 | 0.000 | 0.000 | 0.000 | 0.000 | 0.000 | 0.001 |
| 13.75 | 0.000 | 0.000 | 0.000 | 0.000 | 0.000 | 0.001 |
| 15.25 | 0.001 | 0.000 | 0.000 | 0.000 | 0.000 | 0.000 |

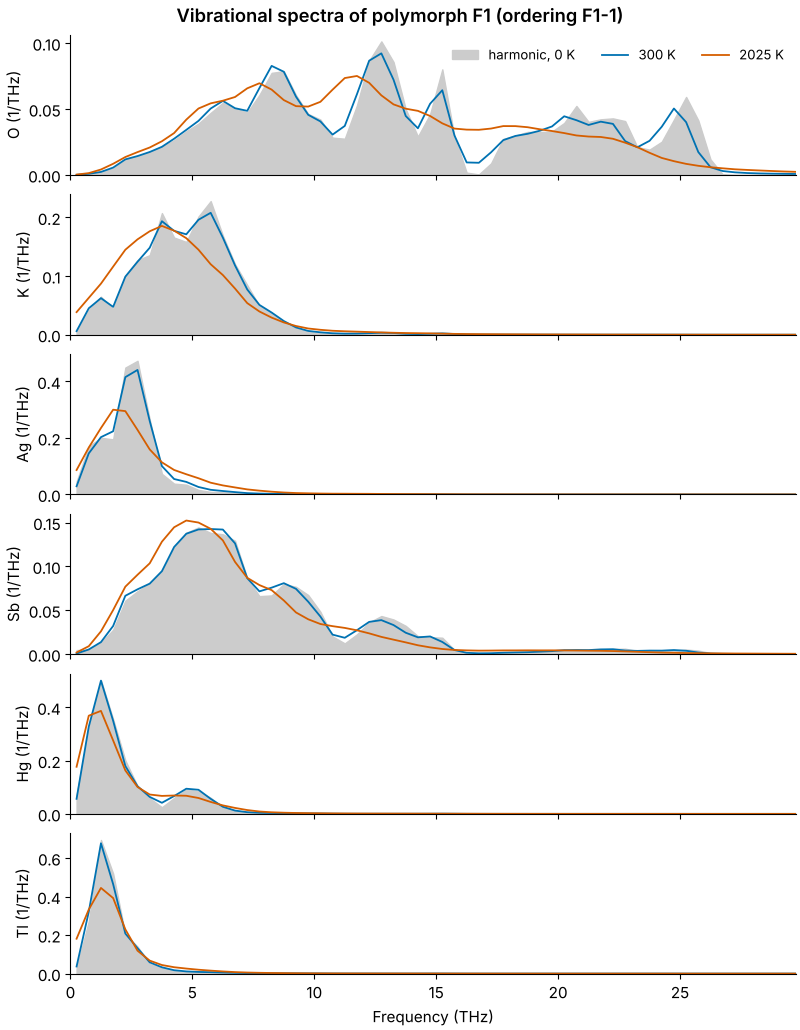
Each element's vibrational spectrum in polymorph F1 (ordering F1-1), from its velocities at 300 and 2025 K, over the harmonic spectrum of the same box at 0 K (grey). Each curve has an area of 1.

Each element's mean frequency is the first moment of its spectrum before smoothing, from 0.2 THz to a quarter above the highest harmonic mode. Broad tails count in it, so it can rise while the peaks fall. The table has it in THz, with the error from the scatter between parts of the run, and its change from the harmonic one.

| Element | Harmonic | 300 K | 725 K | 1150 K | 1600 K | 2025 K |
| --- | --- | --- | --- | --- | --- | --- |
| O | 13.78 | 13.55 ± 0.10 (−1.6%) | 13.37 ± 0.07 (−3.0%) | 13.09 ± 0.04 (−5.0%) | 12.88 ± 0.03 (−6.5%) | 12.69 ± 0.02 (−7.9%) |
| K | 4.80 | 4.81 ± 0.07 (+0.4%) | 4.69 ± 0.05 (−2.1%) | 4.50 ± 0.03 (−6.2%) | 4.45 ± 0.02 (−7.1%) | 4.38 ± 0.03 (−8.7%) |
| Ag | 2.42 | 2.56 ± 0.02 (+6.0%) | 2.66 ± 0.05 (+10.2%) | 2.71 ± 0.05 (+12.1%) | 2.76 ± 0.05 (+14.3%) | 2.83 ± 0.05 (+17.3%) |
| Sb | 7.39 | 7.31 ± 0.07 (−1.1%) | 7.18 ± 0.02 (−3.0%) | 7.00 ± 0.02 (−5.3%) | 6.81 ± 0.02 (−7.9%) | 6.66 ± 0.01 (−9.9%) |
| Hg | 2.23 | 2.30 ± 0.05 (+3.3%) | 2.30 ± 0.06 (+3.1%) | 2.25 ± 0.04 (+0.9%) | 2.29 ± 0.03 (+2.8%) | 2.29 ± 0.05 (+2.9%) |
| Tl | 1.72 | 1.74 ± 0.02 (+1.0%) | 1.75 ± 0.02 (+1.8%) | 1.74 ± 0.02 (+0.8%) | 1.80 ± 0.04 (+4.6%) | 1.86 ± 0.03 (+7.6%) |

In the heating the potential warned, for 2% of the configurations, that two atoms were unusually close.

In the runs beside the melt the potential warned, for 4% of the configurations, that two atoms were unusually close.

In the runs at fixed temperatures the potential warned, for 1% of the configurations, that two atoms were unusually close.

### Ordering F1-26

#### The box

Relaxed again in the learned potential, the cell has 60 atoms, with a = 7.318, b = 10.345 and c = 12.662 Å, α = 114.1°, β = 106.7° and γ = 90.0°. Its volume is 13.843 Å³ per atom, 1.8% less than in r²SCAN+rVV10. This is the smallest cell with its shortest edges, and all directions below refer to it.

| Atom | Element | x | y | z |
| --- | --- | --- | --- | --- |
| 1 | Hg | 0.4357 | 0.6416 | 0.6314 |
| 2 | Hg | 0.5536 | 0.7558 | 0.8701 |
| 3 | Ag | 0.2413 | 0.8703 | 0.7501 |
| 4 | Ag | 0.7413 | 0.8799 | 0.7501 |
| 5 | Sb | 0.0683 | 0.7067 | 0.9144 |
| 6 | Sb | 0.9036 | 0.5408 | 0.5838 |
| 7 | Sb | 0.2304 | 0.3721 | 0.7486 |
| 8 | Sb | 0.7304 | 0.3765 | 0.7486 |
| 9 | O | 0.9816 | 0.3084 | 0.7518 |
| 10 | O | 0.9839 | 0.6983 | 0.7494 |
| 11 | O | 0.7172 | 0.4404 | 0.6197 |
| 12 | O | 0.2429 | 0.5635 | 0.8797 |
| 13 | O | 0.8544 | 0.5664 | 0.8847 |
| 14 | O | 0.1169 | 0.4373 | 0.6213 |
| 15 | O | 0.4816 | 0.4435 | 0.7518 |
| 16 | O | 0.4839 | 0.0511 | 0.7494 |
| 17 | O | 0.7429 | 0.3162 | 0.8797 |
| 18 | O | 0.2172 | 0.1793 | 0.6197 |
| 19 | O | 0.6169 | 0.1840 | 0.6213 |
| 20 | O | 0.3544 | 0.3183 | 0.8847 |
| 21 | K | 0.7516 | 0.8865 | 0.2594 |
| 22 | Hg | 0.9357 | 0.9898 | 0.6314 |
| 23 | K | 0.6151 | 0.1925 | 0.4223 |
| 24 | K | 0.1151 | 0.2299 | 0.4223 |
| 25 | Sb | 0.4036 | 0.0429 | 0.5838 |
| 26 | Sb | 0.2393 | 0.8735 | 0.2493 |
| 27 | Sb | 0.5717 | 0.7083 | 0.4138 |
| 28 | Sb | 0.0717 | 0.7055 | 0.4138 |
| 29 | O | 0.3296 | 0.6383 | 0.4282 |
| 30 | O | 0.3243 | 0.0266 | 0.4160 |
| 31 | O | 0.0652 | 0.7632 | 0.2840 |
| 32 | O | 0.5816 | 0.8983 | 0.5458 |
| 33 | O | 0.1923 | 0.8956 | 0.5448 |
| 34 | O | 0.4532 | 0.7672 | 0.2851 |
| 35 | O | 0.8296 | 0.7899 | 0.4282 |
| 36 | O | 0.8243 | 0.3894 | 0.4160 |
| 37 | O | 0.0816 | 0.6476 | 0.5458 |
| 38 | O | 0.5652 | 0.5209 | 0.2840 |
| 39 | O | 0.9532 | 0.5178 | 0.2851 |
| 40 | O | 0.6923 | 0.6491 | 0.5448 |
| 41 | Hg | 0.0536 | 0.1143 | 0.8701 |
| 42 | K | 0.2516 | 0.3729 | 0.2594 |
| 43 | Tl | 0.0430 | 0.4774 | 0.0507 |
| 44 | Tl | 0.5430 | 0.5732 | 0.0507 |
| 45 | Sb | 0.7393 | 0.3758 | 0.2493 |
| 46 | Sb | 0.5683 | 0.2076 | 0.9144 |
| 47 | Sb | 0.9060 | 0.0428 | 0.0834 |
| 48 | Sb | 0.4060 | 0.0406 | 0.0834 |
| 49 | O | 0.6508 | 0.9600 | 0.0717 |
| 50 | O | 0.6558 | 0.3581 | 0.0820 |
| 51 | O | 0.3953 | 0.0994 | 0.9526 |
| 52 | O | 0.9141 | 0.2299 | 0.2127 |
| 53 | O | 0.5317 | 0.2274 | 0.2141 |
| 54 | O | 0.7846 | 0.1016 | 0.9523 |
| 55 | O | 0.1508 | 0.1117 | 0.0717 |
| 56 | O | 0.1558 | 0.7238 | 0.0820 |
| 57 | O | 0.4141 | 0.9828 | 0.2127 |
| 58 | O | 0.8953 | 0.8532 | 0.9526 |
| 59 | O | 0.2846 | 0.8507 | 0.9523 |
| 60 | O | 0.0317 | 0.9867 | 0.2141 |

It was repeated 2×2×2 times, which gives 480 atoms and a box 13.9 Å wide at its narrowest. The time step was 2 fs, set by the lightest atom.

#### Heating until it flows

Three independent runs began at 100 K and were heated at 20 K/ps at zero pressure, with the cell free to change size and shape. The first run's table has every element. Each row is a mean over 2 ps. An element's order is the projection of its 20 strongest Bragg amplitudes on those of the crystal at rest, Re Σ F(hkl) F₀(hkl)* / Σ |F₀(hkl)|². Vibration lowers it gently, and melting takes it to 0. Its move is the mean squared shift, in Å², of its atoms' mean positions since two rows before. The order counts as lost from where its mean over the atoms stays under 0.25, which sliding layers or turning groups can bring about too. The box flows from where every element's move stays over 1.5 Å².

| T (K) | Enthalpy (meV/atom) | V (Å³/atom) | Hg order | Ag order | Sb order | O order | K order | Tl order | Mean order | Hg move | Ag move | Sb move | O move | K move | Tl move |
| --- | --- | --- | --- | --- | --- | --- | --- | --- | --- | --- | --- | --- | --- | --- | --- |
| 120 | 0.0 | 13.882 | 0.97 | 0.98 | 1.00 | 0.99 | 0.94 | 0.97 | 0.99 | 0.00 | 0.00 | 0.00 | 0.00 | 0.00 | 0.00 |
| 160 | 9.9 | 13.893 | 0.96 | 0.98 | 1.00 | 0.99 | 0.92 | 0.96 | 0.98 | 0.01 | 0.01 | 0.00 | 0.00 | 0.01 | 0.01 |
| 200 | 20.0 | 13.919 | 0.95 | 0.97 | 0.99 | 0.99 | 0.95 | 0.96 | 0.98 | 0.01 | 0.01 | 0.00 | 0.00 | 0.01 | 0.02 |
| 240 | 31.1 | 13.926 | 0.95 | 0.97 | 0.99 | 0.98 | 0.91 | 0.78 | 0.97 | 0.01 | 0.01 | 0.00 | 0.00 | 0.07 | 0.26 |
| 280 | 41.6 | 13.921 | 0.94 | 0.97 | 0.99 | 0.98 | 0.91 | 0.72 | 0.96 | 0.01 | 0.02 | 0.00 | 0.00 | 0.02 | 0.51 |
| 320 | 51.8 | 13.940 | 0.94 | 0.96 | 0.99 | 0.98 | 0.92 | 0.69 | 0.96 | 0.01 | 0.01 | 0.00 | 0.00 | 0.01 | 0.12 |
| 360 | 61.7 | 13.972 | 0.93 | 0.96 | 0.99 | 0.97 | 0.93 | 0.74 | 0.96 | 0.01 | 0.01 | 0.00 | 0.00 | 0.01 | 0.04 |
| 400 | 69.7 | 13.975 | 0.94 | 0.96 | 0.99 | 0.97 | 0.90 | 0.68 | 0.96 | 0.01 | 0.01 | 0.00 | 0.00 | 0.02 | 0.07 |
| 440 | 80.9 | 13.983 | 0.94 | 0.96 | 0.99 | 0.97 | 0.89 | 0.64 | 0.95 | 0.01 | 0.02 | 0.00 | 0.00 | 0.01 | 0.15 |
| 480 | 94.8 | 14.016 | 0.93 | 0.96 | 0.99 | 0.96 | 0.88 | 0.62 | 0.95 | 0.02 | 0.02 | 0.00 | 0.00 | 0.01 | 0.27 |
| 520 | 99.4 | 14.021 | 0.91 | 0.96 | 0.99 | 0.96 | 0.87 | 0.60 | 0.95 | 0.01 | 0.01 | 0.00 | 0.00 | 0.01 | 0.02 |
| 560 | 112.0 | 14.010 | 0.90 | 0.95 | 0.98 | 0.96 | 0.85 | 0.57 | 0.94 | 0.02 | 0.02 | 0.00 | 0.00 | 0.02 | 0.36 |
| 600 | 123.7 | 14.028 | 0.90 | 0.94 | 0.98 | 0.95 | 0.85 | 0.47 | 0.93 | 0.01 | 0.01 | 0.00 | 0.00 | 0.04 | 0.21 |
| 640 | 134.4 | 14.060 | 0.91 | 0.95 | 0.98 | 0.95 | 0.85 | 0.56 | 0.94 | 0.02 | 0.02 | 0.00 | 0.00 | 0.01 | 0.09 |
| 680 | 145.1 | 14.086 | 0.90 | 0.95 | 0.98 | 0.95 | 0.86 | 0.60 | 0.93 | 0.01 | 0.01 | 0.00 | 0.00 | 0.03 | 0.33 |
| 720 | 155.0 | 14.069 | 0.89 | 0.94 | 0.98 | 0.95 | 0.84 | 0.55 | 0.93 | 0.02 | 0.03 | 0.00 | 0.00 | 0.02 | 0.48 |
| 760 | 166.4 | 14.111 | 0.89 | 0.93 | 0.98 | 0.94 | 0.85 | 0.46 | 0.92 | 0.01 | 0.02 | 0.00 | 0.00 | 0.02 | 0.48 |
| 800 | 171.6 | 14.111 | 0.87 | 0.94 | 0.98 | 0.94 | 0.83 | 0.71 | 0.93 | 0.02 | 0.02 | 0.00 | 0.00 | 0.02 | 0.64 |
| 840 | 189.2 | 14.118 | 0.86 | 0.92 | 0.97 | 0.93 | 0.80 | 0.84 | 0.92 | 0.02 | 0.04 | 0.00 | 0.00 | 0.03 | 0.70 |
| 880 | 196.9 | 14.141 | 0.85 | 0.92 | 0.97 | 0.93 | 0.81 | 0.64 | 0.92 | 0.03 | 0.03 | 0.00 | 0.00 | 0.02 | 0.32 |
| 920 | 211.3 | 14.166 | 0.85 | 0.92 | 0.97 | 0.93 | 0.74 | 0.51 | 0.91 | 0.03 | 0.02 | 0.00 | 0.00 | 0.06 | 0.49 |
| 960 | 227.0 | 14.189 | 0.82 | 0.90 | 0.97 | 0.92 | 0.74 | 0.81 | 0.91 | 0.05 | 0.04 | 0.00 | 0.00 | 1.57 | 0.31 |
| 1000 | 233.3 | 14.233 | 0.83 | 0.90 | 0.97 | 0.92 | 0.77 | 0.54 | 0.90 | 0.03 | 0.03 | 0.00 | 0.00 | 1.54 | 0.48 |
| 1040 | 244.7 | 14.231 | 0.82 | 0.91 | 0.97 | 0.92 | 0.74 | 0.21 | 0.89 | 0.04 | 0.04 | 0.00 | 0.00 | 0.14 | 1.12 |
| 1080 | 253.1 | 14.227 | 0.83 | 0.91 | 0.96 | 0.92 | 0.75 | 0.38 | 0.89 | 0.04 | 0.04 | 0.00 | 0.00 | 0.05 | 0.73 |
| 1120 | 264.9 | 14.292 | 0.81 | 0.89 | 0.96 | 0.91 | 0.77 | 0.52 | 0.89 | 0.04 | 0.04 | 0.00 | 0.00 | 0.04 | 0.43 |
| 1160 | 280.5 | 14.273 | 0.83 | 0.90 | 0.96 | 0.90 | 0.71 | 0.46 | 0.88 | 0.03 | 0.03 | 0.00 | 0.00 | 1.27 | 0.04 |
| 1200 | 280.2 | 14.258 | 0.81 | 0.90 | 0.96 | 0.91 | 0.76 | 0.55 | 0.89 | 0.05 | 0.06 | 0.00 | 0.00 | 1.77 | 0.32 |
| 1240 | 297.6 | 14.299 | 0.79 | 0.88 | 0.96 | 0.90 | 0.66 | 0.47 | 0.88 | 0.04 | 0.06 | 0.00 | 0.00 | 0.13 | 0.31 |
| 1280 | 321.6 | 14.322 | 0.80 | 0.89 | 0.95 | 0.89 | 0.72 | 0.43 | 0.87 | 0.07 | 0.08 | 0.00 | 0.00 | 1.97 | 2.56 |
| 1320 | 323.8 | 14.351 | 0.77 | 0.88 | 0.96 | 0.89 | 0.70 | 0.48 | 0.87 | 0.06 | 0.11 | 0.00 | 0.00 | 1.95 | 3.13 |
| 1360 | 336.2 | 14.395 | 0.80 | 0.88 | 0.95 | 0.89 | 0.66 | 0.72 | 0.88 | 0.05 | 0.07 | 0.00 | 0.00 | 0.66 | 0.48 |
| 1400 | 347.6 | 14.363 | 0.79 | 0.89 | 0.95 | 0.89 | 0.66 | 0.42 | 0.86 | 0.06 | 0.07 | 0.00 | 0.00 | 1.69 | 0.47 |
| 1440 | 357.4 | 14.411 | 0.75 | 0.87 | 0.95 | 0.88 | 0.63 | 0.26 | 0.85 | 0.07 | 0.09 | 0.00 | 0.00 | 0.33 | 1.65 |
| 1480 | 359.6 | 14.414 | 0.76 | 0.84 | 0.95 | 0.88 | 0.61 | 0.33 | 0.85 | 0.08 | 0.15 | 0.00 | 0.00 | 2.95 | 3.75 |
| 1520 | 382.0 | 14.381 | 0.76 | 0.86 | 0.94 | 0.87 | 0.62 | 0.52 | 0.85 | 0.10 | 0.11 | 0.00 | 0.00 | 4.84 | 3.56 |
| 1560 | 385.6 | 14.426 | 0.74 | 0.84 | 0.94 | 0.86 | 0.56 | 0.42 | 0.83 | 0.08 | 0.14 | 0.00 | 0.00 | 1.04 | 0.86 |
| 1600 | 386.8 | 14.405 | 0.69 | 0.78 | 0.94 | 0.87 | 0.49 | 0.43 | 0.83 | 0.37 | 0.70 | 0.00 | 0.01 | 1.73 | 3.06 |
| 1640 | 411.3 | 14.517 | 0.67 | 0.75 | 0.94 | 0.86 | 0.52 | 0.38 | 0.82 | 0.44 | 0.90 | 0.00 | 0.01 | 1.82 | 3.09 |
| 1680 | 424.8 | 14.523 | 0.63 | 0.67 | 0.93 | 0.85 | 0.43 | 0.40 | 0.80 | 0.50 | 0.80 | 0.00 | 0.01 | 4.39 | 3.34 |
| 1720 | 447.3 | 14.565 | 0.57 | 0.55 | 0.93 | 0.84 | 0.42 | 0.43 | 0.79 | 1.64 | 2.24 | 0.00 | 0.01 | 5.81 | 1.99 |
| 1760 | 461.6 | 14.623 | 0.49 | 0.43 | 0.93 | 0.85 | 0.47 | 0.45 | 0.79 | 1.87 | 2.60 | 0.00 | 0.01 | 5.90 | 2.90 |
| 1800 | 447.9 | 14.540 | 0.54 | 0.47 | 0.93 | 0.85 | 0.44 | 0.27 | 0.79 | 2.64 | 2.93 | 0.00 | 0.01 | 2.83 | 3.18 |
| 1840 | 473.5 | 14.584 | 0.51 | 0.52 | 0.93 | 0.84 | 0.39 | 0.21 | 0.77 | 1.40 | 2.39 | 0.01 | 0.01 | 3.16 | 8.13 |
| 1880 | 494.3 | 14.713 | 0.47 | 0.47 | 0.92 | 0.84 | 0.39 | 0.22 | 0.77 | 1.16 | 1.15 | 0.00 | 0.01 | 7.00 | 3.49 |
| 1920 | 523.3 | 14.710 | 0.47 | 0.49 | 0.91 | 0.82 | 0.36 | 0.19 | 0.76 | 0.93 | 3.14 | 0.00 | 0.01 | 7.88 | 2.53 |
| 1960 | 525.8 | 14.716 | 0.38 | 0.36 | 0.92 | 0.83 | 0.30 | 0.19 | 0.74 | 1.66 | 5.15 | 0.01 | 0.01 | 7.56 | 5.48 |
| 2000 | 528.9 | 14.761 | 0.39 | 0.32 | 0.92 | 0.83 | 0.34 | 0.19 | 0.74 | 2.77 | 4.03 | 0.01 | 0.01 | 8.64 | 3.96 |
| 2040 | 523.6 | 14.738 | 0.37 | 0.30 | 0.92 | 0.83 | 0.35 | 0.17 | 0.74 | 2.43 | 2.92 | 0.01 | 0.01 | 7.65 | 2.14 |
| 2080 | 545.6 | 14.787 | 0.34 | 0.09 | 0.91 | 0.82 | 0.33 | 0.17 | 0.73 | 2.04 | 4.13 | 0.01 | 0.01 | 6.01 | 4.02 |
| 2120 | 565.8 | 14.806 | 0.26 | -0.04 | 0.91 | 0.81 | 0.32 | 0.11 | 0.71 | 2.79 | 4.12 | 0.01 | 0.01 | 5.98 | 4.35 |
| 2160 | 576.8 | 14.856 | 0.25 | 0.04 | 0.91 | 0.82 | 0.30 | 0.12 | 0.71 | 1.84 | 3.43 | 0.01 | 0.01 | 4.29 | 1.75 |
| 2200 | 569.0 | 14.828 | 0.29 | 0.09 | 0.91 | 0.82 | 0.29 | 0.13 | 0.72 | 2.26 | 3.35 | 0.01 | 0.01 | 7.24 | 9.35 |
| 2240 | 604.8 | 14.901 | 0.28 | 0.12 | 0.90 | 0.80 | 0.22 | 0.13 | 0.70 | 1.78 | 3.31 | 0.01 | 0.01 | 5.42 | 5.69 |
| 2280 | 620.9 | 14.984 | 0.31 | 0.21 | 0.90 | 0.80 | 0.28 | 0.09 | 0.71 | 3.86 | 3.88 | 0.01 | 0.01 | 5.63 | 4.38 |
| 2320 | 632.2 | 14.953 | 0.26 | 0.15 | 0.90 | 0.80 | 0.26 | 0.09 | 0.70 | 2.83 | 4.67 | 0.01 | 0.01 | 4.62 | 4.28 |
| 2360 | 651.2 | 14.961 | 0.17 | 0.05 | 0.89 | 0.79 | 0.22 | 0.13 | 0.68 | 2.18 | 5.29 | 0.01 | 0.01 | 4.44 | 4.32 |
| 2400 | 653.3 | 14.992 | 0.22 | 0.15 | 0.89 | 0.78 | 0.21 | 0.14 | 0.68 | 5.39 | 5.51 | 0.01 | 0.01 | 7.76 | 6.15 |
| 2440 | 689.6 | 15.049 | 0.21 | 0.16 | 0.88 | 0.76 | 0.21 | 0.13 | 0.67 | 5.36 | 5.33 | 0.01 | 0.01 | 8.31 | 4.47 |
| 2480 | 690.8 | 15.063 | 0.23 | 0.06 | 0.89 | 0.77 | 0.22 | 0.12 | 0.68 | 4.32 | 6.64 | 0.01 | 0.01 | 4.67 | 6.58 |
| 2520 | 698.8 | 15.044 | 0.21 | -0.06 | 0.88 | 0.76 | 0.24 | 0.21 | 0.67 | 4.93 | 7.37 | 0.01 | 0.02 | 6.55 | 3.36 |
| 2560 | 702.1 | 15.171 | 0.18 | -0.06 | 0.87 | 0.76 | 0.22 | 0.20 | 0.66 | 4.28 | 7.93 | 0.01 | 0.02 | 15.42 | 4.84 |
| 2600 | 725.5 | 15.149 | 0.16 | -0.09 | 0.88 | 0.76 | 0.17 | 0.16 | 0.65 | 3.41 | 7.99 | 0.02 | 0.02 | 9.60 | 11.89 |
| 2640 | 730.9 | 15.198 | 0.24 | 0.02 | 0.87 | 0.75 | 0.21 | 0.16 | 0.66 | 4.74 | 5.27 | 0.01 | 0.02 | 9.25 | 9.21 |
| 2680 | 763.0 | 15.245 | 0.27 | 0.12 | 0.85 | 0.71 | 0.23 | 0.09 | 0.64 | 6.10 | 10.43 | 0.02 | 0.02 | 7.83 | 4.76 |
| 2720 | 767.6 | 15.239 | 0.16 | -0.07 | 0.86 | 0.72 | 0.20 | 0.13 | 0.63 | 7.41 | 15.93 | 0.02 | 0.02 | 14.93 | 10.77 |
| 2760 | 798.9 | 15.391 | 0.25 | 0.04 | 0.85 | 0.71 | 0.16 | 0.10 | 0.63 | 7.54 | 10.87 | 0.02 | 0.03 | 15.62 | 13.96 |
| 2800 | 873.5 | 15.833 | 0.13 | 0.03 | 0.77 | 0.61 | 0.20 | 0.00 | 0.54 | 7.44 | 12.66 | 0.04 | 0.07 | 11.15 | 8.45 |
| 2840 | 973.0 | 17.030 | 0.14 | 0.02 | 0.37 | 0.22 | 0.08 | 0.01 | 0.22 | 11.36 | 14.24 | 1.14 | 2.41 | 10.93 | 12.44 |
| 2880 | 1102.6 | 19.870 | 0.06 | -0.03 | 0.05 | 0.01 | 0.00 | 0.01 | 0.02 | 18.54 | 21.33 | 5.86 | 11.30 | 17.34 | 15.49 |
| 2920 | 1167.6 | 21.953 | 0.00 | -0.06 | 0.03 | 0.01 | 0.00 | -0.01 | 0.01 | 24.17 | 31.74 | 14.04 | 21.34 | 22.48 | 24.15 |
| 2960 | 1215.7 | 23.085 | 0.02 | -0.03 | 0.02 | 0.00 | 0.01 | 0.04 | 0.01 | 37.03 | 44.90 | 21.95 | 30.72 | 31.79 | 29.01 |
| 3000 | 1255.9 | 24.596 | 0.00 | -0.02 | -0.01 | 0.00 | 0.03 | -0.02 | 0.00 | 55.70 | 56.97 | 28.04 | 36.90 | 45.96 | 44.76 |
| 3040 | 1253.2 | 26.509 | -0.01 | -0.03 | 0.01 | 0.00 | 0.00 | 0.03 | 0.00 | 47.28 | 72.19 | 28.66 | 41.32 | 53.44 | 53.89 |

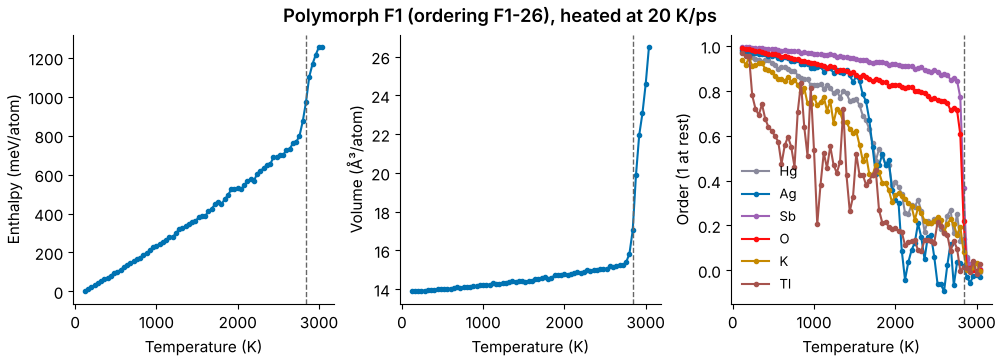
The enthalpy (from the first point), volume and each element's order as polymorph F1 (ordering F1-26) is heated at 20 K/ps in the learned potential. The dashed line, at 2840 K, is where the order's mean over the atoms falls under 0.25 for good.

Heated at 20 K/ps, the crystal lost its order at about 2840 K, and all its atoms flowed from about 2880 K. A perfect crystal with no surface superheats at this rate, so it would melt below where it flowed.

Another run, with the order's mean over the atoms, and the least move among the elements:

| T (K) | Enthalpy (meV/atom) | V (Å³/atom) | Mean order | Move |
| --- | --- | --- | --- | --- |
| 120 | 0.0 | 13.879 | 0.98 | 0.00 |
| 160 | 8.8 | 13.897 | 0.97 | 0.00 |
| 200 | 21.6 | 13.908 | 0.97 | 0.00 |
| 240 | 31.7 | 13.925 | 0.97 | 0.00 |
| 280 | 41.2 | 13.943 | 0.97 | 0.00 |
| 320 | 50.3 | 13.944 | 0.96 | 0.00 |
| 360 | 60.5 | 13.951 | 0.94 | 0.00 |
| 400 | 69.7 | 13.976 | 0.94 | 0.00 |
| 440 | 82.1 | 13.987 | 0.94 | 0.00 |
| 480 | 96.4 | 14.001 | 0.94 | 0.00 |
| 520 | 104.8 | 14.016 | 0.93 | 0.00 |
| 560 | 118.0 | 14.051 | 0.93 | 0.00 |
| 600 | 127.2 | 14.030 | 0.93 | 0.00 |
| 640 | 138.4 | 14.080 | 0.93 | 0.00 |
| 680 | 148.8 | 14.078 | 0.94 | 0.00 |
| 720 | 155.6 | 14.095 | 0.94 | 0.00 |
| 760 | 170.4 | 14.118 | 0.93 | 0.00 |
| 800 | 183.5 | 14.149 | 0.92 | 0.00 |
| 840 | 190.0 | 14.147 | 0.92 | 0.00 |
| 880 | 197.1 | 14.113 | 0.91 | 0.00 |
| 920 | 214.5 | 14.209 | 0.91 | 0.00 |
| 960 | 228.5 | 14.171 | 0.90 | 0.00 |
| 1000 | 232.2 | 14.165 | 0.89 | 0.00 |
| 1040 | 246.2 | 14.178 | 0.89 | 0.00 |
| 1080 | 256.9 | 14.220 | 0.90 | 0.00 |
| 1120 | 265.6 | 14.255 | 0.89 | 0.00 |
| 1160 | 278.0 | 14.277 | 0.89 | 0.00 |
| 1200 | 292.0 | 14.311 | 0.88 | 0.00 |
| 1240 | 294.4 | 14.246 | 0.89 | 0.00 |
| 1280 | 302.5 | 14.327 | 0.89 | 0.00 |
| 1320 | 319.7 | 14.311 | 0.88 | 0.00 |
| 1360 | 327.9 | 14.359 | 0.87 | 0.00 |
| 1400 | 346.7 | 14.364 | 0.85 | 0.00 |
| 1440 | 359.8 | 14.390 | 0.85 | 0.00 |
| 1480 | 371.3 | 14.362 | 0.84 | 0.00 |
| 1520 | 380.5 | 14.448 | 0.84 | 0.00 |
| 1560 | 397.6 | 14.485 | 0.84 | 0.00 |
| 1600 | 410.2 | 14.522 | 0.83 | 0.00 |
| 1640 | 413.0 | 14.482 | 0.82 | 0.00 |
| 1680 | 442.2 | 14.608 | 0.82 | 0.00 |
| 1720 | 430.5 | 14.565 | 0.82 | 0.00 |
| 1760 | 446.6 | 14.579 | 0.80 | 0.00 |
| 1800 | 461.0 | 14.609 | 0.78 | 0.00 |
| 1840 | 469.6 | 14.591 | 0.78 | 0.00 |
| 1880 | 495.7 | 14.694 | 0.77 | 0.00 |
| 1920 | 496.2 | 14.633 | 0.76 | 0.01 |
| 1960 | 516.6 | 14.689 | 0.76 | 0.01 |
| 2000 | 535.8 | 14.695 | 0.75 | 0.01 |
| 2040 | 530.3 | 14.727 | 0.74 | 0.00 |
| 2080 | 551.3 | 14.721 | 0.74 | 0.01 |
| 2120 | 559.5 | 14.741 | 0.75 | 0.01 |
| 2160 | 563.8 | 14.737 | 0.73 | 0.01 |
| 2200 | 566.7 | 14.703 | 0.74 | 0.01 |
| 2240 | 589.1 | 14.716 | 0.73 | 0.01 |
| 2280 | 602.3 | 14.842 | 0.72 | 0.01 |
| 2320 | 632.1 | 14.881 | 0.71 | 0.01 |
| 2360 | 639.9 | 15.001 | 0.70 | 0.01 |
| 2400 | 666.4 | 15.004 | 0.68 | 0.01 |
| 2440 | 669.8 | 15.077 | 0.67 | 0.01 |
| 2480 | 679.6 | 15.008 | 0.67 | 0.01 |
| 2520 | 710.5 | 15.064 | 0.67 | 0.01 |
| 2560 | 710.9 | 15.028 | 0.67 | 0.01 |
| 2600 | 719.0 | 15.160 | 0.66 | 0.01 |
| 2640 | 718.6 | 15.156 | 0.66 | 0.01 |
| 2680 | 765.5 | 15.210 | 0.65 | 0.01 |
| 2720 | 773.5 | 15.251 | 0.64 | 0.01 |
| 2760 | 821.8 | 15.428 | 0.61 | 0.02 |
| 2800 | 904.7 | 16.224 | 0.37 | 0.38 |
| 2840 | 1030.7 | 18.817 | 0.07 | 4.09 |
| 2880 | 1114.3 | 21.350 | 0.01 | 9.61 |
| 2920 | 1217.4 | 24.098 | 0.01 | 18.22 |
| 2960 | 1260.7 | 25.116 | 0.00 | 22.34 |
| 3000 | 1271.6 | 26.536 | 0.00 | 26.46 |

Another run, with the order's mean over the atoms, and the least move among the elements:

| T (K) | Enthalpy (meV/atom) | V (Å³/atom) | Mean order | Move |
| --- | --- | --- | --- | --- |
| 120 | 0.0 | 13.877 | 0.99 | 0.00 |
| 160 | 11.5 | 13.897 | 0.98 | 0.00 |
| 200 | 19.5 | 13.905 | 0.97 | 0.00 |
| 240 | 31.1 | 13.913 | 0.97 | 0.00 |
| 280 | 41.2 | 13.946 | 0.97 | 0.00 |
| 320 | 51.5 | 13.946 | 0.96 | 0.00 |
| 360 | 61.5 | 13.947 | 0.95 | 0.00 |
| 400 | 72.3 | 13.985 | 0.95 | 0.00 |
| 440 | 82.8 | 14.001 | 0.95 | 0.00 |
| 480 | 94.8 | 14.031 | 0.95 | 0.00 |
| 520 | 102.4 | 14.004 | 0.94 | 0.00 |
| 560 | 113.6 | 14.010 | 0.94 | 0.00 |
| 600 | 129.1 | 14.044 | 0.94 | 0.00 |
| 640 | 134.6 | 14.052 | 0.93 | 0.00 |
| 680 | 147.4 | 14.073 | 0.93 | 0.00 |
| 720 | 161.1 | 14.107 | 0.91 | 0.00 |
| 760 | 169.0 | 14.119 | 0.91 | 0.00 |
| 800 | 186.5 | 14.132 | 0.91 | 0.00 |
| 840 | 197.1 | 14.124 | 0.90 | 0.00 |
| 880 | 197.3 | 14.176 | 0.91 | 0.00 |
| 920 | 216.2 | 14.152 | 0.90 | 0.00 |
| 960 | 233.6 | 14.210 | 0.90 | 0.00 |
| 1000 | 236.9 | 14.193 | 0.90 | 0.00 |
| 1040 | 243.9 | 14.204 | 0.91 | 0.00 |
| 1080 | 248.0 | 14.173 | 0.89 | 0.00 |
| 1120 | 262.3 | 14.215 | 0.89 | 0.00 |
| 1160 | 276.9 | 14.275 | 0.89 | 0.00 |
| 1200 | 289.5 | 14.276 | 0.88 | 0.00 |
| 1240 | 302.9 | 14.337 | 0.88 | 0.00 |
| 1280 | 320.5 | 14.321 | 0.88 | 0.00 |
| 1320 | 317.5 | 14.320 | 0.87 | 0.00 |
| 1360 | 339.4 | 14.342 | 0.86 | 0.00 |
| 1400 | 351.8 | 14.374 | 0.86 | 0.00 |
| 1440 | 363.0 | 14.410 | 0.85 | 0.00 |
| 1480 | 376.1 | 14.365 | 0.84 | 0.00 |
| 1520 | 384.3 | 14.411 | 0.84 | 0.00 |
| 1560 | 395.5 | 14.441 | 0.83 | 0.00 |
| 1600 | 401.7 | 14.487 | 0.81 | 0.00 |
| 1640 | 408.5 | 14.478 | 0.82 | 0.00 |
| 1680 | 430.4 | 14.535 | 0.81 | 0.00 |
| 1720 | 454.2 | 14.534 | 0.81 | 0.00 |
| 1760 | 456.1 | 14.553 | 0.80 | 0.00 |
| 1800 | 481.3 | 14.631 | 0.78 | 0.01 |
| 1840 | 470.0 | 14.588 | 0.79 | 0.00 |
| 1880 | 487.1 | 14.624 | 0.79 | 0.00 |
| 1920 | 511.7 | 14.681 | 0.75 | 0.01 |
| 1960 | 520.9 | 14.752 | 0.74 | 0.01 |
| 2000 | 528.3 | 14.753 | 0.75 | 0.01 |
| 2040 | 522.5 | 14.744 | 0.76 | 0.01 |
| 2080 | 535.6 | 14.697 | 0.75 | 0.01 |
| 2120 | 568.6 | 14.777 | 0.73 | 0.00 |
| 2160 | 582.8 | 14.794 | 0.72 | 0.00 |
| 2200 | 588.1 | 14.818 | 0.72 | 0.01 |
| 2240 | 609.3 | 14.877 | 0.71 | 0.01 |
| 2280 | 602.7 | 14.852 | 0.72 | 0.00 |
| 2320 | 629.1 | 14.972 | 0.71 | 0.01 |
| 2360 | 649.7 | 14.941 | 0.70 | 0.01 |
| 2400 | 655.7 | 14.887 | 0.69 | 0.01 |
| 2440 | 655.7 | 14.908 | 0.69 | 0.01 |
| 2480 | 697.4 | 15.056 | 0.68 | 0.01 |
| 2520 | 687.9 | 15.088 | 0.68 | 0.01 |
| 2560 | 694.2 | 14.989 | 0.68 | 0.01 |
| 2600 | 720.1 | 15.222 | 0.66 | 0.01 |
| 2640 | 759.0 | 15.334 | 0.66 | 0.01 |
| 2680 | 749.4 | 15.200 | 0.64 | 0.02 |
| 2720 | 763.8 | 15.291 | 0.62 | 0.02 |
| 2760 | 808.8 | 15.441 | 0.61 | 0.04 |
| 2800 | 808.6 | 15.528 | 0.62 | 0.03 |
| 2840 | 889.5 | 15.793 | 0.48 | 0.13 |
| 2880 | 986.6 | 17.260 | 0.20 | 1.45 |
| 2920 | 1094.2 | 19.828 | 0.02 | 7.01 |
| 2960 | 1149.6 | 21.756 | 0.01 | 13.99 |
| 3000 | 1240.5 | 23.282 | 0.01 | 15.68 |
| 3040 | 1245.5 | 24.117 | 0.01 | 22.36 |
| 3080 | 1270.3 | 25.095 | 0.00 | 26.44 |

Read in the same way, the runs give:

| Run | Order lost (K) | Flows (K) |
| --- | --- | --- |
| 1 | 2840 | 2880 |
| 2 | 2840 | 2840 |
| 3 | 2880 | 2920 |

Over 3 independent heating runs the order was lost at 2853 ± 20 K. That error is the runs' scatter, and leaves out the potential's own. It is the standard error of the mean, or half the step between rows if that is larger.

#### The crystal beside its own melt

A second copy of the box was melted, and cooled to 2000 K. That melt and the crystal were each followed there for 8 ps at zero pressure. The enthalpy is from the crystal at rest. Errors are from five blocks, and are doubled, since blocks so short are correlated.

|  | Enthalpy (meV/atom) | V (Å³/atom) |
| --- | --- | --- |
| Crystal | 557.1 ± 6.0 | 14.701 ± 0.057 |
| Melt | 920.9 ± 7.8 | 23.347 ± 0.311 |

So the heat of melting at that temperature is 920.9 − 557.1 = 364 ± 10 meV per atom, and the volume changes by 23.347/14.701 − 1 = 59%. A melt that is thick at that temperature may not have had time to settle, which those errors leave out.

A surface takes away the barrier to melting, so such a melt was stacked on a slab of the crystal 38.3 Å thick, cut across the b axis where that leaves the least dipole. That gave 1440 atoms, 69.7 Å long, with two interfaces of 370 Å². Copies settled for 4 ps at each temperature and then ran for 40 ps at zero pressure. Melting takes up heat and freezing gives it out, so the enthalpy shows which side grows. The table has it in meV per atom, from the mean of each run's first three values.

| Time (ps) | 1610 K | 1810 K | 2020 K | 2220 K | 2420 K | 2620 K |
| --- | --- | --- | --- | --- | --- | --- |
| 1 | -1.8 | -4.1 | -4.2 | -18.1 | -9.8 | -13.3 |
| 3 | 2.8 | 5.9 | 2.8 | -7.8 | 11.5 | -0.7 |
| 5 | -1.1 | -1.9 | 1.4 | 25.9 | -1.6 | 14.0 |
| 7 | -4.5 | -4.8 | -2.2 | 12.3 | 5.2 | 22.9 |
| 9 | -3.2 | -12.1 | 7.3 | 10.7 | 24.8 | 61.1 |
| 11 | -10.0 | 8.3 | 8.4 | 19.6 | 53.3 | 93.4 |
| 13 | -7.5 | 2.3 | 2.6 | 26.5 | 49.3 | 125.2 |
| 15 | 2.0 | -1.5 | 1.4 | 10.8 | 55.8 | 144.9 |
| 17 | 0.0 | 2.1 | 4.1 | 9.4 | 58.0 | 156.3 |
| 19 | 1.2 | 5.7 | 10.0 | 21.2 | 70.2 | 174.1 |
| 21 | -4.6 | -9.7 | 14.7 | 21.9 | 65.9 | 193.7 |
| 23 | -9.6 | 6.6 | 1.0 | 35.0 | 77.7 | 197.1 |
| 25 | -1.3 | 14.1 | -0.2 | 33.4 | 86.6 | 195.1 |
| 27 | -1.8 | 6.7 | 0.4 | 38.6 | 82.3 | 189.1 |
| 29 | -7.7 | 7.2 | 4.7 | 38.2 | 77.7 | 191.6 |
| 31 | -3.2 | 20.4 | 19.8 | 44.1 | 91.1 | 201.1 |
| 33 | -5.6 | 24.9 | 8.2 | 47.2 | 108.1 | 202.8 |
| 35 | -14.8 | 12.6 | 2.3 | 54.2 | 121.1 | 212.0 |
| 37 | -13.3 | 10.1 | 7.3 | 57.1 | 121.0 | 199.4 |
| 39 | -6.8 | 6.4 | 10.9 | 53.1 | 131.6 | 196.6 |

The mean of the last three values, over the heat of melting of 364 meV per atom, is the run's rise, which is about the share of the box that melted between those times. It misses what melted sooner, so it can be small in a hot run whose slab has gone. Its error is from the scatter between successive values, taken 1.6 times since they are correlated. The table also gives the share of each element's atoms in the slab that ended within 1.5 Å of where they began, and the share of the melt's atoms within 0.7 Å of the crystal's lattice, carried on beyond its faces, at the start and at the end. A run melts if its rise is over 6% and over twice its error. If instead no element kept 30% of its places, its slab counts as gone, by melting while it settled, provided that a colder run melted. Otherwise it has only left its places, as sliding would do too. It grows if half the melt ends on the lattice, or if the enthalpy fell by 6% and the share on the lattice rose by 10 points, since a cold melt also gives out heat by relaxing.

| T (K) | Rise (%) | Hg kept (%) | Ag kept (%) | Sb kept (%) | O kept (%) | K kept (%) | Tl kept (%) | Melt on the lattice (%) | Verdict |
| --- | --- | --- | --- | --- | --- | --- | --- | --- | --- |
| 1610 | -3 ± 1 | 52 | 44 | 98 | 94 | 14 | 41 | 5 to 7 | steady |
| 1810 | 3 ± 2 | 19 | 9 | 94 | 88 | 5 | 9 | 7 to 6 | steady |
| 2020 | 2 ± 2 | 23 | 6 | 88 | 80 | 0 | 16 | 6 to 6 | steady |
| 2220 | 15 ± 3 | 8 | 3 | 77 | 62 | 0 | 6 | 3 to 4 | melts |
| 2420 | 34 ± 3 | 3 | 0 | 47 | 31 | 0 | 6 | 5 to 4 | melts |
| 2620 | 56 ± 3 | 0 | 0 | 1 | 0 | 0 | 0 | 2 to 3 | melts |

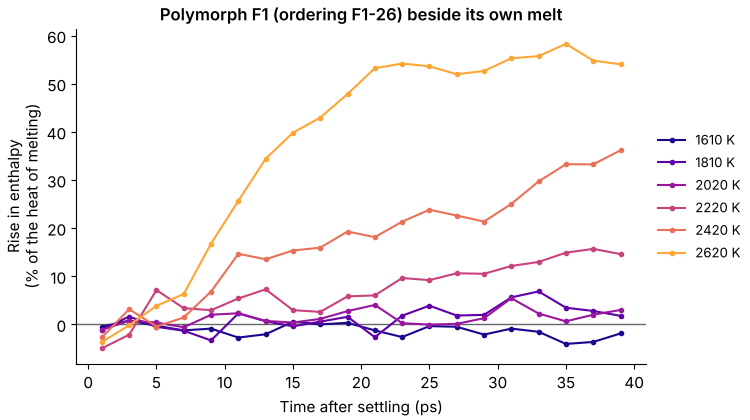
The enthalpy of a box of polymorph F1 (ordering F1-26) and its melt against time, at 6 temperatures, from each run's start and as a share of the heat of melting. A rising line is melting, and a falling one is growth or a relaxing melt. A level line is a slab that neither melts nor grows, or one that has already gone.

Beside its own melt it melted from 2220 K, and at 2020 K did not clearly melt in 40 ps. It was never seen to grow, so the melting point may be well below 2220 K, and below runs in which the slab stood. A complex crystal grows far more slowly than it melts, and a slab this thin can melt a little below the bulk. This is melting to a liquid of the same composition, and a real sample may first split into other compounds, which takes longer than any of these runs.

#### Runs at fixed temperatures

Independent runs began from the crystal at rest. Each settled for 10 ps and was measured for 20 ps at zero pressure, and then ran for 20 ps in its mean cell with a weak thermostat, so that the vibrations are undisturbed. The temperatures were chosen from the runs above. The enthalpy is measured from the crystal at rest, and errors are from five blocks.

| T set (K) | T found (K) | Enthalpy (meV/atom) | V (Å³/atom) | a (Å) | b (Å) | c (Å) | α (°) | β (°) | γ (°) |
| --- | --- | --- | --- | --- | --- | --- | --- | --- | --- |
| 300 | 302 | 78.6 ± 0.6 | 13.939 ± 0.002 | 7.332 ± 0.004 | 10.375 ± 0.003 | 12.697 ± 0.002 | 114.13 ± 0.02 | 106.74 ± 0.03 | 90.02 ± 0.02 |
| 750 | 757 | 198.8 ± 1.0 | 14.105 ± 0.006 | 7.354 ± 0.003 | 10.413 ± 0.007 | 12.755 ± 0.009 | 114.00 ± 0.06 | 106.81 ± 0.09 | 90.01 ± 0.03 |
| 1175 | 1176 | 313.8 ± 1.8 | 14.283 ± 0.009 | 7.375 ± 0.004 | 10.480 ± 0.004 | 12.803 ± 0.007 | 114.18 ± 0.03 | 106.66 ± 0.08 | 90.00 ± 0.06 |
| 1600 | 1575 | 429.5 ± 2.4 | 14.483 ± 0.010 | 7.429 ± 0.004 | 10.498 ± 0.008 | 12.855 ± 0.012 | 114.11 ± 0.06 | 106.62 ± 0.09 | 89.98 ± 0.07 |
| 2050 | 2037 | 571.8 ± 5.4 | 14.736 ± 0.015 | 7.457 ± 0.010 | 10.573 ± 0.022 | 12.956 ± 0.020 | 114.11 ± 0.08 | 106.83 ± 0.07 | 90.01 ± 0.06 |

A run that is still changing shows a drift. These are successive tenths of each measured stretch, as the enthalpy in meV per atom and V in Å³ per atom.

| Tenth | 300 K | 750 K | 1175 K | 1600 K | 2050 K |
| --- | --- | --- | --- | --- | --- |
| 1 | 79.9, 13.920 | 199.7, 14.117 | 316.7, 14.290 | 435.2, 14.494 | 549.9, 14.726 |
| 2 | 77.1, 13.946 | 191.2, 14.101 | 304.8, 14.243 | 438.0, 14.543 | 567.5, 14.717 |
| 3 | 76.5, 13.948 | 197.6, 14.116 | 310.9, 14.300 | 419.5, 14.453 | 590.5, 14.728 |
| 4 | 76.9, 13.940 | 198.1, 14.110 | 315.8, 14.310 | 427.2, 14.482 | 563.8, 14.736 |
| 5 | 78.0, 13.929 | 199.0, 14.104 | 315.2, 14.267 | 434.4, 14.515 | 595.5, 14.836 |
| 6 | 78.3, 13.944 | 199.9, 14.084 | 311.8, 14.296 | 431.7, 14.451 | 579.0, 14.720 |
| 7 | 79.9, 13.936 | 200.4, 14.115 | 306.1, 14.251 | 428.4, 14.500 | 574.9, 14.787 |
| 8 | 78.6, 13.945 | 200.3, 14.132 | 315.5, 14.273 | 427.3, 14.462 | 576.3, 14.733 |
| 9 | 79.7, 13.935 | 200.3, 14.088 | 325.1, 14.315 | 422.9, 14.486 | 557.1, 14.693 |
| 10 | 81.0, 13.946 | 202.0, 14.088 | 315.9, 14.285 | 430.8, 14.445 | 563.3, 14.686 |

Straight lines were put through the runs at 300 and 750 K. They take the two coldest runs, and further ones for as long as the framework stands, no element diffuses and the relaxed frame stays within 3 meV per atom of the coldest's (below). A line's slope is Σ (T − T̄) y / Σ (T − T̄)², where T is the temperature found and Σ (T − T̄)² = 103512 K². With y = ln V, the volume's expansion is 2.698/103512 = 26 ± 1 × 10⁻⁶/K. The same for a, b and c gives 7 ± 1, 8 ± 2 and 10 ± 2 × 10⁻⁶/K. With y the enthalpy in meV, the heat capacity is 27359/103512 = 0.2643 meV/K per atom, or 3.07 ± 0.03 k. The errors are from the blocks' errors, or from the points' scatter about the line where that is larger. These are means over that range with classical nuclei, and a classical harmonic crystal has exactly 3 k.

#### Whether it survives

The last frame of each run was relaxed at 0 K, cell and all. A crystal that only vibrated returns to its starting energy, one that gathered defects ends above it, and an end below it is a lower structure or distortion that this box can hold. The framework counts as standing if the order's mean over the atoms is over 0.2 and some element's is over 0.3.

| T (K) | Hg order | Ag order | Sb order | O order | K order | Tl order | Mean order | Relaxed energy (meV/atom) | Relaxed V (Å³/atom) | Atoms off their sites |
| --- | --- | --- | --- | --- | --- | --- | --- | --- | --- | --- |
| 300 | 0.95 | 0.97 | 0.99 | 0.98 | 0.90 | 0.67 | 0.96 | 0.1 | 13.844 | 4 Tl |
| 750 | 0.87 | 0.93 | 0.98 | 0.94 | 0.84 | 0.59 | 0.93 | 0.0 | 13.846 | 4 K, 4 Tl |
| 1175 | 0.80 | 0.89 | 0.96 | 0.90 | 0.68 | 0.47 | 0.88 | 0.5 | 13.843 | 3 K, 4 Tl |
| 1600 | 0.54 | 0.53 | 0.94 | 0.87 | 0.40 | 0.08 | 0.80 | 4.3 | 13.880 | 11 Hg, 6 Ag, 17 K, 15 Tl |
| 2050 | 0.26 | 0.10 | 0.92 | 0.82 | 0.29 | 0.14 | 0.72 | 8.5 | 13.864 | 21 Hg, 12 Ag, 17 K, 14 Tl |

The framework stood for 50 ps at 300, 750, 1175, 1600 and 2050 K. That from 2050 K ended 8.5 meV per atom above the starting structure, with 64 atoms more than 0.7 Å from any starting site of their element, and 1175 and 1600 K gave a higher state too. That from 300 K ended level with the starting structure, with 4 atoms more than 0.7 Å from any starting site of their element, and 750 K gave such a state too. Hg diffused through the standing framework at 2050 K, with D = 4.2 × 10⁻⁶ cm²/s at 2050 K. Hg changed place at 1600 K without travelling far, whether by hops, by groups that turn or by a part that slid. Ag diffused through the standing framework at 2050 K, with D = 2.0 × 10⁻⁵ cm²/s at 2050 K. Most Ag atoms were at some time over 1 Å from their first site at 1600 K, though no D was resolved. Wide swings, groups that turn or tilt, and a few hops can each do that. K diffused through the standing framework at 1175, 1600 and 2050 K, with D = 2.2 × 10⁻⁵ cm²/s at 2050 K. Tl diffused through the standing framework at 1600 and 2050 K, with D = 2.0 × 10⁻⁵ cm²/s at 2050 K. Most Tl atoms were at some time over 1 Å from their first site at 300, 750 and 1175 K, though no D was resolved. Wide swings, groups that turn or tilt, and a few hops can each do that.

#### Thermal motion

The atoms' paths were followed over the last 40 ps of each run.

The mean squared displacement of Hg, in Å²:

| Time (ps) | 300 K | 750 K | 1175 K | 1600 K | 2050 K |
| --- | --- | --- | --- | --- | --- |
| 0.05 | 0.009 | 0.023 | 0.035 | 0.046 | 0.061 |
| 0.10 | 0.030 | 0.080 | 0.120 | 0.159 | 0.209 |
| 0.15 | 0.058 | 0.152 | 0.229 | 0.300 | 0.401 |
| 0.25 | 0.117 | 0.309 | 0.465 | 0.613 | 0.840 |
| 0.45 | 0.182 | 0.489 | 0.749 | 1.049 | 1.540 |
| 0.75 | 0.181 | 0.448 | 0.703 | 1.172 | 2.036 |
| 1.35 | 0.118 | 0.299 | 0.513 | 1.102 | 2.608 |
| 2.30 | 0.140 | 0.360 | 0.600 | 1.273 | 3.348 |
| 4.00 | 0.144 | 0.360 | 0.609 | 1.472 | 4.348 |
| 6.00 | 0.135 | 0.351 | 0.589 | 1.608 | 5.280 |
| 8.00 | 0.139 | 0.358 | 0.595 | 1.708 | 5.881 |
| 10.00 | 0.145 | 0.355 | 0.598 | 1.823 | 6.463 |
| 12.00 | 0.145 | 0.359 | 0.582 | 1.927 | 6.691 |
| 14.00 | 0.151 | 0.356 | 0.640 | 2.152 | 7.160 |
| 16.00 | 0.148 | 0.389 | 0.566 | 2.312 | 7.520 |

The mean squared displacement of Ag, in Å²:

| Time (ps) | 300 K | 750 K | 1175 K | 1600 K | 2050 K |
| --- | --- | --- | --- | --- | --- |
| 0.05 | 0.017 | 0.043 | 0.061 | 0.085 | 0.111 |
| 0.10 | 0.056 | 0.141 | 0.198 | 0.275 | 0.362 |
| 0.15 | 0.097 | 0.245 | 0.341 | 0.475 | 0.640 |
| 0.25 | 0.141 | 0.369 | 0.521 | 0.752 | 1.083 |
| 0.45 | 0.183 | 0.462 | 0.659 | 0.982 | 1.518 |
| 0.75 | 0.233 | 0.525 | 0.745 | 1.176 | 2.017 |
| 1.35 | 0.146 | 0.327 | 0.552 | 1.200 | 2.854 |
| 2.30 | 0.177 | 0.417 | 0.635 | 1.452 | 4.250 |
| 4.00 | 0.174 | 0.393 | 0.622 | 1.838 | 6.591 |
| 6.00 | 0.167 | 0.391 | 0.602 | 2.189 | 9.447 |
| 8.00 | 0.174 | 0.390 | 0.582 | 2.427 | 12.043 |
| 10.00 | 0.182 | 0.385 | 0.629 | 2.502 | 14.193 |
| 12.00 | 0.187 | 0.425 | 0.648 | 2.769 | 16.663 |
| 14.00 | 0.169 | 0.388 | 0.643 | 2.870 | 18.945 |
| 16.00 | 0.174 | 0.417 | 0.519 | 3.099 | 21.057 |

The mean squared displacement of Sb, in Å²:

| Time (ps) | 300 K | 750 K | 1175 K | 1600 K | 2050 K |
| --- | --- | --- | --- | --- | --- |
| 0.05 | 0.010 | 0.025 | 0.040 | 0.054 | 0.073 |
| 0.10 | 0.018 | 0.046 | 0.075 | 0.102 | 0.145 |
| 0.15 | 0.018 | 0.048 | 0.079 | 0.109 | 0.161 |
| 0.25 | 0.018 | 0.047 | 0.078 | 0.109 | 0.162 |
| 0.45 | 0.015 | 0.040 | 0.068 | 0.096 | 0.144 |
| 0.75 | 0.016 | 0.042 | 0.070 | 0.099 | 0.147 |
| 1.35 | 0.016 | 0.041 | 0.069 | 0.098 | 0.148 |
| 2.30 | 0.016 | 0.041 | 0.070 | 0.099 | 0.148 |
| 4.00 | 0.015 | 0.042 | 0.071 | 0.099 | 0.145 |
| 6.00 | 0.016 | 0.042 | 0.070 | 0.098 | 0.143 |
| 8.00 | 0.016 | 0.042 | 0.072 | 0.099 | 0.150 |
| 10.00 | 0.017 | 0.042 | 0.067 | 0.099 | 0.145 |
| 12.00 | 0.016 | 0.041 | 0.071 | 0.098 | 0.144 |
| 14.00 | 0.016 | 0.042 | 0.075 | 0.100 | 0.153 |
| 16.00 | 0.016 | 0.043 | 0.071 | 0.101 | 0.148 |

The mean squared displacement of O, in Å²:

| Time (ps) | 300 K | 750 K | 1175 K | 1600 K | 2050 K |
| --- | --- | --- | --- | --- | --- |
| 0.05 | 0.035 | 0.092 | 0.145 | 0.198 | 0.266 |
| 0.10 | 0.041 | 0.106 | 0.171 | 0.235 | 0.326 |
| 0.15 | 0.039 | 0.101 | 0.165 | 0.226 | 0.321 |
| 0.25 | 0.039 | 0.102 | 0.166 | 0.230 | 0.332 |
| 0.45 | 0.037 | 0.099 | 0.161 | 0.221 | 0.313 |
| 0.75 | 0.039 | 0.100 | 0.161 | 0.223 | 0.315 |
| 1.35 | 0.039 | 0.098 | 0.159 | 0.220 | 0.313 |
| 2.30 | 0.039 | 0.099 | 0.160 | 0.220 | 0.314 |
| 4.00 | 0.038 | 0.099 | 0.161 | 0.223 | 0.312 |
| 6.00 | 0.038 | 0.099 | 0.160 | 0.220 | 0.307 |
| 8.00 | 0.038 | 0.099 | 0.163 | 0.222 | 0.320 |
| 10.00 | 0.040 | 0.098 | 0.158 | 0.217 | 0.313 |
| 12.00 | 0.039 | 0.099 | 0.159 | 0.225 | 0.314 |
| 14.00 | 0.039 | 0.101 | 0.167 | 0.225 | 0.305 |
| 16.00 | 0.037 | 0.098 | 0.157 | 0.233 | 0.318 |

The mean squared displacement of K, in Å²:

| Time (ps) | 300 K | 750 K | 1175 K | 1600 K | 2050 K |
| --- | --- | --- | --- | --- | --- |
| 0.05 | 0.038 | 0.098 | 0.155 | 0.207 | 0.269 |
| 0.10 | 0.088 | 0.233 | 0.382 | 0.527 | 0.699 |
| 0.15 | 0.108 | 0.289 | 0.492 | 0.703 | 0.957 |
| 0.25 | 0.153 | 0.396 | 0.650 | 0.915 | 1.242 |
| 0.45 | 0.224 | 0.564 | 0.963 | 1.310 | 1.792 |
| 0.75 | 0.264 | 0.542 | 1.147 | 1.779 | 2.520 |
| 1.35 | 0.199 | 0.437 | 1.258 | 2.521 | 3.790 |
| 2.30 | 0.239 | 0.492 | 1.568 | 3.561 | 5.596 |
| 4.00 | 0.237 | 0.464 | 2.030 | 5.460 | 8.688 |
| 6.00 | 0.217 | 0.452 | 2.636 | 7.736 | 11.676 |
| 8.00 | 0.195 | 0.484 | 3.244 | 10.043 | 14.686 |
| 10.00 | 0.218 | 0.471 | 3.946 | 11.701 | 17.397 |
| 12.00 | 0.253 | 0.459 | 4.482 | 13.577 | 19.275 |
| 14.00 | 0.219 | 0.429 | 4.799 | 15.084 | 22.382 |
| 16.00 | 0.182 | 0.456 | 4.861 | 16.679 | 24.274 |

The mean squared displacement of Tl, in Å²:

| Time (ps) | 300 K | 750 K | 1175 K | 1600 K | 2050 K |
| --- | --- | --- | --- | --- | --- |
| 0.05 | 0.009 | 0.025 | 0.034 | 0.045 | 0.062 |
| 0.10 | 0.033 | 0.091 | 0.123 | 0.165 | 0.223 |
| 0.15 | 0.067 | 0.184 | 0.247 | 0.331 | 0.443 |
| 0.25 | 0.142 | 0.390 | 0.518 | 0.693 | 0.922 |
| 0.45 | 0.240 | 0.635 | 0.841 | 1.185 | 1.583 |
| 0.75 | 0.280 | 0.651 | 0.909 | 1.604 | 2.108 |
| 1.35 | 0.380 | 0.868 | 1.241 | 2.426 | 2.977 |
| 2.30 | 0.463 | 1.071 | 1.492 | 3.439 | 4.368 |
| 4.00 | 0.481 | 1.023 | 1.765 | 5.128 | 6.589 |
| 6.00 | 0.607 | 0.959 | 2.198 | 7.297 | 9.187 |
| 8.00 | 0.751 | 1.064 | 2.442 | 9.357 | 11.830 |
| 10.00 | 0.968 | 1.089 | 2.974 | 11.308 | 14.672 |
| 12.00 | 0.938 | 1.118 | 3.130 | 13.574 | 16.755 |
| 14.00 | 1.019 | 1.114 | 3.249 | 16.006 | 18.884 |
| 16.00 | 0.987 | 1.171 | 3.408 | 17.283 | 21.039 |

U is the variance of an atom's position along one direction, for the atoms that kept to one site, with their mean position over each picosecond within 1 Å of it, and B = 8π²U is the thermal factor that diffraction would measure. Their errors are from the scatter among copies of one site, and from how far the run was off its temperature, and are doubled, since the copies don't move independently. The counts and the furthest move compare an atom's mean position in the last picosecond with that in the first, so they leave out vibration and fast turning. D is a sixth of the slope of the mean squared displacement, between a tenth and four tenths of the run. It is resolved if it's over three times its error, from resampling the atoms, and ten atoms went beyond 2 Å, or if it's over twice its error and five went beyond 6 Å. The element then diffuses if two went beyond 6 Å, and otherwise D is an upper limit. Short of that, it changes place if any atom went beyond 2 Å, and strays if over a quarter of its atoms didn't keep to one site. Otherwise it vibrates, off its site if half its atoms ended over 0.5 Å from any.

| T (K) | Element | Atoms | Kept one site | Median from a site (Å) | U (Å²) | B (Å²) | Over 2 Å | Over 6 Å | Furthest (Å) | D (cm²/s) | Verdict |
| --- | --- | --- | --- | --- | --- | --- | --- | --- | --- | --- | --- |
| 300 | Hg | 32 | 32 | 0.11 | 0.0233 ± 0.0009 | 1.84 ± 0.07 | 0 | 0 | 0.3 | not resolved | vibrates |
| 300 | Ag | 16 | 16 | 0.12 | 0.0280 ± 0.0013 | 2.21 ± 0.10 | 0 | 0 | 0.4 | not resolved | vibrates |
| 300 | Sb | 96 | 96 | 0.02 | 0.0027 ± 0.0001 | 0.21 ± 0.01 | 0 | 0 | 0.1 | not resolved | vibrates |
| 300 | O | 288 | 288 | 0.03 | 0.0064 ± 0.0001 | 0.51 ± 0.01 | 0 | 0 | 0.1 | not resolved | vibrates |
| 300 | K | 32 | 32 | 0.12 | 0.0350 ± 0.0010 | 2.77 ± 0.08 | 0 | 0 | 0.4 | not resolved | vibrates |
| 300 | Tl | 16 | 0 | 0.17 | none | none | 0 | 0 | 1.4 | not resolved | strays |
| 750 | Hg | 32 | 32 | 0.12 | 0.0598 ± 0.0022 | 4.72 ± 0.17 | 0 | 0 | 0.5 | not resolved | vibrates |
| 750 | Ag | 16 | 16 | 0.13 | 0.0666 ± 0.0025 | 5.26 ± 0.20 | 0 | 0 | 0.5 | not resolved | vibrates |
| 750 | Sb | 96 | 96 | 0.03 | 0.0069 ± 0.0001 | 0.55 ± 0.01 | 0 | 0 | 0.1 | not resolved | vibrates |
| 750 | O | 288 | 288 | 0.04 | 0.0164 ± 0.0003 | 1.29 ± 0.02 | 0 | 0 | 0.2 | not resolved | vibrates |
| 750 | K | 32 | 32 | 0.12 | 0.0777 ± 0.0027 | 6.13 ± 0.21 | 0 | 0 | 0.5 | not resolved | vibrates |
| 750 | Tl | 16 | 0 | 0.73 | none | none | 0 | 0 | 1.4 | not resolved | strays |
| 1175 | Hg | 32 | 29 | 0.20 | 0.0953 ± 0.0044 | 7.52 ± 0.35 | 0 | 0 | 0.6 | not resolved | vibrates |
| 1175 | Ag | 16 | 14 | 0.23 | 0.1000 ± 0.0061 | 7.90 ± 0.48 | 0 | 0 | 0.7 | not resolved | vibrates |
| 1175 | Sb | 96 | 96 | 0.03 | 0.0116 ± 0.0001 | 0.92 ± 0.01 | 0 | 0 | 0.2 | not resolved | vibrates |
| 1175 | O | 288 | 288 | 0.06 | 0.0266 ± 0.0001 | 2.10 ± 0.01 | 0 | 0 | 0.3 | not resolved | vibrates |
| 1175 | K | 32 | 7 | 0.24 | 0.0964 ± 0.0080 | 7.61 ± 0.63 | 19 | 2 | 6.9 | 4.18e-6 ± 1.36e-6 | diffuses |
| 1175 | Tl | 16 | 0 | 0.33 | none | none | 3 | 0 | 4.8 | not resolved | changes place |
| 1600 | Hg | 32 | 6 | 0.38 | 0.1443 ± 0.0141 | 11.40 ± 1.11 | 15 | 0 | 2.7 | at most 1.14e-6 ± 2.65e-7 | changes place |
| 1600 | Ag | 16 | 2 | 0.30 | none | none | 7 | 0 | 6.0 | not resolved | changes place |
| 1600 | Sb | 96 | 96 | 0.06 | 0.0165 ± 0.0005 | 1.30 ± 0.04 | 0 | 0 | 0.3 | not resolved | vibrates |
| 1600 | O | 288 | 288 | 0.08 | 0.0369 ± 0.0012 | 2.91 ± 0.09 | 0 | 0 | 0.3 | not resolved | vibrates |
| 1600 | K | 32 | 0 | 1.26 | none | none | 26 | 13 | 13.7 | 1.54e-5 ± 2.11e-6 | diffuses |
| 1600 | Tl | 16 | 0 | 2.24 | none | none | 15 | 7 | 8.2 | 1.73e-5 ± 2.92e-6 | diffuses |
| 2050 | Hg | 32 | 0 | 1.06 | none | none | 25 | 2 | 10.4 | 4.19e-6 ± 1.26e-6 | diffuses |
| 2050 | Ag | 16 | 0 | 3.67 | none | none | 16 | 12 | 12.3 | 1.99e-5 ± 3.11e-6 | diffuses |
| 2050 | Sb | 96 | 96 | 0.06 | 0.0247 ± 0.0004 | 1.95 ± 0.03 | 0 | 0 | 0.2 | not resolved | vibrates |
| 2050 | O | 288 | 288 | 0.09 | 0.0524 ± 0.0007 | 4.14 ± 0.06 | 0 | 0 | 0.3 | not resolved | vibrates |
| 2050 | K | 32 | 0 | 1.69 | none | none | 29 | 18 | 15.4 | 2.17e-5 ± 2.13e-6 | diffuses |
| 2050 | Tl | 16 | 0 | 4.08 | none | none | 14 | 7 | 13.7 | 2.01e-5 ± 3.81e-6 | diffuses |

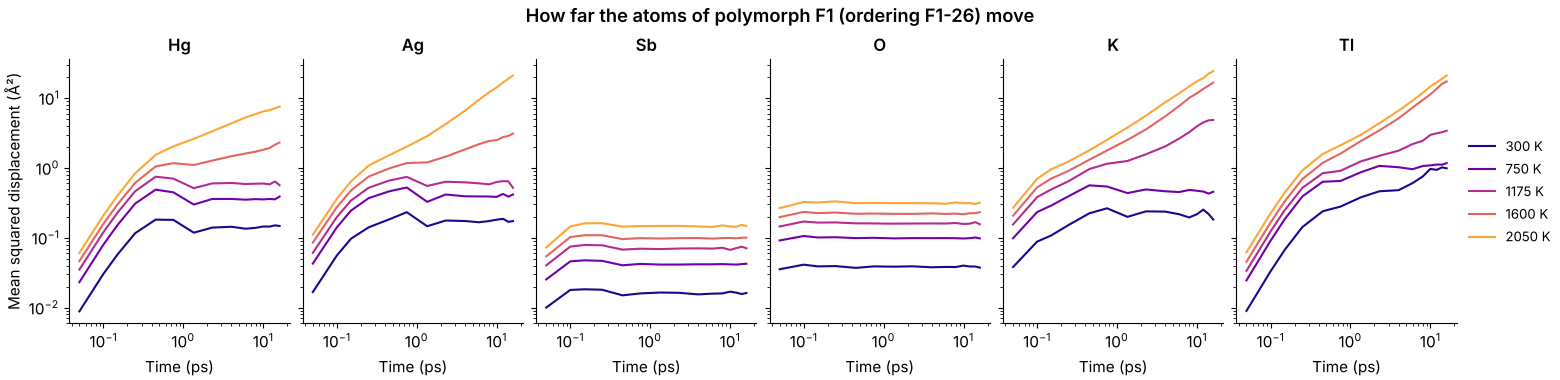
Each element's mean squared displacement against time in polymorph F1 (ordering F1-26), with no defects put in. A level line is bounded motion, such as vibration or a group's turning, and one that keeps rising is hopping, diffusion or the sliding of layers or chains.

#### Radial distributions

g(r) is the density of one element's atoms at a distance r from another's, over their mean density. It was gathered in the mean cell in steps of 0.05 Å, and is printed in steps of 0.1 Å from the first that isn't empty.

At 300 K:

| r (Å) | Hg–Hg | Hg–Ag | Hg–Sb | Hg–O | Hg–K | Hg–Tl | Ag–Ag | Ag–Sb | Ag–O | Ag–K | Ag–Tl | Sb–Sb | Sb–O | Sb–K | Sb–Tl | O–O | O–K | O–Tl | K–K | K–Tl | Tl–Tl |
| --- | --- | --- | --- | --- | --- | --- | --- | --- | --- | --- | --- | --- | --- | --- | --- | --- | --- | --- | --- | --- | --- |
| 1.85 | 0 | 0 | 0 | 0 | 0 | 0 | 0 | 0 | 0 | 0 | 0 | 0 | 0.90 | 0 | 0 | 0 | 0 | 0 | 0 | 0 | 0 |
| 1.95 | 0 | 0 | 0 | 0 | 0 | 0 | 0 | 0 | 0 | 0 | 0 | 0 | 19.65 | 0 | 0 | 0 | 0 | 0 | 0 | 0 | 0 |
| 2.05 | 0 | 0 | 0 | 0 | 0 | 0 | 0 | 0 | 0 | 0 | 0 | 0 | 7.71 | 0 | 0 | 0 | 0 | 0 | 0 | 0 | 0 |
| 2.15 | 0 | 0 | 0 | 0.05 | 0 | 0 | 0 | 0 | 0 | 0 | 0 | 0 | 0.14 | 0 | 0 | 0 | 0 | 0 | 0 | 0 | 0 |
| 2.25 | 0 | 0 | 0 | 0.62 | 0 | 0 | 0 | 0 | 0.15 | 0 | 0 | 0 | 0 | 0 | 0 | 0 | 0 | 0.04 | 0 | 0 | 0 |
| 2.35 | 0 | 0 | 0 | 2.03 | 0 | 0 | 0 | 0 | 1.09 | 0 | 0 | 0 | 0 | 0 | 0 | 0 | 0.04 | 0.47 | 0 | 0 | 0 |
| 2.45 | 0.58 | 0 | 0 | 2.55 | 0 | 0 | 0 | 0 | 2.74 | 0 | 0 | 0 | 0 | 0 | 0 | 0.03 | 0.95 | 1.49 | 0 | 0 | 0 |
| 2.55 | 9.20 | 0.47 | 0 | 2.15 | 0 | 0 | 0 | 0 | 4.05 | 0 | 0 | 0 | 0 | 0 | 0 | 0.82 | 4.20 | 2.16 | 0 | 0 | 0 |
| 2.65 | 11.50 | 3.90 | 0 | 1.48 | 0 | 0 | 0 | 0 | 3.97 | 0 | 0 | 0 | 0 | 0 | 0 | 3.89 | 5.95 | 1.84 | 0 | 0 | 0 |
| 2.75 | 2.81 | 13.71 | 0 | 1.21 | 0 | 0 | 0.11 | 0 | 2.42 | 0 | 0 | 0 | 0 | 0 | 0 | 5.90 | 3.39 | 1.41 | 0.03 | 0 | 0 |
| 2.85 | 0.13 | 20.95 | 0 | 1.13 | 0 | 0 | 0.91 | 0 | 1.19 | 0 | 0 | 0 | 0 | 0 | 0 | 5.18 | 1.03 | 1.22 | 0.03 | 0 | 0 |
| 2.95 | 0 | 17.85 | 0 | 1.21 | 0 | 0.02 | 1.34 | 0 | 0.47 | 0 | 0 | 0 | 0 | 0 | 0 | 2.61 | 0.19 | 1.23 | 0.33 | 0.29 | 0 |
| 3.05 | 0 | 11.50 | 0 | 1.16 | 0 | 0.13 | 2.32 | 0 | 0.12 | 0 | 0 | 0 | 0 | 0 | 0 | 0.56 | 0.03 | 1.26 | 1.03 | 1.73 | 0 |
| 3.15 | 0 | 5.48 | 0 | 0.89 | 0 | 0.52 | 2.77 | 0 | 0.03 | 0 | 0 | 0 | 0 | 0 | 0.02 | 0.04 | 0 | 1.35 | 2.28 | 4.13 | 0 |
| 3.25 | 0 | 2.75 | 0.20 | 0.65 | 0 | 1.63 | 2.59 | 0.04 | 0 | 0 | 0 | 0 | 0 | 0 | 0.27 | 0 | 0 | 1.39 | 3.30 | 4.27 | 0.31 |
| 3.35 | 0 | 0.89 | 1.27 | 0.61 | 0 | 2.44 | 3.78 | 0.41 | 0 | 0 | 0 | 0 | 0 | 0.02 | 1.06 | 0 | 0 | 1.47 | 4.28 | 3.38 | 0.74 |
| 3.45 | 0 | 0.33 | 2.87 | 0.69 | 0 | 3.20 | 5.16 | 2.08 | 0 | 0 | 0 | 0.02 | 0.01 | 0.63 | 2.47 | 0 | 0 | 1.17 | 5.00 | 1.35 | 2.65 |
| 3.55 | 0 | 0.07 | 3.37 | 0.73 | 0 | 2.56 | 5.94 | 5.07 | 0.03 | 0 | 0 | 2.69 | 0.13 | 4.72 | 2.58 | 0 | 0.02 | 1.12 | 5.29 | 0.48 | 4.35 |
| 3.65 | 0 | 0.05 | 3.15 | 0.90 | 0.05 | 1.56 | 5.89 | 7.00 | 0.10 | 0 | 0 | 15.55 | 1.07 | 9.88 | 2.39 | 0 | 0.06 | 1.05 | 4.74 | 0.08 | 7.10 |
| 3.75 | 0 | 0.01 | 3.20 | 1.08 | 0.13 | 0.84 | 3.79 | 5.81 | 0.39 | 0 | 0 | 6.34 | 2.89 | 7.16 | 2.22 | 0.01 | 0.21 | 1.10 | 3.84 | 0.03 | 9.29 |
| 3.85 | 0 | 0 | 2.77 | 1.19 | 0.36 | 0.62 | 5.29 | 2.78 | 0.92 | 0 | 0 | 0.15 | 2.68 | 2.01 | 2.54 | 0.54 | 0.71 | 1.28 | 3.40 | 0.01 | 8.36 |
| 3.95 | 0 | 0 | 2.40 | 1.29 | 0.85 | 0.13 | 3.88 | 1.18 | 1.80 | 0 | 0 | 0 | 0.84 | 0.21 | 2.31 | 1.74 | 1.49 | 1.37 | 2.22 | 0 | 5.82 |
| 4.05 | 0 | 0 | 2.01 | 1.36 | 1.75 | 0.04 | 2.53 | 0.22 | 2.72 | 0 | 0 | 0 | 0.09 | 0.01 | 2.51 | 0.84 | 2.37 | 1.23 | 1.50 | 0 | 4.12 |
| 4.15 | 0 | 0 | 1.56 | 1.30 | 2.56 | 0.01 | 1.51 | 0.04 | 2.80 | 0 | 0 | 0 | 0 | 0 | 2.02 | 0.37 | 2.72 | 0.88 | 0.87 | 0.01 | 1.65 |
| 4.25 | 0 | 0 | 0.96 | 1.22 | 2.78 | 0 | 1.39 | 0 | 2.12 | 0 | 0 | 0 | 0.04 | 0 | 1.79 | 0.52 | 2.39 | 0.66 | 0.48 | 0 | 1.02 |
| 4.35 | 0 | 0 | 0.76 | 1.24 | 2.63 | 0 | 1.10 | 0 | 1.39 | 0 | 0 | 0 | 0.94 | 0 | 1.38 | 1.40 | 1.83 | 0.67 | 0.15 | 0.07 | 0.35 |
| 4.45 | 0.02 | 0 | 0.72 | 1.14 | 2.12 | 0 | 0.17 | 0 | 0.81 | 0 | 0 | 0 | 4.36 | 0 | 1.27 | 2.37 | 1.23 | 0.65 | 0.03 | 0.10 | 0.21 |
| 4.55 | 0.02 | 0 | 0.69 | 0.99 | 1.50 | 0 | 0.12 | 0.01 | 0.59 | 0 | 0 | 0 | 4.51 | 0.03 | 1.21 | 2.00 | 0.84 | 0.92 | 0.01 | 0.28 | 0.12 |
| 4.65 | 0.10 | 0 | 0.68 | 0.81 | 0.88 | 0 | 0.04 | 0.04 | 0.73 | 0 | 0 | 0 | 1.03 | 0.08 | 1.21 | 0.88 | 0.72 | 1.09 | 0 | 0.49 | 0 |
| 4.75 | 0.27 | 0 | 0.99 | 0.93 | 0.75 | 0.04 | 0 | 0.18 | 0.82 | 0 | 0 | 0 | 0.06 | 0.27 | 1.48 | 0.20 | 0.67 | 1.09 | 0.01 | 0.76 | 0 |
| 4.85 | 0.71 | 0 | 1.27 | 1.20 | 0.53 | 0.22 | 0 | 0.42 | 0.89 | 0 | 0 | 0 | 0 | 0.66 | 1.61 | 0.03 | 0.66 | 1.26 | 0 | 1.06 | 0 |
| 4.95 | 1.12 | 0 | 1.23 | 1.58 | 0.34 | 0.49 | 0 | 1.05 | 0.94 | 0 | 0 | 0 | 0 | 1.40 | 1.39 | 0.07 | 0.57 | 1.33 | 0 | 0.92 | 0 |
| 5.05 | 1.78 | 0 | 0.74 | 1.65 | 0.20 | 0.90 | 0 | 1.99 | 1.28 | 0 | 0 | 0 | 0 | 1.99 | 1.06 | 0.30 | 0.72 | 1.31 | 0 | 0.85 | 0 |
| 5.15 | 2.03 | 0.04 | 0.32 | 1.37 | 0.07 | 1.57 | 0 | 2.78 | 1.83 | 0 | 0.03 | 0 | 0 | 2.38 | 1.14 | 1.11 | 1.64 | 1.38 | 0 | 0.74 | 0 |
| 5.25 | 2.09 | 0.13 | 0.30 | 1.12 | 0.06 | 2.16 | 0 | 2.60 | 2.32 | 0 | 0.01 | 0 | 0 | 2.15 | 1.13 | 2.79 | 3.01 | 1.20 | 0 | 0.66 | 0 |
| 5.35 | 1.75 | 0.28 | 0.67 | 1.09 | 0.01 | 1.79 | 0 | 1.84 | 2.01 | 0 | 0.06 | 0 | 0.01 | 1.69 | 0.91 | 3.15 | 2.67 | 0.93 | 0 | 0.53 | 0 |
| 5.45 | 1.22 | 0.61 | 1.37 | 1.22 | 0.01 | 1.48 | 0 | 0.88 | 1.27 | 0 | 0.33 | 0 | 0.71 | 1.04 | 0.48 | 1.45 | 1.32 | 0.95 | 0 | 0.46 | 0 |
| 5.55 | 1.17 | 1.00 | 2.23 | 1.35 | 0.03 | 1.38 | 0 | 0.37 | 0.73 | 0.01 | 0.66 | 0 | 2.20 | 0.51 | 0.24 | 0.28 | 0.55 | 1.05 | 0 | 0.57 | 0 |
| 5.65 | 1.78 | 1.61 | 2.35 | 1.24 | 0.11 | 1.21 | 0 | 0.14 | 0.56 | 0.05 | 1.29 | 0 | 0.66 | 0.27 | 0.27 | 0.02 | 0.40 | 1.11 | 0.01 | 0.68 | 0 |
| 5.75 | 2.47 | 2.33 | 1.56 | 0.98 | 0.14 | 0.94 | 0 | 0.08 | 0.52 | 0.19 | 2.02 | 0 | 0.07 | 0.27 | 0.71 | 0 | 0.45 | 1.15 | 0.06 | 0.87 | 0 |
| 5.85 | 2.26 | 2.52 | 0.89 | 0.69 | 0.25 | 0.83 | 0 | 0.14 | 0.62 | 0.43 | 1.97 | 0 | 0.42 | 0.37 | 1.06 | 0 | 0.45 | 1.09 | 0.19 | 1.04 | 0 |
| 5.95 | 1.88 | 2.80 | 0.81 | 0.59 | 0.41 | 0.72 | 0 | 0.41 | 0.69 | 1.02 | 2.64 | 0 | 1.41 | 0.59 | 1.23 | 0.04 | 0.56 | 1.14 | 0.78 | 0.98 | 0 |

At 750 K:

| r (Å) | Hg–Hg | Hg–Ag | Hg–Sb | Hg–O | Hg–K | Hg–Tl | Ag–Ag | Ag–Sb | Ag–O | Ag–K | Ag–Tl | Sb–Sb | Sb–O | Sb–K | Sb–Tl | O–O | O–K | O–Tl | K–K | K–Tl | Tl–Tl |
| --- | --- | --- | --- | --- | --- | --- | --- | --- | --- | --- | --- | --- | --- | --- | --- | --- | --- | --- | --- | --- | --- |
| 1.75 | 0 | 0 | 0 | 0 | 0 | 0 | 0 | 0 | 0 | 0 | 0 | 0 | 0.02 | 0 | 0 | 0 | 0 | 0 | 0 | 0 | 0 |
| 1.85 | 0 | 0 | 0 | 0 | 0 | 0 | 0 | 0 | 0 | 0 | 0 | 0 | 2.94 | 0 | 0 | 0 | 0 | 0 | 0 | 0 | 0 |
| 1.95 | 0 | 0 | 0 | 0 | 0 | 0 | 0 | 0 | 0 | 0 | 0 | 0 | 14.49 | 0 | 0 | 0 | 0 | 0 | 0 | 0 | 0 |
| 2.05 | 0 | 0 | 0 | 0.06 | 0 | 0 | 0 | 0 | 0 | 0 | 0 | 0 | 9.41 | 0 | 0 | 0 | 0 | 0 | 0 | 0 | 0 |
| 2.15 | 0 | 0 | 0 | 0.39 | 0 | 0 | 0 | 0 | 0.19 | 0 | 0 | 0 | 1.49 | 0 | 0 | 0 | 0 | 0.02 | 0 | 0 | 0 |
| 2.25 | 0 | 0 | 0 | 1.06 | 0 | 0 | 0 | 0 | 0.76 | 0 | 0 | 0 | 0.12 | 0 | 0 | 0 | 0.05 | 0.20 | 0 | 0 | 0 |
| 2.35 | 0.11 | 0 | 0 | 1.73 | 0 | 0 | 0 | 0 | 1.71 | 0 | 0 | 0 | 0.01 | 0 | 0 | 0.03 | 0.50 | 0.87 | 0 | 0 | 0 |
| 2.45 | 1.84 | 0.45 | 0 | 1.94 | 0 | 0 | 0 | 0 | 2.51 | 0 | 0 | 0 | 0 | 0 | 0 | 0.27 | 1.88 | 1.42 | 0 | 0 | 0 |
| 2.55 | 7.97 | 3.09 | 0 | 1.92 | 0 | 0 | 0 | 0 | 2.80 | 0 | 0 | 0 | 0 | 0 | 0 | 1.48 | 3.33 | 1.48 | 0.03 | 0 | 0 |
| 2.65 | 9.26 | 8.83 | 0 | 1.56 | 0 | 0.03 | 0.48 | 0 | 2.58 | 0 | 0 | 0 | 0 | 0 | 0 | 3.55 | 3.77 | 1.57 | 0.09 | 0.03 | 0 |
| 2.75 | 3.75 | 14.05 | 0 | 1.43 | 0 | 0.05 | 1.22 | 0 | 2.14 | 0 | 0 | 0 | 0 | 0 | 0 | 4.92 | 2.90 | 1.50 | 0.22 | 0.14 | 0 |
| 2.85 | 1.18 | 13.93 | 0 | 1.25 | 0 | 0.13 | 1.45 | 0 | 1.49 | 0 | 0 | 0 | 0 | 0 | 0 | 4.39 | 1.74 | 1.53 | 0.57 | 0.67 | 0 |
| 2.95 | 0.20 | 12.09 | 0 | 1.08 | 0 | 0.36 | 2.80 | 0.01 | 0.92 | 0 | 0 | 0 | 0 | 0 | 0 | 2.81 | 0.89 | 1.33 | 1.57 | 0.85 | 0.19 |
| 3.05 | 0.02 | 8.75 | 0.04 | 0.97 | 0 | 0.77 | 3.33 | 0.01 | 0.56 | 0 | 0 | 0 | 0 | 0 | 0.02 | 1.22 | 0.37 | 1.38 | 2.53 | 2.22 | 0.27 |
| 3.15 | 0.02 | 5.88 | 0.15 | 0.81 | 0 | 1.08 | 3.48 | 0.10 | 0.31 | 0 | 0 | 0 | 0 | 0.01 | 0.13 | 0.37 | 0.17 | 1.30 | 3.17 | 2.69 | 0.84 |
| 3.25 | 0 | 3.83 | 0.69 | 0.79 | 0 | 1.65 | 2.95 | 0.46 | 0.15 | 0 | 0 | 0 | 0.01 | 0.03 | 0.43 | 0.08 | 0.06 | 1.22 | 3.75 | 2.67 | 1.43 |
| 3.35 | 0 | 2.93 | 1.63 | 0.83 | 0.02 | 1.53 | 3.16 | 1.25 | 0.10 | 0 | 0 | 0 | 0.04 | 0.44 | 1.22 | 0.01 | 0.06 | 1.16 | 3.78 | 2.59 | 2.62 |
| 3.45 | 0 | 2.11 | 2.38 | 0.76 | 0.17 | 1.87 | 3.67 | 2.80 | 0.11 | 0 | 0 | 0.30 | 0.13 | 1.86 | 1.86 | 0 | 0.08 | 1.23 | 3.79 | 1.57 | 3.93 |
| 3.55 | 0 | 0.95 | 2.87 | 0.85 | 0.14 | 1.90 | 4.41 | 3.94 | 0.22 | 0 | 0 | 3.94 | 0.49 | 4.22 | 2.21 | 0 | 0.18 | 1.17 | 3.96 | 1.17 | 3.34 |
| 3.65 | 0 | 0.40 | 3.16 | 0.91 | 0.38 | 1.57 | 3.99 | 4.75 | 0.38 | 0 | 0 | 10.61 | 1.22 | 6.31 | 2.54 | 0.02 | 0.39 | 1.22 | 4.04 | 0.59 | 5.56 |
| 3.75 | 0 | 0.40 | 2.90 | 0.99 | 0.46 | 1.02 | 4.07 | 4.31 | 0.68 | 0 | 0 | 7.99 | 1.97 | 5.84 | 2.48 | 0.13 | 0.70 | 1.24 | 2.99 | 0.26 | 6.59 |
| 3.85 | 0 | 0.13 | 2.62 | 1.08 | 0.86 | 0.80 | 3.07 | 3.18 | 1.10 | 0 | 0 | 1.84 | 2.04 | 3.67 | 2.60 | 0.65 | 1.00 | 1.21 | 1.90 | 0.16 | 5.45 |
| 3.95 | 0 | 0.04 | 2.27 | 1.14 | 1.38 | 0.59 | 3.07 | 1.95 | 1.60 | 0 | 0 | 0.15 | 1.26 | 1.54 | 2.28 | 1.24 | 1.38 | 1.26 | 2.03 | 0.11 | 4.43 |
| 4.05 | 0.01 | 0.01 | 1.88 | 1.16 | 1.56 | 0.28 | 2.71 | 1.10 | 1.82 | 0 | 0 | 0.01 | 0.49 | 0.51 | 2.08 | 0.97 | 1.81 | 1.15 | 1.54 | 0.04 | 3.03 |
| 4.15 | 0 | 0 | 1.57 | 1.24 | 1.70 | 0.12 | 2.35 | 0.55 | 1.89 | 0 | 0 | 0 | 0.15 | 0.13 | 2.00 | 0.67 | 1.92 | 0.93 | 1.26 | 0.15 | 2.84 |
| 4.25 | 0.05 | 0 | 1.25 | 1.26 | 1.67 | 0.05 | 1.40 | 0.17 | 1.86 | 0 | 0 | 0 | 0.34 | 0.05 | 1.82 | 0.79 | 1.92 | 0.81 | 0.97 | 0.13 | 1.77 |
| 4.35 | 0.11 | 0 | 0.98 | 1.30 | 1.85 | 0.07 | 1.42 | 0.09 | 1.56 | 0 | 0 | 0 | 1.36 | 0.05 | 1.46 | 1.24 | 1.74 | 0.76 | 0.58 | 0.20 | 1.70 |
| 4.45 | 0.13 | 0 | 0.80 | 1.20 | 1.66 | 0.06 | 1.24 | 0.07 | 1.30 | 0 | 0 | 0 | 3.00 | 0.10 | 1.44 | 1.57 | 1.39 | 0.80 | 0.30 | 0.22 | 0.68 |
| 4.55 | 0.29 | 0 | 0.77 | 1.08 | 1.56 | 0.12 | 0.69 | 0.10 | 1.03 | 0 | 0 | 0 | 3.43 | 0.18 | 1.46 | 1.56 | 1.08 | 0.89 | 0.24 | 0.29 | 0.65 |
| 4.65 | 0.40 | 0.02 | 0.77 | 1.03 | 1.22 | 0.16 | 0.35 | 0.22 | 0.90 | 0 | 0 | 0 | 2.03 | 0.33 | 1.35 | 1.17 | 0.90 | 0.93 | 0.23 | 0.58 | 0.35 |
| 4.75 | 0.46 | 0.01 | 0.93 | 1.04 | 0.80 | 0.36 | 0.11 | 0.38 | 0.81 | 0 | 0 | 0 | 0.66 | 0.53 | 1.46 | 0.62 | 0.75 | 1.09 | 0.09 | 0.57 | 0.19 |
| 4.85 | 0.71 | 0.04 | 1.01 | 1.20 | 0.65 | 0.55 | 0.04 | 0.73 | 0.86 | 0 | 0.04 | 0 | 0.12 | 0.94 | 1.44 | 0.29 | 0.65 | 1.20 | 0.07 | 0.63 | 0.18 |
| 4.95 | 0.97 | 0.06 | 0.95 | 1.32 | 0.66 | 0.65 | 0.07 | 1.11 | 1.00 | 0 | 0 | 0 | 0.01 | 1.26 | 1.38 | 0.26 | 0.72 | 1.26 | 0.03 | 0.65 | 0.07 |
| 5.05 | 1.28 | 0.15 | 0.89 | 1.38 | 0.29 | 0.91 | 0.03 | 1.64 | 1.38 | 0 | 0.10 | 0 | 0 | 1.47 | 1.30 | 0.55 | 1.06 | 1.23 | 0 | 0.61 | 0.03 |
| 5.15 | 1.36 | 0.25 | 0.71 | 1.39 | 0.19 | 1.12 | 0 | 1.83 | 1.71 | 0.01 | 0.08 | 0 | 0 | 1.77 | 1.05 | 1.20 | 1.69 | 1.30 | 0.01 | 0.71 | 0.06 |
| 5.25 | 1.53 | 0.44 | 0.68 | 1.26 | 0.22 | 1.34 | 0 | 1.83 | 1.78 | 0.02 | 0.23 | 0 | 0.01 | 1.65 | 0.94 | 1.99 | 2.14 | 1.14 | 0.02 | 0.57 | 0 |
| 5.35 | 1.63 | 0.60 | 0.82 | 1.24 | 0.17 | 1.36 | 0 | 1.60 | 1.72 | 0.02 | 0.35 | 0 | 0.11 | 1.43 | 0.73 | 2.24 | 2.14 | 1.15 | 0.01 | 0.68 | 0.03 |
| 5.45 | 1.50 | 0.89 | 1.22 | 1.23 | 0.16 | 1.26 | 0 | 1.25 | 1.45 | 0.14 | 0.64 | 0 | 0.71 | 1.21 | 0.63 | 1.69 | 1.64 | 1.13 | 0.02 | 0.73 | 0 |
| 5.55 | 1.64 | 1.18 | 1.66 | 1.18 | 0.13 | 1.30 | 0 | 0.76 | 1.09 | 0.15 | 0.82 | 0 | 1.44 | 0.96 | 0.43 | 0.87 | 1.04 | 1.10 | 0.08 | 0.80 | 0 |
| 5.65 | 1.93 | 1.54 | 1.78 | 1.09 | 0.15 | 1.15 | 0 | 0.55 | 0.81 | 0.43 | 1.23 | 0 | 1.08 | 0.67 | 0.54 | 0.32 | 0.67 | 1.10 | 0.25 | 0.61 | 0 |
| 5.75 | 1.73 | 1.76 | 1.58 | 0.94 | 0.27 | 1.20 | 0 | 0.50 | 0.62 | 0.52 | 1.29 | 0 | 0.49 | 0.66 | 0.67 | 0.10 | 0.48 | 1.07 | 0.41 | 0.84 | 0 |
| 5.85 | 1.61 | 1.73 | 1.31 | 0.82 | 0.33 | 1.12 | 0 | 0.59 | 0.60 | 0.90 | 1.81 | 0 | 0.61 | 0.57 | 0.86 | 0.08 | 0.48 | 1.09 | 0.70 | 0.87 | 0 |
| 5.95 | 1.50 | 1.82 | 1.13 | 0.75 | 0.43 | 0.92 | 0 | 0.80 | 0.62 | 1.44 | 1.95 | 0 | 1.11 | 0.69 | 1.01 | 0.19 | 0.59 | 1.14 | 1.15 | 0.92 | 0.05 |

At 1175 K:

| r (Å) | Hg–Hg | Hg–Ag | Hg–Sb | Hg–O | Hg–K | Hg–Tl | Ag–Ag | Ag–Sb | Ag–O | Ag–K | Ag–Tl | Sb–Sb | Sb–O | Sb–K | Sb–Tl | O–O | O–K | O–Tl | K–K | K–Tl | Tl–Tl |
| --- | --- | --- | --- | --- | --- | --- | --- | --- | --- | --- | --- | --- | --- | --- | --- | --- | --- | --- | --- | --- | --- |
| 1.75 | 0 | 0 | 0 | 0 | 0 | 0 | 0 | 0 | 0 | 0 | 0 | 0 | 0.13 | 0 | 0 | 0 | 0 | 0 | 0 | 0 | 0 |
| 1.85 | 0 | 0 | 0 | 0 | 0 | 0 | 0 | 0 | 0 | 0 | 0 | 0 | 3.81 | 0 | 0 | 0 | 0 | 0 | 0 | 0 | 0 |
| 1.95 | 0 | 0 | 0 | 0.03 | 0 | 0 | 0 | 0 | 0 | 0 | 0 | 0 | 12.23 | 0 | 0 | 0 | 0 | 0 | 0 | 0 | 0 |
| 2.05 | 0 | 0 | 0 | 0.20 | 0 | 0 | 0 | 0 | 0.08 | 0 | 0 | 0 | 9.07 | 0 | 0 | 0 | 0 | 0.01 | 0 | 0 | 0 |
| 2.15 | 0 | 0 | 0 | 0.63 | 0 | 0 | 0 | 0 | 0.40 | 0 | 0 | 0 | 2.72 | 0 | 0 | 0 | 0.03 | 0.08 | 0 | 0 | 0 |
| 2.25 | 0 | 0 | 0 | 1.24 | 0 | 0 | 0 | 0 | 1.09 | 0 | 0 | 0 | 0.52 | 0 | 0 | 0.01 | 0.18 | 0.33 | 0 | 0 | 0 |
| 2.35 | 0.53 | 0.15 | 0 | 1.60 | 0 | 0 | 0 | 0 | 1.67 | 0 | 0 | 0 | 0.06 | 0 | 0 | 0.11 | 0.86 | 0.74 | 0 | 0 | 0 |
| 2.45 | 2.89 | 1.31 | 0 | 1.80 | 0 | 0 | 0 | 0 | 2.22 | 0 | 0 | 0 | 0.01 | 0 | 0 | 0.54 | 1.82 | 1.34 | 0 | 0 | 0 |
| 2.55 | 7.45 | 5.25 | 0 | 1.56 | 0 | 0 | 0.13 | 0 | 2.38 | 0 | 0 | 0 | 0 | 0 | 0 | 1.71 | 2.78 | 1.56 | 0.03 | 0 | 0 |
| 2.65 | 7.38 | 8.86 | 0 | 1.48 | 0.01 | 0.03 | 0.99 | 0 | 2.24 | 0 | 0 | 0 | 0 | 0 | 0 | 3.20 | 2.89 | 1.66 | 0.36 | 0.06 | 0.12 |
| 2.75 | 4.18 | 12.46 | 0 | 1.34 | 0 | 0.08 | 2.03 | 0 | 1.69 | 0 | 0 | 0 | 0 | 0 | 0 | 4.23 | 2.37 | 1.65 | 0.67 | 0.08 | 0.33 |
| 2.85 | 1.45 | 11.77 | 0.01 | 1.20 | 0 | 0.03 | 1.78 | 0.01 | 1.48 | 0 | 0 | 0 | 0 | 0 | 0 | 4.00 | 1.76 | 1.55 | 1.34 | 0.78 | 0.94 |
| 2.95 | 0.59 | 10.22 | 0.01 | 1.07 | 0.01 | 0.37 | 3.24 | 0.05 | 1.12 | 0 | 0 | 0 | 0 | 0 | 0 | 2.86 | 1.19 | 1.40 | 2.28 | 1.25 | 1.17 |
| 3.05 | 0.09 | 7.51 | 0.14 | 1.03 | 0.02 | 0.92 | 3.57 | 0.05 | 0.71 | 0 | 0 | 0 | 0 | 0.02 | 0.02 | 1.56 | 0.70 | 1.32 | 2.81 | 2.61 | 1.18 |
| 3.15 | 0.02 | 6.66 | 0.38 | 0.96 | 0.15 | 1.22 | 3.27 | 0.33 | 0.48 | 0 | 0 | 0 | 0 | 0.06 | 0.23 | 0.67 | 0.48 | 1.20 | 3.07 | 2.58 | 1.81 |
| 3.25 | 0.02 | 4.29 | 1.00 | 0.92 | 0.26 | 1.25 | 3.62 | 0.86 | 0.35 | 0 | 0 | 0 | 0.03 | 0.28 | 0.52 | 0.23 | 0.33 | 1.18 | 3.43 | 2.70 | 2.02 |
| 3.35 | 0 | 3.09 | 1.69 | 0.88 | 0.16 | 1.69 | 4.25 | 1.64 | 0.28 | 0 | 0 | 0.04 | 0.10 | 0.85 | 0.97 | 0.06 | 0.32 | 1.12 | 3.55 | 2.19 | 3.49 |
| 3.45 | 0 | 1.94 | 2.34 | 0.81 | 0.28 | 1.57 | 2.72 | 2.69 | 0.29 | 0 | 0 | 0.72 | 0.26 | 1.99 | 1.69 | 0.02 | 0.35 | 0.95 | 3.37 | 1.61 | 4.45 |
| 3.55 | 0 | 1.68 | 2.71 | 0.82 | 0.53 | 1.40 | 4.20 | 3.40 | 0.33 | 0 | 0 | 3.79 | 0.61 | 3.57 | 2.19 | 0.02 | 0.43 | 1.09 | 2.59 | 1.17 | 2.23 |
| 3.65 | 0.03 | 1.03 | 2.63 | 0.92 | 0.70 | 0.96 | 3.20 | 3.78 | 0.51 | 0 | 0 | 8.51 | 1.12 | 4.75 | 2.64 | 0.05 | 0.55 | 1.15 | 2.35 | 1.01 | 3.53 |
| 3.75 | 0.01 | 0.59 | 2.66 | 0.94 | 0.81 | 1.32 | 3.03 | 3.42 | 0.76 | 0 | 0 | 7.79 | 1.61 | 4.59 | 2.83 | 0.19 | 0.77 | 1.24 | 2.27 | 0.81 | 4.00 |
| 3.85 | 0.01 | 0.40 | 2.33 | 1.00 | 0.81 | 0.79 | 3.06 | 2.88 | 1.07 | 0 | 0 | 3.31 | 1.69 | 3.56 | 2.64 | 0.66 | 1.05 | 1.25 | 1.79 | 0.58 | 3.17 |
| 3.95 | 0.05 | 0.30 | 2.18 | 1.09 | 1.11 | 0.75 | 2.30 | 2.17 | 1.35 | 0.01 | 0 | 0.68 | 1.30 | 2.25 | 2.34 | 1.04 | 1.34 | 1.20 | 1.68 | 0.47 | 3.17 |
| 4.05 | 0.08 | 0.14 | 1.82 | 1.13 | 1.20 | 0.44 | 2.55 | 1.48 | 1.56 | 0.01 | 0 | 0.08 | 0.75 | 1.28 | 2.23 | 0.99 | 1.49 | 1.08 | 1.38 | 0.44 | 2.91 |
| 4.15 | 0.07 | 0.07 | 1.64 | 1.18 | 1.40 | 0.45 | 2.03 | 1.01 | 1.65 | 0 | 0 | 0.01 | 0.40 | 0.67 | 1.88 | 0.83 | 1.59 | 1.04 | 1.18 | 0.57 | 2.13 |
| 4.25 | 0.06 | 0.02 | 1.42 | 1.28 | 1.46 | 0.28 | 1.32 | 0.57 | 1.61 | 0.02 | 0 | 0 | 0.56 | 0.43 | 1.61 | 0.87 | 1.62 | 1.00 | 1.03 | 0.29 | 1.47 |
| 4.35 | 0.10 | 0.06 | 1.13 | 1.26 | 1.30 | 0.15 | 1.49 | 0.26 | 1.51 | 0 | 0 | 0 | 1.35 | 0.35 | 1.46 | 1.09 | 1.52 | 0.88 | 0.64 | 0.48 | 1.03 |
| 4.45 | 0.33 | 0.01 | 0.94 | 1.21 | 1.44 | 0.27 | 0.99 | 0.23 | 1.34 | 0 | 0 | 0 | 2.40 | 0.36 | 1.48 | 1.28 | 1.33 | 0.87 | 0.65 | 0.30 | 0.78 |
| 4.55 | 0.42 | 0.04 | 0.95 | 1.20 | 1.02 | 0.32 | 0.78 | 0.25 | 1.14 | 0.01 | 0.04 | 0 | 2.78 | 0.41 | 1.24 | 1.33 | 1.05 | 0.93 | 0.46 | 0.41 | 0.41 |
| 4.65 | 0.44 | 0.06 | 0.82 | 1.13 | 1.07 | 0.31 | 0.51 | 0.33 | 1.11 | 0.02 | 0.04 | 0 | 2.18 | 0.56 | 1.32 | 1.10 | 0.98 | 0.91 | 0.40 | 0.39 | 0.59 |
| 4.75 | 0.55 | 0.07 | 0.84 | 1.12 | 0.99 | 0.37 | 0.42 | 0.45 | 0.92 | 0 | 0.04 | 0 | 1.13 | 0.65 | 1.38 | 0.82 | 0.84 | 0.99 | 0.33 | 0.38 | 0.53 |
| 4.85 | 0.75 | 0.11 | 0.86 | 1.19 | 0.67 | 0.58 | 0.40 | 0.71 | 1.05 | 0.05 | 0.05 | 0 | 0.42 | 0.91 | 1.26 | 0.56 | 0.82 | 1.07 | 0.21 | 0.41 | 0.43 |
| 4.95 | 0.87 | 0.22 | 0.89 | 1.26 | 0.52 | 0.66 | 0.17 | 1.04 | 1.15 | 0.03 | 0.09 | 0 | 0.11 | 1.14 | 1.35 | 0.48 | 0.96 | 1.19 | 0.20 | 0.43 | 0.25 |
| 5.05 | 1.11 | 0.36 | 0.91 | 1.32 | 0.49 | 0.75 | 0.13 | 1.31 | 1.36 | 0.07 | 0.17 | 0 | 0.02 | 1.35 | 1.19 | 0.70 | 1.22 | 1.23 | 0.23 | 0.46 | 0.23 |
| 5.15 | 1.00 | 0.38 | 0.88 | 1.34 | 0.43 | 0.97 | 0.13 | 1.57 | 1.54 | 0.10 | 0.26 | 0 | 0 | 1.40 | 1.05 | 1.15 | 1.51 | 1.28 | 0.22 | 0.70 | 0.13 |
| 5.25 | 1.35 | 0.74 | 0.84 | 1.24 | 0.38 | 1.03 | 0.06 | 1.61 | 1.51 | 0.13 | 0.31 | 0 | 0.02 | 1.47 | 0.83 | 1.58 | 1.76 | 1.32 | 0.12 | 0.46 | 0.25 |
| 5.35 | 1.45 | 0.77 | 0.93 | 1.21 | 0.29 | 1.03 | 0.06 | 1.54 | 1.51 | 0.11 | 0.42 | 0 | 0.16 | 1.40 | 0.84 | 1.82 | 1.74 | 1.27 | 0.18 | 0.49 | 0.18 |
| 5.45 | 1.54 | 0.97 | 1.21 | 1.17 | 0.31 | 0.96 | 0.03 | 1.30 | 1.38 | 0.25 | 0.69 | 0 | 0.62 | 1.13 | 0.69 | 1.60 | 1.56 | 1.19 | 0.19 | 0.55 | 0.26 |
| 5.55 | 1.54 | 0.96 | 1.45 | 1.16 | 0.33 | 1.30 | 0.03 | 0.96 | 1.14 | 0.40 | 1.12 | 0 | 1.14 | 0.98 | 0.70 | 1.11 | 1.22 | 1.17 | 0.31 | 0.78 | 0.17 |
| 5.65 | 1.66 | 1.18 | 1.51 | 1.03 | 0.36 | 1.00 | 0 | 0.74 | 0.94 | 0.60 | 1.17 | 0 | 1.15 | 0.79 | 0.67 | 0.60 | 0.90 | 1.08 | 0.35 | 0.69 | 0.21 |
| 5.75 | 1.63 | 1.47 | 1.57 | 0.97 | 0.42 | 1.05 | 0.03 | 0.69 | 0.83 | 0.78 | 1.35 | 0 | 0.80 | 0.69 | 0.70 | 0.31 | 0.73 | 1.08 | 0.57 | 0.90 | 0.31 |
| 5.85 | 1.73 | 1.61 | 1.39 | 0.92 | 0.48 | 1.03 | 0.07 | 0.81 | 0.70 | 0.86 | 1.65 | 0 | 0.72 | 0.69 | 0.89 | 0.22 | 0.69 | 1.08 | 0.78 | 0.97 | 0.25 |
| 5.95 | 1.35 | 1.68 | 1.18 | 0.86 | 0.52 | 0.92 | 0.05 | 0.95 | 0.69 | 1.64 | 1.65 | 0.04 | 0.98 | 0.73 | 0.94 | 0.31 | 0.72 | 1.07 | 1.09 | 1.08 | 0.29 |

At 1600 K:

| r (Å) | Hg–Hg | Hg–Ag | Hg–Sb | Hg–O | Hg–K | Hg–Tl | Ag–Ag | Ag–Sb | Ag–O | Ag–K | Ag–Tl | Sb–Sb | Sb–O | Sb–K | Sb–Tl | O–O | O–K | O–Tl | K–K | K–Tl | Tl–Tl |
| --- | --- | --- | --- | --- | --- | --- | --- | --- | --- | --- | --- | --- | --- | --- | --- | --- | --- | --- | --- | --- | --- |
| 1.75 | 0 | 0 | 0 | 0 | 0 | 0 | 0 | 0 | 0 | 0 | 0 | 0 | 0.33 | 0 | 0 | 0 | 0 | 0 | 0 | 0 | 0 |
| 1.85 | 0 | 0 | 0 | 0 | 0 | 0 | 0 | 0 | 0 | 0 | 0 | 0 | 4.20 | 0 | 0 | 0 | 0 | 0 | 0 | 0 | 0 |
| 1.95 | 0 | 0 | 0 | 0.07 | 0 | 0 | 0 | 0 | 0.04 | 0 | 0 | 0 | 10.64 | 0 | 0 | 0 | 0 | 0 | 0 | 0 | 0 |
| 2.05 | 0 | 0 | 0 | 0.31 | 0 | 0 | 0 | 0 | 0.22 | 0 | 0 | 0 | 8.61 | 0 | 0 | 0 | 0.01 | 0.03 | 0 | 0 | 0 |
| 2.15 | 0 | 0 | 0 | 0.84 | 0 | 0 | 0 | 0 | 0.80 | 0 | 0 | 0 | 3.50 | 0 | 0 | 0 | 0.08 | 0.22 | 0 | 0 | 0 |
| 2.25 | 0 | 0 | 0 | 1.35 | 0 | 0 | 0 | 0 | 1.31 | 0 | 0 | 0 | 1.03 | 0 | 0 | 0.03 | 0.36 | 0.45 | 0 | 0 | 0 |
| 2.35 | 0.78 | 0.47 | 0 | 1.56 | 0 | 0 | 0 | 0 | 1.87 | 0 | 0 | 0 | 0.25 | 0 | 0 | 0.20 | 0.92 | 0.91 | 0.08 | 0 | 0 |
| 2.45 | 3.74 | 2.36 | 0 | 1.54 | 0 | 0 | 0.15 | 0 | 2.02 | 0 | 0.15 | 0 | 0.06 | 0 | 0 | 0.72 | 1.73 | 1.38 | 0.07 | 0 | 0 |
| 2.55 | 7.59 | 6.29 | 0 | 1.46 | 0.02 | 0 | 0.53 | 0 | 2.09 | 0.03 | 0.13 | 0 | 0.01 | 0 | 0 | 1.74 | 2.23 | 1.72 | 0.26 | 0.07 | 0.13 |
| 2.65 | 6.04 | 8.85 | 0 | 1.45 | 0 | 0.12 | 1.60 | 0 | 1.54 | 0.03 | 0.49 | 0 | 0 | 0 | 0 | 2.99 | 2.29 | 1.62 | 0.73 | 0.15 | 0.12 |
| 2.75 | 4.33 | 10.04 | 0 | 1.30 | 0.01 | 0.28 | 1.59 | 0.03 | 1.43 | 0.20 | 0.74 | 0 | 0 | 0 | 0 | 3.75 | 2.05 | 1.73 | 1.00 | 0.51 | 0.23 |
| 2.85 | 2.19 | 8.70 | 0.03 | 1.18 | 0.11 | 0.59 | 3.52 | 0.03 | 1.21 | 0.08 | 0.80 | 0 | 0 | 0 | 0 | 3.63 | 1.68 | 1.47 | 1.73 | 1.25 | 0.96 |
| 2.95 | 1.29 | 7.26 | 0.08 | 1.08 | 0.11 | 0.60 | 3.49 | 0.19 | 0.98 | 0.25 | 0.54 | 0 | 0 | 0.01 | 0.02 | 2.90 | 1.32 | 1.37 | 2.22 | 2.01 | 0.99 |
| 3.05 | 0.60 | 5.86 | 0.32 | 1.04 | 0.21 | 0.79 | 2.32 | 0.39 | 0.86 | 0.44 | 0.51 | 0 | 0.01 | 0.05 | 0.08 | 1.80 | 0.97 | 1.14 | 2.51 | 2.63 | 1.68 |
| 3.15 | 0.76 | 4.39 | 0.77 | 0.97 | 0.23 | 1.31 | 3.57 | 0.63 | 0.68 | 0.31 | 0.61 | 0 | 0.02 | 0.13 | 0.26 | 0.92 | 0.78 | 1.13 | 2.42 | 3.07 | 1.13 |
| 3.25 | 0.67 | 3.00 | 1.26 | 0.95 | 0.35 | 1.34 | 2.37 | 1.22 | 0.61 | 0.37 | 0.53 | 0.01 | 0.06 | 0.41 | 0.60 | 0.41 | 0.60 | 0.97 | 2.25 | 2.84 | 1.72 |
| 3.35 | 0.64 | 2.66 | 1.68 | 0.86 | 0.46 | 1.27 | 1.31 | 1.80 | 0.55 | 0.33 | 0.04 | 0.15 | 0.16 | 1.12 | 1.00 | 0.16 | 0.57 | 1.02 | 2.32 | 2.47 | 2.70 |
| 3.45 | 0.49 | 2.43 | 2.26 | 0.88 | 0.49 | 1.03 | 2.40 | 2.65 | 0.47 | 0.35 | 0.15 | 1.02 | 0.34 | 1.81 | 1.99 | 0.06 | 0.64 | 0.99 | 2.52 | 2.23 | 1.75 |
| 3.55 | 0.51 | 1.92 | 2.30 | 0.91 | 0.51 | 1.03 | 2.14 | 2.82 | 0.54 | 0.53 | 0.17 | 3.62 | 0.63 | 3.07 | 2.29 | 0.04 | 0.64 | 1.00 | 1.99 | 1.77 | 2.40 |
| 3.65 | 0.45 | 1.09 | 2.39 | 0.94 | 0.71 | 1.07 | 2.14 | 2.89 | 0.66 | 0.58 | 0.16 | 7.08 | 1.03 | 3.77 | 2.77 | 0.09 | 0.80 | 1.06 | 1.53 | 1.75 | 2.40 |
| 3.75 | 0.62 | 0.92 | 2.36 | 0.96 | 0.62 | 0.94 | 2.65 | 2.75 | 0.82 | 0.58 | 0.09 | 7.18 | 1.34 | 3.66 | 2.74 | 0.24 | 0.92 | 1.07 | 1.20 | 1.26 | 1.79 |
| 3.85 | 0.31 | 0.50 | 2.08 | 0.92 | 0.72 | 0.83 | 1.80 | 2.44 | 0.93 | 0.38 | 0.12 | 4.08 | 1.46 | 3.28 | 2.64 | 0.62 | 1.04 | 1.09 | 1.31 | 1.05 | 1.92 |
| 3.95 | 0.32 | 0.54 | 2.02 | 0.98 | 0.80 | 0.51 | 1.22 | 2.14 | 1.18 | 0.44 | 0.14 | 1.46 | 1.27 | 2.53 | 2.37 | 0.93 | 1.16 | 1.19 | 1.25 | 1.07 | 1.28 |
| 4.05 | 0.18 | 0.58 | 1.73 | 1.08 | 1.00 | 0.57 | 1.53 | 1.53 | 1.40 | 0.11 | 0.11 | 0.39 | 0.93 | 1.81 | 2.07 | 1.01 | 1.24 | 1.10 | 0.94 | 1.09 | 1.47 |
| 4.15 | 0.43 | 0.43 | 1.64 | 1.09 | 0.83 | 0.34 | 1.05 | 1.36 | 1.41 | 0.28 | 0.08 | 0.07 | 0.63 | 1.16 | 1.64 | 0.89 | 1.38 | 1.09 | 0.83 | 0.75 | 1.01 |
| 4.25 | 0.31 | 0.37 | 1.34 | 1.20 | 0.85 | 0.41 | 0.96 | 0.84 | 1.44 | 0.32 | 0.05 | 0.01 | 0.73 | 0.84 | 1.48 | 0.89 | 1.35 | 1.11 | 0.86 | 0.95 | 0.67 |
| 4.35 | 0.34 | 0.38 | 1.22 | 1.21 | 0.91 | 0.35 | 0.78 | 0.65 | 1.41 | 0.31 | 0.02 | 0 | 1.29 | 0.75 | 1.24 | 1.01 | 1.32 | 1.03 | 0.70 | 0.92 | 0.82 |
| 4.45 | 0.43 | 0.32 | 1.12 | 1.27 | 0.91 | 0.36 | 0.48 | 0.42 | 1.32 | 0.21 | 0.18 | 0 | 2.03 | 0.65 | 1.25 | 1.13 | 1.24 | 1.02 | 0.60 | 0.64 | 0.26 |
| 4.55 | 0.61 | 0.34 | 0.96 | 1.26 | 0.81 | 0.32 | 0.46 | 0.52 | 1.24 | 0.25 | 0.17 | 0 | 2.41 | 0.68 | 1.19 | 1.15 | 1.12 | 1.02 | 0.55 | 0.68 | 0.42 |
| 4.65 | 0.50 | 0.34 | 0.95 | 1.31 | 0.71 | 0.43 | 0.44 | 0.53 | 1.15 | 0.19 | 0.30 | 0 | 2.08 | 0.80 | 1.35 | 1.08 | 0.99 | 0.99 | 0.58 | 0.55 | 0.44 |
| 4.75 | 0.58 | 0.34 | 0.86 | 1.22 | 0.69 | 0.34 | 0.38 | 0.60 | 1.16 | 0.18 | 0.40 | 0 | 1.38 | 0.89 | 1.25 | 0.88 | 0.92 | 1.04 | 0.58 | 0.61 | 0.19 |
| 4.85 | 0.72 | 0.42 | 0.89 | 1.27 | 0.64 | 0.39 | 0.33 | 0.74 | 1.19 | 0.19 | 0.40 | 0 | 0.72 | 1.05 | 1.16 | 0.72 | 0.98 | 1.14 | 0.38 | 0.52 | 0.59 |
| 4.95 | 0.85 | 0.39 | 0.93 | 1.24 | 0.56 | 0.55 | 0.25 | 0.94 | 1.29 | 0.17 | 0.63 | 0 | 0.29 | 1.12 | 1.15 | 0.66 | 1.03 | 1.24 | 0.41 | 0.55 | 0.28 |
| 5.05 | 0.91 | 0.57 | 0.94 | 1.27 | 0.52 | 0.55 | 0.34 | 1.19 | 1.34 | 0.18 | 0.56 | 0 | 0.09 | 1.22 | 1.06 | 0.81 | 1.23 | 1.20 | 0.47 | 0.55 | 0.24 |
| 5.15 | 1.09 | 0.56 | 0.91 | 1.23 | 0.46 | 0.52 | 0.26 | 1.22 | 1.42 | 0.29 | 0.63 | 0 | 0.03 | 1.28 | 1.15 | 1.07 | 1.36 | 1.26 | 0.49 | 0.37 | 0.23 |
| 5.25 | 1.07 | 0.78 | 1.01 | 1.21 | 0.58 | 0.70 | 0.22 | 1.48 | 1.34 | 0.29 | 0.61 | 0 | 0.05 | 1.23 | 0.98 | 1.37 | 1.56 | 1.28 | 0.41 | 0.56 | 0.25 |
| 5.35 | 1.37 | 0.80 | 1.14 | 1.15 | 0.48 | 0.78 | 0.15 | 1.28 | 1.25 | 0.32 | 0.68 | 0 | 0.19 | 1.17 | 0.97 | 1.57 | 1.53 | 1.26 | 0.36 | 0.61 | 0.12 |
| 5.45 | 1.33 | 0.87 | 1.27 | 1.10 | 0.55 | 0.67 | 0.26 | 1.29 | 1.32 | 0.46 | 0.81 | 0 | 0.53 | 1.01 | 0.90 | 1.48 | 1.47 | 1.22 | 0.32 | 0.59 | 0.29 |
| 5.55 | 1.11 | 0.98 | 1.35 | 1.11 | 0.60 | 0.78 | 0.39 | 1.07 | 1.11 | 0.70 | 0.91 | 0 | 0.96 | 0.91 | 0.85 | 1.19 | 1.24 | 1.19 | 0.41 | 0.69 | 0.31 |
| 5.65 | 1.23 | 1.05 | 1.44 | 0.99 | 0.67 | 0.87 | 0.30 | 1.07 | 0.99 | 0.62 | 1.16 | 0 | 1.10 | 0.77 | 0.81 | 0.80 | 1.11 | 1.11 | 0.56 | 0.68 | 0.33 |
| 5.75 | 1.23 | 1.07 | 1.38 | 0.97 | 0.72 | 0.88 | 0.37 | 1.00 | 0.92 | 0.77 | 1.39 | 0 | 0.95 | 0.73 | 0.84 | 0.51 | 0.88 | 1.04 | 0.57 | 0.87 | 0.47 |
| 5.85 | 1.25 | 1.03 | 1.30 | 0.96 | 0.70 | 0.79 | 0.53 | 1.03 | 0.86 | 0.95 | 1.35 | 0.02 | 0.84 | 0.78 | 0.96 | 0.39 | 0.86 | 0.98 | 0.62 | 0.88 | 0.48 |
| 5.95 | 1.11 | 1.19 | 1.27 | 0.89 | 0.80 | 0.78 | 0.51 | 1.09 | 0.79 | 0.96 | 1.59 | 0.10 | 0.91 | 0.81 | 1.09 | 0.40 | 0.81 | 0.99 | 0.73 | 0.98 | 0.59 |

At 2050 K:

| r (Å) | Hg–Hg | Hg–Ag | Hg–Sb | Hg–O | Hg–K | Hg–Tl | Ag–Ag | Ag–Sb | Ag–O | Ag–K | Ag–Tl | Sb–Sb | Sb–O | Sb–K | Sb–Tl | O–O | O–K | O–Tl | K–K | K–Tl | Tl–Tl |
| --- | --- | --- | --- | --- | --- | --- | --- | --- | --- | --- | --- | --- | --- | --- | --- | --- | --- | --- | --- | --- | --- |
| 1.65 | 0 | 0 | 0 | 0 | 0 | 0 | 0 | 0 | 0 | 0 | 0 | 0 | 0.01 | 0 | 0 | 0 | 0 | 0 | 0 | 0 | 0 |
| 1.75 | 0 | 0 | 0 | 0 | 0 | 0 | 0 | 0 | 0 | 0 | 0 | 0 | 0.55 | 0 | 0 | 0 | 0 | 0 | 0 | 0 | 0 |
| 1.85 | 0 | 0 | 0 | 0.02 | 0 | 0 | 0 | 0 | 0.01 | 0 | 0 | 0 | 4.57 | 0 | 0 | 0 | 0 | 0 | 0 | 0 | 0 |
| 1.95 | 0 | 0 | 0 | 0.17 | 0 | 0 | 0 | 0 | 0.11 | 0 | 0 | 0 | 9.23 | 0 | 0 | 0 | 0 | 0.03 | 0 | 0 | 0 |
| 2.05 | 0 | 0 | 0 | 0.44 | 0 | 0 | 0 | 0 | 0.41 | 0 | 0 | 0 | 7.86 | 0 | 0 | 0 | 0.02 | 0.14 | 0 | 0 | 0 |
| 2.15 | 0 | 0 | 0 | 0.90 | 0 | 0 | 0 | 0 | 1.05 | 0 | 0 | 0 | 4.10 | 0 | 0 | 0.02 | 0.12 | 0.40 | 0 | 0 | 0 |
| 2.25 | 0.13 | 0.04 | 0 | 1.30 | 0 | 0 | 0 | 0 | 1.49 | 0 | 0 | 0 | 1.58 | 0 | 0 | 0.08 | 0.48 | 0.72 | 0 | 0 | 0 |
| 2.35 | 1.38 | 0.55 | 0 | 1.37 | 0 | 0.04 | 0 | 0 | 1.81 | 0 | 0.08 | 0 | 0.56 | 0 | 0 | 0.32 | 0.95 | 1.16 | 0 | 0 | 0 |
| 2.45 | 4.42 | 2.19 | 0 | 1.49 | 0.02 | 0.19 | 0.44 | 0 | 1.79 | 0.07 | 1.53 | 0 | 0.19 | 0 | 0 | 0.89 | 1.62 | 1.41 | 0.33 | 0 | 0 |
| 2.55 | 6.50 | 4.47 | 0 | 1.38 | 0.02 | 0.40 | 1.34 | 0 | 1.72 | 0.20 | 2.97 | 0 | 0.06 | 0 | 0 | 1.75 | 2.01 | 1.59 | 0.43 | 0.03 | 0 |
| 2.65 | 5.75 | 4.32 | 0 | 1.35 | 0.06 | 0.84 | 1.48 | 0.03 | 1.65 | 0.31 | 4.68 | 0 | 0.02 | 0 | 0 | 2.75 | 2.05 | 1.45 | 1.19 | 0.16 | 0.25 |
| 2.75 | 4.28 | 4.92 | 0.01 | 1.20 | 0.10 | 0.79 | 1.74 | 0.07 | 1.32 | 0.44 | 3.90 | 0 | 0.01 | 0 | 0 | 3.29 | 1.80 | 1.55 | 1.39 | 0.52 | 0.58 |
| 2.85 | 2.85 | 3.63 | 0.06 | 1.10 | 0.54 | 0.62 | 1.41 | 0.16 | 1.21 | 0.48 | 3.96 | 0 | 0.01 | 0 | 0.01 | 3.30 | 1.68 | 1.50 | 1.76 | 0.81 | 0.64 |
| 2.95 | 2.14 | 3.18 | 0.25 | 1.11 | 0.48 | 1.03 | 1.51 | 0.27 | 1.04 | 0.66 | 4.34 | 0 | 0.01 | 0.03 | 0.04 | 2.74 | 1.35 | 1.26 | 1.92 | 1.59 | 0.71 |
| 3.05 | 1.59 | 2.50 | 0.46 | 1.03 | 0.57 | 1.16 | 1.62 | 0.50 | 0.78 | 0.92 | 2.84 | 0 | 0.02 | 0.11 | 0.09 | 1.91 | 1.10 | 1.17 | 2.36 | 2.23 | 0.85 |
| 3.15 | 1.75 | 1.95 | 0.91 | 1.01 | 0.82 | 0.89 | 1.59 | 1.07 | 0.76 | 0.78 | 2.70 | 0 | 0.06 | 0.21 | 0.37 | 1.21 | 0.92 | 1.08 | 2.68 | 1.76 | 1.33 |
| 3.25 | 1.20 | 1.27 | 1.28 | 1.01 | 0.80 | 1.04 | 1.33 | 1.53 | 0.64 | 0.69 | 1.67 | 0.04 | 0.11 | 0.52 | 0.78 | 0.65 | 0.80 | 1.05 | 2.81 | 1.73 | 1.66 |
| 3.35 | 1.31 | 1.63 | 1.70 | 0.93 | 0.95 | 1.14 | 1.02 | 1.81 | 0.59 | 1.00 | 1.50 | 0.24 | 0.22 | 1.13 | 1.37 | 0.32 | 0.72 | 1.03 | 2.37 | 1.59 | 1.01 |
| 3.45 | 1.18 | 1.13 | 2.07 | 0.96 | 0.78 | 0.91 | 1.11 | 2.36 | 0.61 | 1.04 | 1.11 | 1.26 | 0.38 | 1.97 | 1.81 | 0.15 | 0.69 | 0.91 | 1.92 | 1.77 | 0.96 |
| 3.55 | 0.77 | 1.05 | 2.05 | 0.93 | 0.75 | 1.01 | 1.05 | 2.42 | 0.68 | 0.78 | 1.25 | 3.35 | 0.62 | 2.76 | 2.21 | 0.10 | 0.75 | 0.97 | 1.78 | 1.31 | 1.19 |
| 3.65 | 0.96 | 0.88 | 2.22 | 0.96 | 0.69 | 0.85 | 1.25 | 2.61 | 0.68 | 0.93 | 0.99 | 5.87 | 0.90 | 3.06 | 2.50 | 0.14 | 0.79 | 1.00 | 1.90 | 1.27 | 1.05 |
| 3.75 | 0.75 | 0.86 | 2.20 | 0.89 | 0.72 | 0.77 | 0.63 | 2.51 | 0.82 | 0.73 | 0.72 | 6.35 | 1.18 | 3.22 | 2.54 | 0.29 | 0.94 | 1.06 | 1.58 | 1.03 | 1.00 |
| 3.85 | 0.82 | 0.59 | 2.04 | 1.00 | 0.66 | 0.62 | 0.95 | 2.19 | 0.91 | 0.74 | 0.74 | 4.49 | 1.25 | 3.01 | 2.45 | 0.59 | 1.00 | 1.13 | 1.49 | 0.99 | 1.19 |
| 3.95 | 0.82 | 0.75 | 1.74 | 0.96 | 0.62 | 0.77 | 0.62 | 1.99 | 1.04 | 0.59 | 0.76 | 2.34 | 1.20 | 2.50 | 2.36 | 0.84 | 1.10 | 1.07 | 1.25 | 0.97 | 0.90 |
| 4.05 | 0.88 | 0.60 | 1.69 | 1.05 | 0.64 | 0.79 | 0.81 | 1.50 | 1.16 | 0.58 | 0.81 | 0.88 | 1.00 | 2.00 | 1.98 | 0.95 | 1.21 | 1.10 | 1.01 | 0.95 | 0.64 |
| 4.15 | 0.50 | 0.78 | 1.53 | 1.10 | 0.66 | 0.47 | 0.26 | 1.29 | 1.27 | 0.57 | 0.59 | 0.28 | 0.86 | 1.54 | 1.65 | 0.93 | 1.29 | 1.08 | 0.93 | 0.74 | 0.56 |
| 4.25 | 0.63 | 0.68 | 1.43 | 1.14 | 0.54 | 0.55 | 0.39 | 1.01 | 1.33 | 0.55 | 0.58 | 0.06 | 0.93 | 1.20 | 1.53 | 0.93 | 1.26 | 1.06 | 0.79 | 0.66 | 0.83 |
| 4.35 | 0.65 | 0.60 | 1.18 | 1.20 | 0.59 | 0.43 | 0.56 | 0.84 | 1.33 | 0.44 | 0.63 | 0.02 | 1.29 | 0.98 | 1.31 | 0.96 | 1.25 | 1.03 | 0.57 | 0.73 | 0.79 |
| 4.45 | 0.61 | 0.60 | 1.12 | 1.24 | 0.47 | 0.43 | 0.58 | 0.63 | 1.34 | 0.43 | 0.53 | 0 | 1.73 | 0.87 | 1.33 | 1.02 | 1.18 | 1.07 | 0.68 | 0.63 | 0.49 |
| 4.55 | 0.51 | 0.61 | 1.15 | 1.30 | 0.53 | 0.50 | 0.55 | 0.62 | 1.34 | 0.40 | 0.53 | 0 | 2.02 | 0.78 | 1.27 | 1.03 | 1.07 | 1.13 | 0.53 | 0.74 | 0.42 |
| 4.65 | 0.62 | 0.64 | 1.16 | 1.31 | 0.50 | 0.28 | 0.53 | 0.70 | 1.32 | 0.40 | 0.30 | 0 | 1.90 | 0.82 | 1.13 | 0.98 | 1.04 | 1.09 | 0.51 | 0.64 | 0.69 |
| 4.75 | 0.60 | 0.56 | 0.99 | 1.27 | 0.64 | 0.50 | 0.27 | 0.74 | 1.36 | 0.42 | 0.45 | 0 | 1.47 | 0.91 | 1.21 | 0.90 | 1.01 | 1.12 | 0.35 | 0.62 | 0.27 |
| 4.85 | 0.66 | 0.66 | 1.02 | 1.30 | 0.57 | 0.54 | 0.37 | 0.81 | 1.30 | 0.28 | 0.56 | 0 | 0.97 | 1.03 | 1.13 | 0.85 | 1.03 | 1.11 | 0.46 | 0.41 | 0.45 |
| 4.95 | 0.59 | 0.57 | 1.03 | 1.21 | 0.48 | 0.57 | 0.21 | 0.90 | 1.27 | 0.34 | 0.63 | 0 | 0.53 | 1.09 | 1.06 | 0.82 | 1.08 | 1.23 | 0.45 | 0.53 | 0.36 |
| 5.05 | 0.86 | 0.76 | 1.01 | 1.21 | 0.57 | 0.63 | 0.38 | 1.11 | 1.31 | 0.34 | 0.41 | 0 | 0.24 | 1.11 | 1.04 | 0.89 | 1.20 | 1.18 | 0.38 | 0.55 | 0.79 |
| 5.15 | 0.81 | 0.70 | 1.03 | 1.22 | 0.49 | 0.66 | 0.33 | 1.10 | 1.35 | 0.43 | 0.45 | 0 | 0.12 | 1.13 | 1.12 | 1.04 | 1.37 | 1.29 | 0.37 | 0.57 | 0.67 |
| 5.25 | 0.80 | 0.72 | 1.07 | 1.13 | 0.62 | 0.69 | 0.29 | 1.19 | 1.27 | 0.57 | 0.64 | 0 | 0.10 | 1.26 | 1.12 | 1.25 | 1.39 | 1.22 | 0.41 | 0.43 | 0.61 |
| 5.35 | 0.77 | 0.64 | 1.17 | 1.14 | 0.52 | 0.82 | 0.37 | 1.31 | 1.20 | 0.54 | 0.66 | 0 | 0.22 | 1.08 | 0.98 | 1.37 | 1.44 | 1.28 | 0.35 | 0.54 | 0.61 |
| 5.45 | 0.81 | 0.84 | 1.20 | 1.10 | 0.67 | 0.78 | 0.41 | 1.29 | 1.14 | 0.44 | 0.76 | 0 | 0.49 | 1.03 | 0.98 | 1.36 | 1.37 | 1.18 | 0.50 | 0.59 | 0.68 |
| 5.55 | 0.90 | 1.01 | 1.26 | 1.03 | 0.70 | 0.91 | 0.31 | 1.25 | 1.06 | 0.50 | 0.93 | 0 | 0.81 | 0.97 | 1.04 | 1.19 | 1.27 | 1.18 | 0.61 | 0.56 | 0.83 |
| 5.65 | 0.86 | 1.00 | 1.29 | 1.04 | 0.74 | 0.85 | 0.25 | 1.24 | 0.97 | 0.74 | 1.01 | 0 | 1.00 | 0.86 | 0.89 | 0.95 | 1.17 | 1.13 | 0.51 | 0.77 | 0.75 |
| 5.75 | 0.79 | 0.94 | 1.26 | 0.99 | 0.76 | 0.85 | 0.61 | 1.16 | 0.92 | 0.86 | 0.76 | 0.01 | 1.00 | 0.77 | 0.83 | 0.71 | 1.03 | 1.05 | 0.63 | 0.80 | 0.66 |
| 5.85 | 0.86 | 1.02 | 1.24 | 0.95 | 0.89 | 0.89 | 0.59 | 1.11 | 0.90 | 0.90 | 0.80 | 0.06 | 0.95 | 0.83 | 0.96 | 0.57 | 0.95 | 0.95 | 0.70 | 1.04 | 0.64 |
| 5.95 | 0.81 | 1.04 | 1.17 | 0.95 | 0.97 | 0.94 | 0.72 | 1.18 | 0.84 | 1.07 | 0.87 | 0.18 | 0.94 | 0.85 | 1.13 | 0.53 | 0.89 | 1.02 | 0.93 | 0.81 | 0.57 |

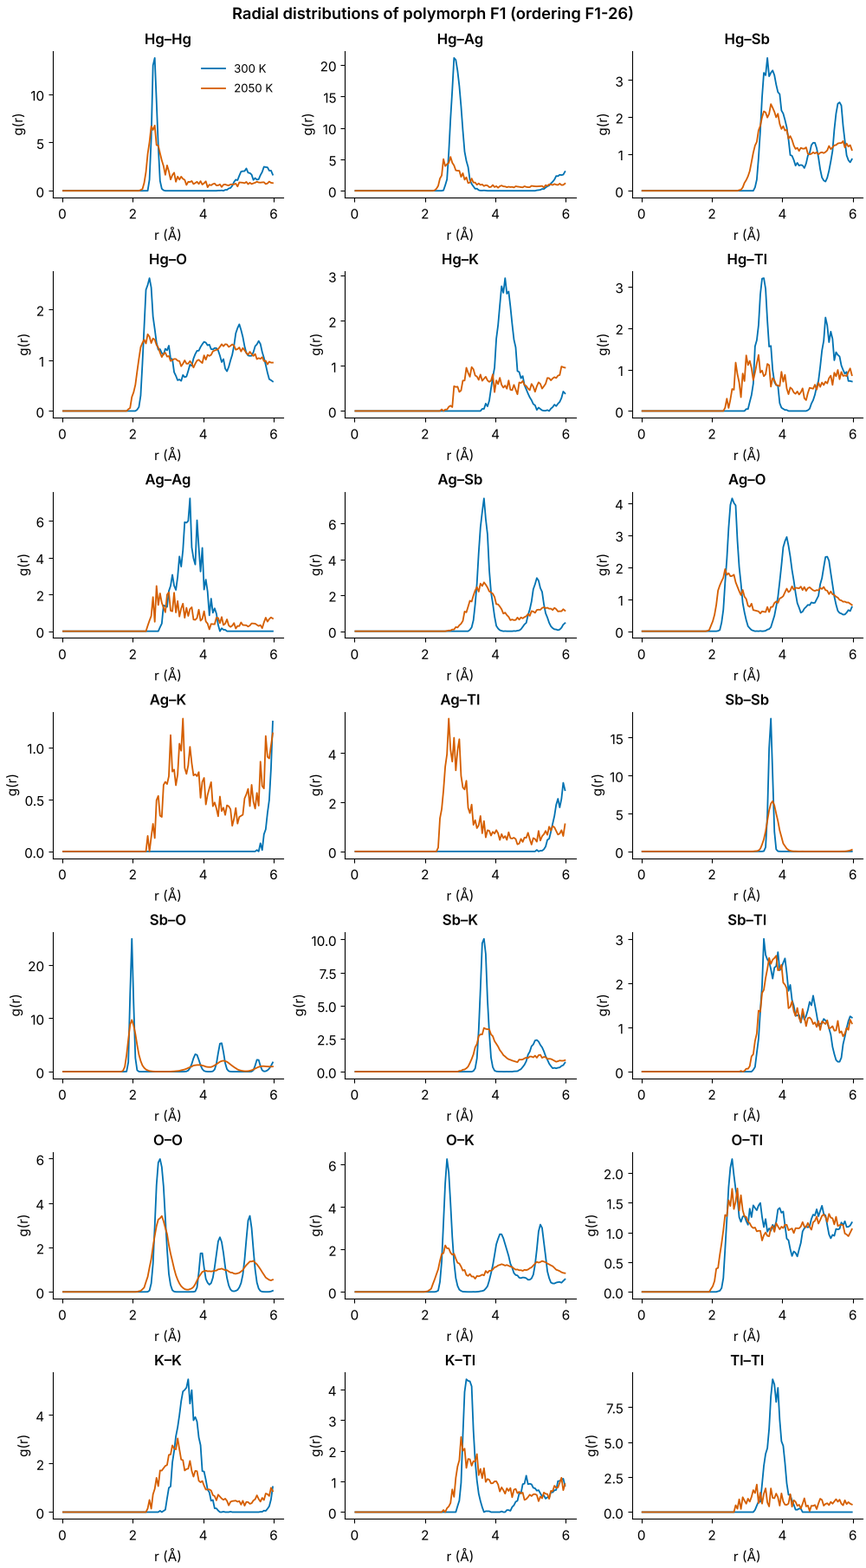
The radial distribution of each pair of elements in polymorph F1 (ordering F1-26), at 300 and 2050 K.

The number of neighbours is the integral of 4πr²ρ g(r) out to the minimum after the first peak, on the finer steps. A peak under 0.8 doesn't count, and a pair is left out unless g(r), smoothed, then falls to under 1 and under 0.6 of the peak within the range gathered.

| T (K) | Pair | Peak (Å) | Height | Minimum (Å) | Of the second round the first | Of the first round the second |
| --- | --- | --- | --- | --- | --- | --- |
| 300 | Hg–Hg | 2.62 | 13.8 | 3.05 | 1.00 | 1.00 |
| 750 | Hg–Hg | 2.62 | 10.8 | 3.30 | 1.00 | 1.00 |
| 1175 | Hg–Hg | 2.58 | 8.7 | 3.40 | 1.00 | 1.00 |
| 1600 | Hg–Hg | 2.53 | 8.3 | 4.05 | 1.42 | 1.42 |
| 2050 | Hg–Hg | 2.62 | 6.8 | 4.55 | 2.19 | 2.19 |
| 300 | Hg–Ag | 2.83 | 21.1 | 3.90 | 2.00 | 4.00 |
| 750 | Hg–Ag | 2.78 | 14.3 | 4.20 | 2.00 | 4.00 |
| 1175 | Hg–Ag | 2.73 | 12.7 | 4.50 | 2.00 | 4.00 |
| 1600 | Hg–Ag | 2.78 | 10.8 | 4.50 | 1.80 | 3.60 |
| 2050 | Hg–Ag | 2.73 | 5.4 | 4.45 | 1.05 | 2.09 |
| 300 | Hg–Sb | 3.58 | 3.6 | 4.60 | 6.82 | 2.27 |
| 750 | Hg–Sb | 3.62 | 3.4 | 5.25 | 9.18 | 3.06 |
| 1175 | Hg–Sb | 3.53 | 2.7 | 4.75 | 7.19 | 2.40 |
| 1600 | Hg–Sb | 3.68 | 2.5 | 4.75 | 6.99 | 2.33 |
| 300 | Hg–O | 2.48 | 2.6 | 3.35 | 6.11 | 0.68 |
| 750 | Hg–O | 2.48 | 2.0 | 3.45 | 6.49 | 0.72 |
| 1175 | Hg–O | 2.43 | 1.9 | 3.50 | 6.74 | 0.75 |
| 1600 | Hg–O | 2.43 | 1.6 | 3.45 | 6.38 | 0.71 |
| 300 | Hg–K | 4.28 | 2.9 | 5.45 | 2.00 | 2.00 |
| 750 | Hg–K | 4.33 | 1.9 | 5.55 | 2.02 | 2.02 |
| 1175 | Hg–K | 4.23 | 1.5 | 5.40 | 1.92 | 1.92 |
| 1600 | Hg–K | 4.03 | 1.1 | 5.15 | 1.42 | 1.42 |
| 2050 | Hg–K | 3.33 | 1.0 | 4.60 | 0.92 | 0.92 |
| 300 | Hg–Tl | 3.48 | 3.2 | 4.30 | 0.50 | 1.00 |
| 750 | Hg–Tl | 3.48 | 2.2 | 4.35 | 0.50 | 1.00 |
| 1175 | Hg–Tl | 3.38 | 1.9 | 4.40 | 0.50 | 1.00 |
| 1600 | Hg–Tl | 3.23 | 1.7 | 4.50 | 0.49 | 0.99 |
| 2050 | Hg–Tl | 2.98 | 1.3 | 4.70 | 0.58 | 1.16 |
| 300 | Ag–Ag | 3.62 | 7.2 | 4.80 | 2.00 | 2.00 |
| 1175 | Ag–Ag | 3.38 | 4.6 | 5.70 | 1.99 | 1.99 |
| 2050 | Ag–Ag | 2.68 | 2.5 | 4.20 | 0.59 | 0.59 |
| 300 | Ag–Sb | 3.68 | 7.4 | 4.40 | 6.00 | 1.00 |
| 750 | Ag–Sb | 3.68 | 4.8 | 4.45 | 6.01 | 1.00 |
| 1175 | Ag–Sb | 3.68 | 4.0 | 4.50 | 6.04 | 1.01 |
| 1600 | Ag–Sb | 3.62 | 3.0 | 4.50 | 5.95 | 0.99 |
| 2050 | Ag–Sb | 3.68 | 2.7 | 4.55 | 5.94 | 0.99 |
| 300 | Ag–O | 2.58 | 4.1 | 3.35 | 6.00 | 0.33 |
| 750 | Ag–O | 2.58 | 2.8 | 3.40 | 6.03 | 0.33 |
| 1175 | Ag–O | 2.62 | 2.4 | 3.40 | 6.03 | 0.33 |
| 1600 | Ag–O | 2.53 | 2.2 | 3.50 | 6.27 | 0.35 |
| 2050 | Ag–O | 2.38 | 1.9 | 3.40 | 5.89 | 0.33 |
| 2050 | Ag–K | 3.43 | 1.3 | 4.90 | 1.11 | 0.56 |
| 2050 | Ag–Tl | 2.68 | 5.4 | 4.70 | 1.13 | 1.13 |
| 300 | Sb–Sb | 3.68 | 17.5 | 4.10 | 6.00 | 6.00 |
| 750 | Sb–Sb | 3.68 | 11.8 | 4.20 | 6.00 | 6.00 |
| 1175 | Sb–Sb | 3.68 | 9.4 | 4.35 | 6.00 | 6.00 |
| 1600 | Sb–Sb | 3.73 | 7.8 | 4.45 | 6.00 | 6.00 |
| 2050 | Sb–Sb | 3.73 | 6.6 | 4.75 | 6.00 | 6.00 |
| 300 | Sb–O | 1.98 | 24.9 | 2.35 | 6.00 | 2.00 |
| 750 | Sb–O | 1.98 | 16.3 | 2.60 | 6.00 | 2.00 |
| 1175 | Sb–O | 1.98 | 13.2 | 2.75 | 6.00 | 2.00 |
| 1600 | Sb–O | 1.98 | 11.3 | 2.80 | 6.00 | 2.00 |
| 2050 | Sb–O | 1.98 | 9.7 | 2.85 | 6.00 | 2.00 |
| 300 | Sb–K | 3.68 | 10.1 | 4.30 | 2.00 | 6.00 |
| 750 | Sb–K | 3.68 | 6.5 | 4.35 | 2.00 | 6.01 |
| 1175 | Sb–K | 3.68 | 5.0 | 4.45 | 2.04 | 6.13 |
| 1600 | Sb–K | 3.68 | 3.9 | 4.50 | 2.09 | 6.26 |
| 2050 | Sb–K | 3.68 | 3.3 | 4.60 | 2.17 | 6.52 |
| 750 | Sb–Tl | 3.88 | 2.6 | 5.60 | 1.99 | 11.93 |
| 1175 | Sb–Tl | 3.78 | 2.9 | 5.65 | 1.99 | 11.92 |
| 1600 | Sb–Tl | 3.62 | 2.8 | 5.70 | 2.00 | 11.99 |
| 2050 | Sb–Tl | 3.83 | 2.6 | 5.75 | 2.01 | 12.07 |
| 300 | O–O | 2.78 | 6.0 | 3.40 | 8.00 | 8.00 |
| 750 | O–O | 2.78 | 5.1 | 3.50 | 8.00 | 8.00 |
| 1175 | O–O | 2.78 | 4.3 | 3.55 | 8.01 | 8.01 |
| 1600 | O–O | 2.78 | 3.8 | 3.55 | 8.02 | 8.02 |
| 2050 | O–O | 2.83 | 3.4 | 3.60 | 8.04 | 8.04 |
| 300 | O–K | 2.62 | 6.3 | 3.30 | 0.67 | 6.00 |
| 750 | O–K | 2.62 | 3.8 | 3.35 | 0.67 | 6.01 |
| 1175 | O–K | 2.62 | 2.9 | 3.35 | 0.67 | 6.02 |
| 1600 | O–K | 2.62 | 2.3 | 3.35 | 0.67 | 6.00 |
| 2050 | O–K | 2.58 | 2.2 | 3.45 | 0.71 | 6.35 |
| 300 | O–Tl | 2.58 | 2.2 | 4.40 | 0.85 | 15.37 |
| 750 | O–Tl | 2.73 | 1.6 | 4.40 | 0.85 | 15.32 |
| 1175 | O–Tl | 2.73 | 1.7 | 4.45 | 0.87 | 15.66 |
| 1600 | O–Tl | 2.73 | 1.9 | 3.50 | 0.38 | 6.85 |
| 300 | K–K | 3.58 | 5.5 | 4.95 | 3.00 | 3.00 |
| 750 | K–K | 3.68 | 4.1 | 5.10 | 3.00 | 3.00 |
| 1175 | K–K | 3.23 | 3.7 | 5.30 | 2.92 | 2.92 |
| 1600 | K–K | 3.03 | 2.6 | 5.45 | 2.62 | 2.62 |
| 2050 | K–K | 3.28 | 3.0 | 5.20 | 2.48 | 2.48 |
| 300 | K–Tl | 3.18 | 4.3 | 4.00 | 0.50 | 1.00 |
| 750 | K–Tl | 3.18 | 3.1 | 4.05 | 0.50 | 1.00 |
| 1175 | K–Tl | 3.12 | 2.9 | 4.70 | 0.73 | 1.47 |
| 1600 | K–Tl | 3.18 | 3.1 | 5.20 | 1.26 | 2.52 |
| 2050 | K–Tl | 3.03 | 2.5 | 5.25 | 1.04 | 2.08 |
| 300 | Tl–Tl | 3.73 | 9.5 | 4.70 | 2.00 | 2.00 |
| 750 | Tl–Tl | 3.73 | 6.9 | 5.50 | 2.00 | 2.00 |
| 1600 | Tl–Tl | 3.33 | 3.3 | 5.35 | 1.12 | 1.12 |
| 2050 | Tl–Tl | 3.28 | 2.0 | 4.80 | 0.69 | 0.69 |

#### Vibrational spectra

Each element's spectrum is the power of the Fourier transform of its velocities, in overlapping windows of 4 ps, with the frequencies corrected for the time step. For comparison the 1440 harmonic modes of the same box were found at 0 K by finite displacements, up to 25.8 THz, and none is imaginary beyond 0.3i THz. The difference between the two is from expansion and anharmonic motion.

The spectrum of Hg in 1/THz, smoothed by a Gaussian of σ = 0.30 THz, up to 29.2 THz and without the empty rows:

| THz | Harmonic | 300 K | 750 K | 1175 K | 1600 K | 2050 K |
| --- | --- | --- | --- | --- | --- | --- |
| 0.25 | 0.074 | 0.097 | 0.093 | 0.099 | 0.136 | 0.194 |
| 0.75 | 0.319 | 0.347 | 0.370 | 0.363 | 0.368 | 0.374 |
| 1.25 | 0.451 | 0.434 | 0.456 | 0.446 | 0.409 | 0.389 |
| 1.75 | 0.452 | 0.378 | 0.350 | 0.314 | 0.279 | 0.265 |
| 2.25 | 0.161 | 0.174 | 0.168 | 0.162 | 0.164 | 0.152 |
| 2.75 | 0.100 | 0.103 | 0.095 | 0.100 | 0.101 | 0.097 |
| 3.25 | 0.060 | 0.073 | 0.071 | 0.076 | 0.078 | 0.075 |
| 3.75 | 0.018 | 0.042 | 0.056 | 0.065 | 0.070 | 0.066 |
| 4.25 | 0.048 | 0.065 | 0.075 | 0.076 | 0.080 | 0.065 |
| 4.75 | 0.156 | 0.115 | 0.097 | 0.091 | 0.081 | 0.065 |
| 5.25 | 0.095 | 0.084 | 0.065 | 0.071 | 0.064 | 0.059 |
| 5.75 | 0.025 | 0.036 | 0.035 | 0.044 | 0.046 | 0.046 |
| 6.25 | 0.010 | 0.016 | 0.020 | 0.027 | 0.032 | 0.033 |
| 6.75 | 0.006 | 0.008 | 0.011 | 0.016 | 0.020 | 0.022 |
| 7.25 | 0.003 | 0.005 | 0.007 | 0.010 | 0.011 | 0.013 |
| 7.75 | 0.002 | 0.003 | 0.005 | 0.007 | 0.008 | 0.009 |
| 8.25 | 0.002 | 0.003 | 0.004 | 0.005 | 0.006 | 0.006 |
| 8.75 | 0.002 | 0.002 | 0.003 | 0.004 | 0.004 | 0.004 |
| 9.25 | 0.001 | 0.002 | 0.002 | 0.003 | 0.003 | 0.003 |
| 9.75 | 0.001 | 0.001 | 0.002 | 0.002 | 0.003 | 0.003 |
| 10.25 | 0.001 | 0.001 | 0.001 | 0.002 | 0.002 | 0.002 |
| 10.75 | 0.000 | 0.001 | 0.001 | 0.001 | 0.002 | 0.002 |
| 11.25 | 0.000 | 0.000 | 0.001 | 0.001 | 0.001 | 0.001 |
| 11.75 | 0.000 | 0.000 | 0.001 | 0.001 | 0.001 | 0.001 |
| 12.25 | 0.000 | 0.000 | 0.001 | 0.001 | 0.001 | 0.001 |
| 12.75 | 0.000 | 0.000 | 0.001 | 0.001 | 0.001 | 0.001 |
| 13.25 | 0.000 | 0.000 | 0.001 | 0.001 | 0.001 | 0.001 |
| 13.75 | 0.000 | 0.000 | 0.000 | 0.001 | 0.001 | 0.001 |
| 14.25 | 0.000 | 0.000 | 0.001 | 0.001 | 0.001 | 0.001 |
| 14.75 | 0.000 | 0.000 | 0.001 | 0.001 | 0.001 | 0.001 |
| 15.25 | 0.001 | 0.001 | 0.001 | 0.001 | 0.001 | 0.001 |
| 15.75 | 0.000 | 0.000 | 0.000 | 0.001 | 0.001 | 0.001 |
| 16.25 | 0.000 | 0.000 | 0.000 | 0.000 | 0.001 | 0.001 |

The spectrum of Ag in 1/THz, smoothed by a Gaussian of σ = 0.30 THz, up to 29.2 THz and without the empty rows:

| THz | Harmonic | 300 K | 750 K | 1175 K | 1600 K | 2050 K |
| --- | --- | --- | --- | --- | --- | --- |
| 0.25 | 0.066 | 0.057 | 0.051 | 0.050 | 0.063 | 0.092 |
| 0.75 | 0.199 | 0.155 | 0.169 | 0.151 | 0.154 | 0.174 |
| 1.25 | 0.198 | 0.170 | 0.203 | 0.198 | 0.229 | 0.251 |
| 1.75 | 0.327 | 0.300 | 0.281 | 0.274 | 0.301 | 0.315 |
| 2.25 | 0.246 | 0.317 | 0.310 | 0.295 | 0.293 | 0.293 |
| 2.75 | 0.495 | 0.396 | 0.315 | 0.291 | 0.247 | 0.223 |
| 3.25 | 0.312 | 0.314 | 0.260 | 0.246 | 0.196 | 0.161 |
| 3.75 | 0.048 | 0.110 | 0.136 | 0.143 | 0.133 | 0.107 |
| 4.25 | 0.024 | 0.052 | 0.078 | 0.092 | 0.094 | 0.076 |
| 4.75 | 0.031 | 0.045 | 0.064 | 0.072 | 0.070 | 0.062 |
| 5.25 | 0.017 | 0.030 | 0.041 | 0.055 | 0.050 | 0.050 |
| 5.75 | 0.008 | 0.016 | 0.025 | 0.039 | 0.038 | 0.040 |
| 6.25 | 0.007 | 0.010 | 0.017 | 0.025 | 0.030 | 0.031 |
| 6.75 | 0.005 | 0.007 | 0.013 | 0.016 | 0.023 | 0.022 |
| 7.25 | 0.003 | 0.004 | 0.009 | 0.012 | 0.016 | 0.017 |
| 7.75 | 0.001 | 0.003 | 0.006 | 0.008 | 0.011 | 0.013 |
| 8.25 | 0.001 | 0.002 | 0.004 | 0.006 | 0.008 | 0.009 |
| 8.75 | 0.001 | 0.001 | 0.003 | 0.004 | 0.006 | 0.006 |
| 9.25 | 0.001 | 0.001 | 0.002 | 0.003 | 0.005 | 0.005 |
| 9.75 | 0.000 | 0.001 | 0.002 | 0.002 | 0.003 | 0.004 |
| 10.25 | 0.000 | 0.001 | 0.001 | 0.002 | 0.003 | 0.003 |
| 10.75 | 0.000 | 0.000 | 0.001 | 0.001 | 0.002 | 0.003 |
| 11.25 | 0.000 | 0.000 | 0.001 | 0.001 | 0.002 | 0.002 |
| 11.75 | 0.000 | 0.000 | 0.001 | 0.001 | 0.001 | 0.002 |
| 12.25 | 0.000 | 0.000 | 0.001 | 0.001 | 0.001 | 0.002 |
| 12.75 | 0.000 | 0.000 | 0.001 | 0.001 | 0.001 | 0.002 |
| 13.25 | 0.000 | 0.000 | 0.000 | 0.001 | 0.001 | 0.001 |
| 13.75 | 0.000 | 0.000 | 0.000 | 0.001 | 0.001 | 0.001 |
| 14.25 | 0.000 | 0.000 | 0.000 | 0.001 | 0.001 | 0.001 |
| 14.75 | 0.000 | 0.000 | 0.000 | 0.001 | 0.001 | 0.001 |
| 15.25 | 0.000 | 0.000 | 0.000 | 0.001 | 0.001 | 0.001 |
| 15.75 | 0.000 | 0.000 | 0.000 | 0.000 | 0.001 | 0.001 |
| 16.25 | 0.000 | 0.000 | 0.000 | 0.000 | 0.000 | 0.001 |

The spectrum of Sb in 1/THz, smoothed by a Gaussian of σ = 0.30 THz, up to 29.2 THz and without the empty rows:

| THz | Harmonic | 300 K | 750 K | 1175 K | 1600 K | 2050 K |
| --- | --- | --- | --- | --- | --- | --- |
| 0.25 | 0.005 | 0.001 | 0.001 | 0.001 | 0.002 | 0.002 |
| 0.75 | 0.005 | 0.005 | 0.006 | 0.006 | 0.008 | 0.009 |
| 1.25 | 0.015 | 0.015 | 0.016 | 0.019 | 0.023 | 0.027 |
| 1.75 | 0.032 | 0.038 | 0.038 | 0.043 | 0.045 | 0.055 |
| 2.25 | 0.056 | 0.065 | 0.062 | 0.068 | 0.068 | 0.081 |
| 2.75 | 0.069 | 0.078 | 0.073 | 0.080 | 0.080 | 0.093 |
| 3.25 | 0.079 | 0.087 | 0.086 | 0.093 | 0.094 | 0.108 |
| 3.75 | 0.095 | 0.096 | 0.100 | 0.109 | 0.115 | 0.131 |
| 4.25 | 0.121 | 0.116 | 0.124 | 0.130 | 0.139 | 0.148 |
| 4.75 | 0.138 | 0.141 | 0.144 | 0.148 | 0.154 | 0.156 |
| 5.25 | 0.143 | 0.148 | 0.147 | 0.151 | 0.150 | 0.149 |
| 5.75 | 0.137 | 0.142 | 0.142 | 0.145 | 0.143 | 0.137 |
| 6.25 | 0.140 | 0.137 | 0.142 | 0.134 | 0.135 | 0.121 |
| 6.75 | 0.127 | 0.118 | 0.119 | 0.108 | 0.108 | 0.102 |
| 7.25 | 0.090 | 0.086 | 0.087 | 0.086 | 0.088 | 0.088 |
| 7.75 | 0.064 | 0.069 | 0.075 | 0.081 | 0.080 | 0.081 |
| 8.25 | 0.064 | 0.073 | 0.078 | 0.079 | 0.077 | 0.071 |
| 8.75 | 0.079 | 0.076 | 0.074 | 0.072 | 0.068 | 0.056 |
| 9.25 | 0.080 | 0.073 | 0.069 | 0.060 | 0.054 | 0.046 |
| 9.75 | 0.070 | 0.061 | 0.055 | 0.047 | 0.043 | 0.040 |
| 10.25 | 0.052 | 0.045 | 0.039 | 0.035 | 0.036 | 0.035 |
| 10.75 | 0.018 | 0.021 | 0.025 | 0.029 | 0.032 | 0.032 |
| 11.25 | 0.010 | 0.017 | 0.026 | 0.030 | 0.031 | 0.029 |
| 11.75 | 0.023 | 0.027 | 0.033 | 0.033 | 0.030 | 0.026 |
| 12.25 | 0.036 | 0.035 | 0.036 | 0.032 | 0.028 | 0.023 |
| 12.75 | 0.045 | 0.040 | 0.035 | 0.027 | 0.024 | 0.019 |
| 13.25 | 0.044 | 0.034 | 0.027 | 0.022 | 0.020 | 0.017 |
| 13.75 | 0.028 | 0.024 | 0.020 | 0.018 | 0.017 | 0.013 |
| 14.25 | 0.019 | 0.020 | 0.019 | 0.015 | 0.013 | 0.010 |
| 14.75 | 0.021 | 0.020 | 0.015 | 0.011 | 0.009 | 0.007 |
| 15.25 | 0.018 | 0.014 | 0.008 | 0.007 | 0.006 | 0.006 |
| 15.75 | 0.005 | 0.005 | 0.004 | 0.004 | 0.004 | 0.005 |
| 16.25 | 0.000 | 0.002 | 0.002 | 0.003 | 0.004 | 0.004 |
| 16.75 | 0.000 | 0.001 | 0.002 | 0.003 | 0.004 | 0.004 |
| 17.25 | 0.000 | 0.001 | 0.002 | 0.003 | 0.004 | 0.004 |
| 17.75 | 0.000 | 0.001 | 0.002 | 0.003 | 0.004 | 0.004 |
| 18.25 | 0.001 | 0.002 | 0.003 | 0.003 | 0.004 | 0.004 |
| 18.75 | 0.003 | 0.003 | 0.004 | 0.004 | 0.004 | 0.004 |
| 19.25 | 0.004 | 0.004 | 0.004 | 0.004 | 0.004 | 0.004 |
| 19.75 | 0.004 | 0.004 | 0.004 | 0.005 | 0.004 | 0.004 |
| 20.25 | 0.004 | 0.004 | 0.005 | 0.005 | 0.004 | 0.004 |
| 20.75 | 0.005 | 0.005 | 0.005 | 0.005 | 0.004 | 0.004 |
| 21.25 | 0.004 | 0.005 | 0.005 | 0.005 | 0.004 | 0.004 |
| 21.75 | 0.005 | 0.006 | 0.005 | 0.004 | 0.004 | 0.003 |
| 22.25 | 0.007 | 0.006 | 0.004 | 0.004 | 0.004 | 0.003 |
| 22.75 | 0.007 | 0.004 | 0.004 | 0.004 | 0.004 | 0.003 |
| 23.25 | 0.003 | 0.004 | 0.004 | 0.004 | 0.003 | 0.002 |
| 23.75 | 0.004 | 0.004 | 0.004 | 0.003 | 0.003 | 0.002 |
| 24.25 | 0.004 | 0.004 | 0.004 | 0.003 | 0.002 | 0.002 |
| 24.75 | 0.004 | 0.005 | 0.003 | 0.002 | 0.002 | 0.001 |
| 25.25 | 0.006 | 0.003 | 0.002 | 0.001 | 0.001 | 0.001 |
| 25.75 | 0.004 | 0.001 | 0.001 | 0.001 | 0.001 | 0.001 |
| 26.25 | 0.000 | 0.001 | 0.001 | 0.001 | 0.001 | 0.001 |
| 26.75 | 0.000 | 0.000 | 0.001 | 0.001 | 0.001 | 0.001 |
| 27.25 | 0.000 | 0.000 | 0.001 | 0.001 | 0.001 | 0.001 |
| 27.75 | 0.000 | 0.000 | 0.000 | 0.001 | 0.001 | 0.001 |
| 28.25 | 0.000 | 0.000 | 0.000 | 0.000 | 0.001 | 0.001 |
| 28.75 | 0.000 | 0.000 | 0.000 | 0.000 | 0.000 | 0.001 |

The spectrum of O in 1/THz, smoothed by a Gaussian of σ = 0.30 THz, up to 29.2 THz and without the empty rows:

| THz | Harmonic | 300 K | 750 K | 1175 K | 1600 K | 2050 K |
| --- | --- | --- | --- | --- | --- | --- |
| 0.25 | 0.001 | 0.000 | 0.000 | 0.000 | 0.000 | 0.000 |
| 0.75 | 0.001 | 0.001 | 0.001 | 0.001 | 0.001 | 0.002 |
| 1.25 | 0.003 | 0.003 | 0.003 | 0.003 | 0.004 | 0.005 |
| 1.75 | 0.006 | 0.007 | 0.007 | 0.008 | 0.008 | 0.010 |
| 2.25 | 0.011 | 0.012 | 0.012 | 0.013 | 0.012 | 0.015 |
| 2.75 | 0.014 | 0.015 | 0.014 | 0.016 | 0.016 | 0.018 |
| 3.25 | 0.018 | 0.019 | 0.018 | 0.020 | 0.020 | 0.022 |
| 3.75 | 0.022 | 0.021 | 0.021 | 0.024 | 0.024 | 0.027 |
| 4.25 | 0.027 | 0.025 | 0.025 | 0.028 | 0.030 | 0.033 |
| 4.75 | 0.033 | 0.034 | 0.034 | 0.036 | 0.039 | 0.043 |
| 5.25 | 0.038 | 0.041 | 0.042 | 0.045 | 0.047 | 0.051 |
| 5.75 | 0.046 | 0.049 | 0.050 | 0.052 | 0.053 | 0.055 |
| 6.25 | 0.054 | 0.054 | 0.053 | 0.054 | 0.055 | 0.057 |
| 6.75 | 0.049 | 0.048 | 0.050 | 0.052 | 0.054 | 0.061 |
| 7.25 | 0.047 | 0.048 | 0.053 | 0.057 | 0.061 | 0.067 |
| 7.75 | 0.061 | 0.066 | 0.068 | 0.071 | 0.070 | 0.070 |
| 8.25 | 0.078 | 0.083 | 0.077 | 0.075 | 0.069 | 0.065 |
| 8.75 | 0.083 | 0.080 | 0.068 | 0.064 | 0.060 | 0.057 |
| 9.25 | 0.066 | 0.060 | 0.054 | 0.051 | 0.052 | 0.052 |
| 9.75 | 0.045 | 0.047 | 0.047 | 0.047 | 0.049 | 0.053 |
| 10.25 | 0.043 | 0.044 | 0.043 | 0.045 | 0.051 | 0.060 |
| 10.75 | 0.026 | 0.030 | 0.040 | 0.049 | 0.059 | 0.068 |
| 11.25 | 0.024 | 0.036 | 0.052 | 0.064 | 0.072 | 0.074 |
| 11.75 | 0.054 | 0.062 | 0.074 | 0.079 | 0.077 | 0.075 |
| 12.25 | 0.087 | 0.085 | 0.085 | 0.083 | 0.074 | 0.068 |
| 12.75 | 0.103 | 0.095 | 0.084 | 0.071 | 0.064 | 0.060 |
| 13.25 | 0.090 | 0.075 | 0.060 | 0.055 | 0.054 | 0.055 |
| 13.75 | 0.043 | 0.042 | 0.043 | 0.046 | 0.050 | 0.051 |
| 14.25 | 0.028 | 0.038 | 0.047 | 0.047 | 0.051 | 0.049 |
| 14.75 | 0.052 | 0.056 | 0.055 | 0.048 | 0.048 | 0.044 |
| 15.25 | 0.071 | 0.054 | 0.045 | 0.041 | 0.040 | 0.039 |
| 15.75 | 0.031 | 0.029 | 0.028 | 0.031 | 0.033 | 0.035 |
| 16.25 | 0.003 | 0.010 | 0.018 | 0.026 | 0.031 | 0.034 |
| 16.75 | 0.000 | 0.007 | 0.019 | 0.027 | 0.031 | 0.034 |
| 17.25 | 0.001 | 0.013 | 0.024 | 0.029 | 0.033 | 0.035 |
| 17.75 | 0.014 | 0.023 | 0.031 | 0.031 | 0.035 | 0.036 |
| 18.25 | 0.030 | 0.034 | 0.036 | 0.035 | 0.037 | 0.036 |
| 18.75 | 0.042 | 0.040 | 0.039 | 0.038 | 0.037 | 0.034 |
| 19.25 | 0.044 | 0.042 | 0.041 | 0.041 | 0.038 | 0.034 |
| 19.75 | 0.040 | 0.042 | 0.042 | 0.041 | 0.036 | 0.033 |
| 20.25 | 0.044 | 0.043 | 0.040 | 0.038 | 0.035 | 0.031 |
| 20.75 | 0.043 | 0.042 | 0.039 | 0.036 | 0.031 | 0.029 |
| 21.25 | 0.040 | 0.040 | 0.039 | 0.032 | 0.029 | 0.028 |
| 21.75 | 0.039 | 0.044 | 0.034 | 0.029 | 0.029 | 0.027 |
| 22.25 | 0.048 | 0.040 | 0.027 | 0.029 | 0.030 | 0.025 |
| 22.75 | 0.042 | 0.025 | 0.026 | 0.030 | 0.029 | 0.022 |
| 23.25 | 0.019 | 0.021 | 0.030 | 0.032 | 0.026 | 0.019 |
| 23.75 | 0.020 | 0.026 | 0.037 | 0.030 | 0.022 | 0.015 |
| 24.25 | 0.026 | 0.039 | 0.037 | 0.022 | 0.016 | 0.012 |
| 24.75 | 0.047 | 0.048 | 0.026 | 0.016 | 0.012 | 0.010 |
| 25.25 | 0.063 | 0.033 | 0.015 | 0.011 | 0.009 | 0.008 |
| 25.75 | 0.037 | 0.013 | 0.009 | 0.008 | 0.008 | 0.007 |
| 26.25 | 0.004 | 0.005 | 0.006 | 0.006 | 0.006 | 0.006 |
| 26.75 | 0.000 | 0.003 | 0.004 | 0.005 | 0.005 | 0.005 |
| 27.25 | 0.000 | 0.002 | 0.004 | 0.004 | 0.004 | 0.004 |
| 27.75 | 0.000 | 0.002 | 0.003 | 0.003 | 0.004 | 0.004 |
| 28.25 | 0.000 | 0.001 | 0.002 | 0.003 | 0.003 | 0.003 |
| 28.75 | 0.000 | 0.001 | 0.002 | 0.003 | 0.003 | 0.003 |
| 29.25 | 0.000 | 0.001 | 0.002 | 0.002 | 0.003 | 0.003 |

The spectrum of K in 1/THz, smoothed by a Gaussian of σ = 0.30 THz, up to 29.2 THz and without the empty rows:

| THz | Harmonic | 300 K | 750 K | 1175 K | 1600 K | 2050 K |
| --- | --- | --- | --- | --- | --- | --- |
| 0.25 | 0.011 | 0.026 | 0.018 | 0.027 | 0.034 | 0.038 |
| 0.75 | 0.069 | 0.068 | 0.074 | 0.065 | 0.061 | 0.060 |
| 1.25 | 0.101 | 0.080 | 0.088 | 0.079 | 0.080 | 0.080 |
| 1.75 | 0.085 | 0.086 | 0.079 | 0.083 | 0.100 | 0.107 |
| 2.25 | 0.098 | 0.104 | 0.091 | 0.102 | 0.123 | 0.136 |
| 2.75 | 0.062 | 0.080 | 0.084 | 0.126 | 0.147 | 0.157 |
| 3.25 | 0.109 | 0.126 | 0.125 | 0.166 | 0.172 | 0.182 |
| 3.75 | 0.199 | 0.177 | 0.188 | 0.195 | 0.188 | 0.196 |
| 4.25 | 0.149 | 0.151 | 0.192 | 0.187 | 0.191 | 0.186 |
| 4.75 | 0.151 | 0.158 | 0.188 | 0.177 | 0.182 | 0.168 |
| 5.25 | 0.200 | 0.195 | 0.196 | 0.172 | 0.164 | 0.146 |
| 5.75 | 0.215 | 0.198 | 0.169 | 0.157 | 0.136 | 0.124 |
| 6.25 | 0.156 | 0.150 | 0.136 | 0.126 | 0.104 | 0.102 |
| 6.75 | 0.133 | 0.128 | 0.118 | 0.097 | 0.085 | 0.080 |
| 7.25 | 0.102 | 0.096 | 0.082 | 0.065 | 0.060 | 0.053 |
| 7.75 | 0.056 | 0.058 | 0.050 | 0.046 | 0.041 | 0.039 |
| 8.25 | 0.037 | 0.041 | 0.036 | 0.033 | 0.030 | 0.030 |
| 8.75 | 0.026 | 0.026 | 0.023 | 0.022 | 0.021 | 0.020 |
| 9.25 | 0.014 | 0.014 | 0.014 | 0.014 | 0.013 | 0.015 |
| 9.75 | 0.004 | 0.006 | 0.008 | 0.009 | 0.009 | 0.011 |
| 10.25 | 0.003 | 0.004 | 0.005 | 0.006 | 0.007 | 0.008 |
| 10.75 | 0.001 | 0.002 | 0.004 | 0.005 | 0.005 | 0.007 |
| 11.25 | 0.001 | 0.002 | 0.003 | 0.004 | 0.005 | 0.006 |
| 11.75 | 0.001 | 0.002 | 0.003 | 0.004 | 0.004 | 0.005 |
| 12.25 | 0.002 | 0.002 | 0.003 | 0.004 | 0.004 | 0.005 |
| 12.75 | 0.003 | 0.003 | 0.004 | 0.004 | 0.004 | 0.004 |
| 13.25 | 0.003 | 0.003 | 0.003 | 0.003 | 0.003 | 0.003 |
| 13.75 | 0.001 | 0.001 | 0.002 | 0.002 | 0.003 | 0.003 |
| 14.25 | 0.000 | 0.001 | 0.002 | 0.002 | 0.002 | 0.002 |
| 14.75 | 0.001 | 0.002 | 0.002 | 0.002 | 0.002 | 0.002 |
| 15.25 | 0.002 | 0.002 | 0.002 | 0.002 | 0.002 | 0.002 |
| 15.75 | 0.001 | 0.001 | 0.001 | 0.001 | 0.001 | 0.002 |
| 16.25 | 0.000 | 0.000 | 0.001 | 0.001 | 0.001 | 0.001 |
| 16.75 | 0.000 | 0.000 | 0.001 | 0.001 | 0.001 | 0.001 |
| 17.25 | 0.000 | 0.000 | 0.000 | 0.001 | 0.001 | 0.001 |
| 17.75 | 0.000 | 0.000 | 0.000 | 0.001 | 0.001 | 0.001 |
| 18.25 | 0.000 | 0.000 | 0.000 | 0.000 | 0.001 | 0.001 |
| 18.75 | 0.000 | 0.000 | 0.000 | 0.000 | 0.000 | 0.001 |
| 19.25 | 0.000 | 0.000 | 0.000 | 0.000 | 0.000 | 0.001 |

The spectrum of Tl in 1/THz, smoothed by a Gaussian of σ = 0.30 THz, up to 29.2 THz and without the empty rows:

| THz | Harmonic | 300 K | 750 K | 1175 K | 1600 K | 2050 K |
| --- | --- | --- | --- | --- | --- | --- |
| 0.25 | 0.136 | 0.155 | 0.153 | 0.152 | 0.194 | 0.186 |
| 0.75 | 0.425 | 0.419 | 0.417 | 0.381 | 0.367 | 0.360 |
| 1.25 | 0.535 | 0.551 | 0.590 | 0.554 | 0.476 | 0.451 |
| 1.75 | 0.458 | 0.406 | 0.401 | 0.397 | 0.393 | 0.363 |
| 2.25 | 0.180 | 0.192 | 0.168 | 0.188 | 0.205 | 0.207 |
| 2.75 | 0.063 | 0.069 | 0.070 | 0.093 | 0.101 | 0.114 |
| 3.25 | 0.046 | 0.047 | 0.047 | 0.060 | 0.062 | 0.073 |
| 3.75 | 0.072 | 0.052 | 0.041 | 0.043 | 0.040 | 0.049 |
| 4.25 | 0.024 | 0.025 | 0.024 | 0.027 | 0.029 | 0.036 |
| 4.75 | 0.011 | 0.013 | 0.015 | 0.018 | 0.022 | 0.027 |
| 5.25 | 0.010 | 0.011 | 0.011 | 0.013 | 0.016 | 0.022 |
| 5.75 | 0.007 | 0.008 | 0.008 | 0.010 | 0.012 | 0.016 |
| 6.25 | 0.005 | 0.005 | 0.005 | 0.007 | 0.009 | 0.012 |
| 6.75 | 0.003 | 0.003 | 0.004 | 0.005 | 0.006 | 0.008 |
| 7.25 | 0.002 | 0.002 | 0.003 | 0.004 | 0.004 | 0.006 |
| 7.75 | 0.002 | 0.002 | 0.002 | 0.003 | 0.003 | 0.004 |
| 8.25 | 0.002 | 0.002 | 0.002 | 0.002 | 0.002 | 0.003 |
| 8.75 | 0.001 | 0.001 | 0.001 | 0.002 | 0.002 | 0.003 |
| 9.25 | 0.001 | 0.001 | 0.001 | 0.001 | 0.001 | 0.002 |
| 9.75 | 0.001 | 0.001 | 0.001 | 0.001 | 0.001 | 0.002 |
| 10.25 | 0.001 | 0.001 | 0.001 | 0.001 | 0.001 | 0.001 |
| 10.75 | 0.000 | 0.000 | 0.000 | 0.001 | 0.001 | 0.001 |
| 11.25 | 0.000 | 0.000 | 0.000 | 0.001 | 0.001 | 0.001 |
| 11.75 | 0.000 | 0.000 | 0.000 | 0.000 | 0.001 | 0.001 |
| 12.25 | 0.000 | 0.000 | 0.000 | 0.000 | 0.001 | 0.001 |
| 12.75 | 0.000 | 0.000 | 0.000 | 0.000 | 0.001 | 0.001 |
| 13.25 | 0.000 | 0.000 | 0.000 | 0.000 | 0.000 | 0.001 |
| 13.75 | 0.000 | 0.000 | 0.000 | 0.000 | 0.000 | 0.001 |
| 15.25 | 0.001 | 0.000 | 0.000 | 0.000 | 0.000 | 0.000 |

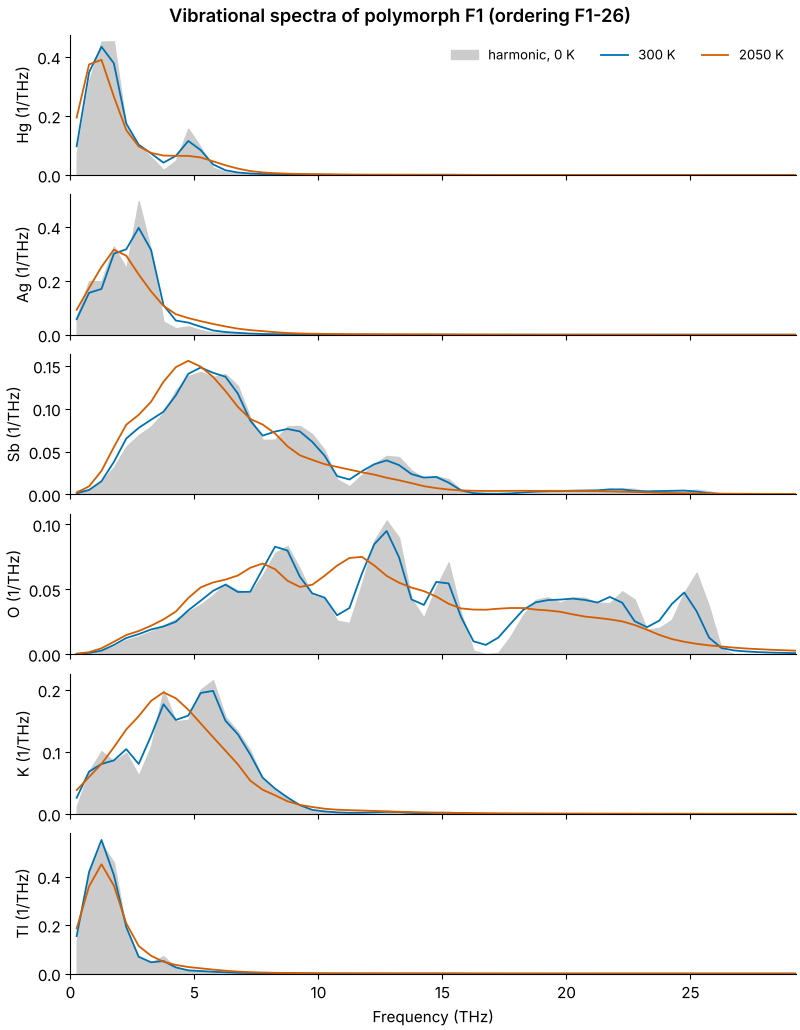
Each element's vibrational spectrum in polymorph F1 (ordering F1-26), from its velocities at 300 and 2050 K, over the harmonic spectrum of the same box at 0 K (grey). Each curve has an area of 1.

Each element's mean frequency is the first moment of its spectrum before smoothing, from 0.2 THz to a quarter above the highest harmonic mode. Broad tails count in it, so it can rise while the peaks fall. The table has it in THz, with the error from the scatter between parts of the run, and its change from the harmonic one.

| Element | Harmonic | 300 K | 750 K | 1175 K | 1600 K | 2050 K |
| --- | --- | --- | --- | --- | --- | --- |
| Hg | 2.18 | 2.21 ± 0.05 (+1.1%) | 2.20 ± 0.05 (+0.9%) | 2.31 ± 0.04 (+5.8%) | 2.34 ± 0.02 (+7.2%) | 2.26 ± 0.02 (+3.8%) |
| Ag | 2.33 | 2.53 ± 0.04 (+8.7%) | 2.66 ± 0.01 (+14.2%) | 2.82 ± 0.01 (+21.2%) | 2.83 ± 0.05 (+21.7%) | 2.75 ± 0.02 (+18.2%) |
| Sb | 7.39 | 7.27 ± 0.04 (−1.6%) | 7.20 ± 0.03 (−2.6%) | 6.99 ± 0.05 (−5.5%) | 6.88 ± 0.03 (−7.0%) | 6.57 ± 0.03 (−11.1%) |
| O | 13.77 | 13.54 ± 0.03 (−1.7%) | 13.41 ± 0.04 (−2.6%) | 13.13 ± 0.04 (−4.7%) | 12.92 ± 0.04 (−6.2%) | 12.51 ± 0.04 (−9.1%) |
| K | 4.74 | 4.74 ± 0.07 (−0.1%) | 4.72 ± 0.03 (−0.5%) | 4.59 ± 0.05 (−3.1%) | 4.47 ± 0.02 (−5.8%) | 4.42 ± 0.02 (−6.7%) |
| Tl | 1.62 | 1.62 ± 0.01 (−0.4%) | 1.60 ± 0.02 (−1.4%) | 1.69 ± 0.01 (+4.5%) | 1.73 ± 0.05 (+7.0%) | 1.86 ± 0.04 (+14.7%) |

In the heating the potential warned, for 3% of the configurations, that two atoms were unusually close.

In the runs beside the melt the potential warned, for 3% of the configurations, that two atoms were unusually close.

In the runs at fixed temperatures the potential warned, for 1% of the configurations, that two atoms were unusually close.

### Over the orderings

Averaged over these orderings, with their spread and their mean error in quadrature, the volume at 300 K is 13.941 ± 0.005 Å³ per atom, the volume's expansion is 24 ± 2 × 10⁻⁶/K and the heat capacity is 3.09 ± 0.04 k per atom.

